# Simulated properties of Cd5Bi6PbO18F6, polymorph F1 (part 4 of 4)

The nominal charges in Cd5Bi6PbO18F6 are Cd +2, Bi +5, Pb +2, O -2 and F -1. A structure search gave the polymorphs and their orderings their names. “The learned potential” is the interatomic potential of that search. PET-MAD and PET-OMat are open learned potentials, and are named wherever they're used. These logs supplement a report on the compound, whose other calculations supply the inputs that aren't derived here.

F1-1, one ordering of polymorph F1, as relaxed in r²SCAN+rVV10 with no U, in fractional coordinates:
P1; a 5.611, b 7.993, c 12.469, α 93.0, β 101.3, γ 92.8
Cd 0.617 0.767 0.790
Cd 0.506 0.964 0.534
Cd 0.986 0.741 0.370
Cd 0.791 0.783 0.086
Cd 0.352 0.940 0.227
Bi 0.191 0.493 0.934
Bi 0.613 0.237 0.782
Bi 0.095 0.500 0.648
Bi 0.000 0.163 0.438
Bi 0.064 0.923 0.662
Bi 0.714 0.206 0.089
Pb 0.146 0.018 0.956
O 0.763 0.012 0.720
O 0.936 0.395 0.783
O 0.832 0.186 0.935
O 0.237 0.131 0.606
O 0.230 0.972 0.382
O 0.310 0.962 0.812
O 0.369 0.550 0.803
O 0.225 0.360 0.254
O 0.857 0.929 0.491
O 0.475 0.617 0.422
O 0.023 0.040 0.116
O 0.374 0.413 0.205
O 0.867 0.695 0.671
O 0.496 0.973 0.067
O 0.942 0.785 0.929
O 0.308 0.760 0.614
O 0.354 0.252 0.955
O 0.486 0.497 0.477
F 0.650 0.757 0.245
F 0.107 0.695 0.205
F 0.737 0.243 0.555
F 0.966 0.504 0.435
F 0.604 0.541 0.021
F 0.684 0.123 0.287
Cd has 5 or 6 O/F at 2.11–2.51 Å (uncounted ones from 2.50); Bi has 3 to 6 O/F at 2.08–2.45 Å; Pb has 6 O at 2.11–2.25 Å; O–O contacts of 1.21 Å.
By those neighbours, the Cd polyhedra share corners and edges with one another and form sheets; the Bi polyhedra share corners and edges with one another and form sheets; no two Pb share an anion. All the bonds between cations and anions together form isolated groups and a three-dimensional network.

A calculation below may use another cell or other axes, or relax the structure again.

## Native point defects in polymorph F1 of Cd₅Bi₆PbO₁₈F₆

### The set-up

The host is state F1-1, which belongs to polymorph F1. Its space group is P1, with 36 atoms in its smallest cell. Only one of the polymorph's orderings was used, and it stands for orderings with 60% of the weight at 300 K.

Each defect is put in a supercell of 72 atoms, whose edges are 9.54, 9.99 and 12.47 Å and whose angles are 93.9°, 99.2° and 109.9°. A defect lies 9.54 Å from its nearest image. The supercell's vectors are the rows (−1, −1, 0), (−1, 1, 0) and (0, 0, −1) in the small cell's. The cell is held at the perfect crystal's size and shape, as suits a dilute defect, and all the atoms move, with no symmetry imposed.

The energies are from VASP in r²SCAN+rVV10, with plane waves to 420 eV and lighter PAW datasets than the crystal's own relaxation had, as is usual for supercells. The supercell has one k-point, (0.230, 0.228, −0.167), chosen so that the waves of the shortest lattice vectors are small there, which is meant to average a defect level's dispersion. A second point, (0.272, 0.187, −0.083), is used to measure the error of that choice. VASP's output for the small cell, with these settings, ended as follows.

```
       N       E                     dE             d eps       ncg     rms          rms(c)
...
DAV:  12    -0.674624239133E+03   -0.16254E-02   -0.14138E-01 11880   0.146E+00    0.188E+00
DAV:  13    -0.674602901428E+03    0.21338E-01   -0.40968E-02 10960   0.763E-01    0.138E+00
DAV:  14    -0.674600791107E+03    0.21103E-02   -0.26746E-02 10820   0.507E-01    0.494E-01
DAV:  15    -0.674600478949E+03    0.31216E-03   -0.43947E-03 12280   0.217E-01    0.232E-01
DAV:  16    -0.674600049885E+03    0.42906E-03   -0.13248E-03 10920   0.139E-01    0.123E-01
DAV:  17    -0.674600362567E+03   -0.31268E-03   -0.47459E-04 10000   0.772E-02    0.475E-02
DAV:  18    -0.674600395970E+03   -0.33403E-04   -0.68213E-05  9640   0.365E-02    0.340E-02
DAV:  19    -0.674600391548E+03    0.44223E-05   -0.44872E-05  7770   0.310E-02
   1 F= -.67460039E+03 E0= -.67460039E+03  d E =-.713153E-33  mag=     4.0000

  free  energy   TOTEN  =      -674.60039155 eV
  energy  without entropy=     -674.60039155  energy(sigma->0) =     -674.60039155
```

The perfect supercell's runs took 17 min of wall time on 16 CPU cores. VASP's last iterations for it, and its energy in eV, were these.

```
       N       E                     dE             d eps       ncg     rms          rms(c)
...
DAV:   2    -0.134922150925E+04    0.42330E-02   -0.80639E-02  1200   0.770E-01    0.707E-01
DAV:   3    -0.134921338017E+04    0.81291E-02   -0.54638E-03  1176   0.260E-01    0.526E-01
DAV:   4    -0.134920366684E+04    0.97133E-02   -0.21001E-02  1296   0.554E-01    0.179E-01
DAV:   5    -0.134920414241E+04   -0.47557E-03   -0.10691E-02  1256   0.251E-01    0.141E-01
DAV:   6    -0.134920399155E+04    0.15085E-03   -0.14512E-03  1168   0.115E-01    0.801E-02
DAV:   7    -0.134920393459E+04    0.56963E-04   -0.31755E-04   672   0.525E-02
   1 F= -.13492039E+04 E0= -.13492039E+04  d E =-.335075E-39  mag=     8.0000

  free  energy   TOTEN  =     -1349.20393459 eV
  energy  without entropy=    -1349.20393459  energy(sigma->0) =    -1349.20393459
```

With the second sampling of k, which measures the error of the first, it gave this.

```
   1 F= -.13492134E+04 E0= -.13492134E+04  d E =-.283324E-12  mag=     8.0003
```

Its levels round the gap, in eV, were these.

```
 spin component 1
 k-point     1 :       0.2300    0.2280   -0.1670
  band No.  band energies     occupation
    253       1.4956      1.00000
    254       1.5048      1.00000
    255       1.5760      1.00000
    256       1.6318      1.00000
    257       1.7328      1.00000
    258       1.7533      1.00000
    259       4.0036      0.00000
    260       4.0946      0.00000
    261       4.6255      0.00000
    262       4.7762      0.00000
    263       5.7237      0.00000
    264       5.7817      0.00000
 spin component 2
 k-point     1 :       0.2300    0.2280   -0.1670
  band No.  band energies     occupation
    245       1.5005      1.00000
    246       1.5035      1.00000
    247       1.5799      1.00000
    248       1.6288      1.00000
    249       1.7377      1.00000
    250       1.7547      1.00000
    251       3.3340      0.00000
    252       3.3405      0.00000
    253       3.4699      0.00000
    254       3.4800      0.00000
    255       3.6460      0.00000
    256       3.6462      0.00000
```

It printed this electrostatic potential at each atom, as an electron's energy in eV. Its atoms are O 1 to 36, F 37 to 48, Cd 49 to 58, Pb 59 to 60 and Bi 61 to 72.

```
       1 -75.7807       2 -75.3010       3 -75.7714       4 -75.6268       5 -75.1038
       6 -75.7163       7 -75.4787       8 -79.7513       9 -75.8958      10 -79.4991
      11 -75.1587      12 -79.7434      13 -75.5812      14 -75.6477      15 -75.1856
      16 -75.3008      17 -75.4572      18 -79.4997      19 -75.7807      20 -75.3010
      21 -75.7716      22 -75.6267      23 -75.1037      24 -75.7161      25 -75.4787
      26 -79.7514      27 -75.8956      28 -79.4989      29 -75.1586      30 -79.7433
      31 -75.5812      32 -75.6477      33 -75.1856      34 -75.3010      35 -75.4571
      36 -79.4997      37 -80.0245      38 -79.9694      39 -79.8130      40 -79.8718
      41 -80.0810      42 -80.4924      43 -80.0245      44 -79.9695      45 -79.8129
      46 -79.8719      47 -80.0810      48 -80.4925      49 -42.5609      50 -42.7274
      51 -42.6939      52 -42.3781      53 -42.4023      54 -42.5609      55 -42.7275
      56 -42.6939      57 -42.3780      58 -42.4023      59 -99.7075      60 -99.7075
      61 -68.7630      62 -68.7952      63 -68.6598      64 -68.8145      65 -68.9571
      66 -68.7539      67 -68.7629      68 -68.7954      69 -68.6599      70 -68.8145
      71 -68.9570      72 -68.7539
```

With these settings the largest force in the small cell was 1.349 eV/Å, so its atoms were relaxed again, which left 0.012 eV/Å on a 4×3×2 mesh. All the work on the small cell took 13 min of wall time on 60 CPU cores. The perfect supercell's energy is −1349.2039 eV, or −18.7389 eV per atom, against −674.6004/36 = −18.7389 from the small cell on that mesh. Defects are compared with the perfect supercell, and the second sampling shows how much of that difference cancels. The ions' moments start parallel. No Hubbard term is added.

A defect's formation energy is

E_f = E_defect − E_perfect + E_corr − Σ n_i μ_i + q (E_v + E_F),

where n_i atoms of element i are added from a reservoir at the chemical potential μ_i, q is the defect's charge, E_v is the top of the valence band, E_F is the Fermi level above it, and E_corr removes what the charge owes to the cell's finite size. The sections that follow find each term.

### The band edges and the screening

These are the small cell's levels, in eV, at the k-points that hold the valence band's top and the conduction band's bottom.

```
 spin component 2
 k-point     1 :       0.0000    0.0000    0.5000
  band No.  band energies     occupation
    122       1.4898      1.00000
    123       1.5151      1.00000
    124       1.5638      1.00000
    125       1.8278      1.00000
    126       3.3439      0.00000
    127       3.4645      0.00000
    128       3.6344      0.00000

 spin component 2
 k-point     2 :       0.0000    0.3333    0.0000
  band No.  band energies     occupation
    123       1.5213      1.00000
    124       1.5628      1.00000
    125       1.7602      1.00000
    126       3.3335      0.00000
    127       3.4442      0.00000
    128       3.6291      0.00000
    129       3.7547      0.00000
```

In the small cell the valence band's top is at 1.828 eV and the conduction band's bottom at 3.333 eV, from the cell's mean electrostatic potential. That is a gap of 1.51 eV, against 1.70 eV with the fuller PAW datasets and cutoff of the crystal's own relaxation.

The edges aren't shifted to a hybrid functional's here, so E_v = 1.828 eV and the gap of 1.51 eV are those of r²SCAN+rVV10. The calculation of the optical properties, which has its error bar, gave this polymorph an HSE06 gap of 2.77 eV, 1.26 eV wider than the one used here. So a level's distance from an edge may be off by about that much, and the free carriers are probably overcounted.

A charged defect is screened by both the electrons and the relaxed ions, so its correction needs the static permittivity.

The tensor is the one that DFT gave for this polymorph's dielectric response, and its principal values are 13.4, 15.3 and 19.7.

| Static permittivity | x | y | z |
|---|---|---|---|
| x | 14.17 | 0.92 | 0.40 |
| y | 0.92 | 16.86 | −2.59 |
| z | 0.40 | −2.59 | 17.37 |

### The chemical potentials

The potentials must add up to the crystal's energy, and mustn't be so high that another phase would grow instead. From the competing phases that the structure search had relaxed in its learned potential, those that bound this region were picked, with the pure elements, and calculated with the supercells' settings. Each takes the form that that potential puts lowest at 0 K, or a nearly equal one, so molecular elements are solids or lone molecules with no thermal energy. A phase whose cell had already been relaxed in DFT, for the crystal's stability, keeps that cell, and only its atoms move.

VASP's last line for each phase is this, with the cell that it's for.

```
F4              1 F= -.11426469E+02 E0= -.11426469E+02  d E =-.148604E-58
Bi8O14          1 F= -.57421213E+03 E0= -.57421213E+03  d E =-.440172E-24
Cd1F2           1 F= -.32878309E+02 E0= -.32878309E+02  d E =-.251808E-15
O8Pb4           1 F= -.28184802E+03 E0= -.28184801E+03  d E =-.138457E-04
O4F4Bi4         1 F= -.29153723E+03 E0= -.29153723E+03  d E =-.274377E-13
Cd8O2F12        1 F= -.25320182E+03 E0= -.25320182E+03  d E =-.312785E-18
Bi4O8           1 F= -.29293661E+03 E0= -.29293661E+03  d E =-.113578E-12
Bi2             1 F= -.11643359E+03 E0= -.11643335E+03  d E =-.492700E-03
Pb1             1 F= -.55903210E+02 E0= -.55900029E+02  d E =-.636284E-02
O18Cd8Bi4       1 F= -.52934928E+03 E0= -.52934883E+03  d E =-.894701E-03
Bi4Pb4O14       1 F= -.56334949E+03 E0= -.56334949E+03  d E =-.384013E-31
Cd2Pb2O6        1 F= -.19741081E+03 E0= -.19741081E+03  d E =-.225963E-13
O8Cd4Pb2        1 F= -.25375388E+03 E0= -.25375388E+03  d E =-.292505E-12
Cd2             1 F= -.39438721E+02 E0= -.39436471E+02  d E =-.450003E-02
O2              1 F= -.11352063E+02 E0= -.11352063E+02  d E =-.307837E-23  mag=     2.0000
```

A phase's energy is its E0 over its atoms, and its formation energy is that less the pure elements' in the same proportions. For the crystal that is −18.7389 − (0.1389 × (−19.7182) + 0.1667 × (−58.2167) + 0.0278 × (−55.9000) + 0.5000 × (−5.6760) + 0.1667 × (−2.8566)) = −1.431 eV per atom.

| Phase | Space group | Energy (eV/atom) | Formation energy (eV/atom) | In the learned potential | Source | Wall time |
|---|---|---|---|---|---|---|
| F | C2/c | −2.8566 | 0.000 | 0.000 | DFT | 4 min on 16 CPU cores, with the cell's relaxation |
| Bi₄O₇ | P-1 | −26.1006 | −1.319 | −1.063 | DFT | 5 min on 60 CPU cores, with the cell's relaxation |
| CdF₂ | Fm-3m | −10.9594 | −2.482 | −2.396 | DFT | 1 min on 16 CPU cores, with the cell's relaxation |
| PbO₂ | Pbcn | −23.4873 | −1.070 | −0.898 | DFT | 1 min on 16 CPU cores, with the cell held |
| BiOF | P4/nmm | −24.2948 | −2.045 | −1.754 | DFT | 2 min on 16 CPU cores, with the cell held |
| Cd₄OF₆ | P4_2/nmc | −11.5092 | −2.265 | −2.195 | DFT | 2 min on 60 CPU cores, with the cell's relaxation |
| BiO₂ | C2/c | −24.4114 | −1.222 | −0.983 | DFT | 4 min on 60 CPU cores, with the cell's relaxation |
| Bi | R-3m | −58.2167 | 0.000 | 0.000 | DFT | 6 min on 16 CPU cores, with the cell's relaxation |
| Pb | Fm-3m | −55.9000 | 0.000 | 0.000 | DFT | 1 min on 16 CPU cores, with the cell's relaxation |
| Cd₄Bi₂O₉ | P-3c1 | −17.6450 | −1.219 | −1.100 | DFT | 2 min on 60 CPU cores, with the cell held |
| Bi₂Pb₂O₇ | Fdd2 | −25.6068 | −1.246 | −1.026 | DFT | 4 min on 60 CPU cores, with the cell's relaxation |
| CdPbO₃ | R-3 | −19.7411 | −1.212 | −1.098 | DFT | 7 min on 16 CPU cores, with the cell's relaxation |
| Cd₂PbO₄ | Pbam | −18.1253 | −1.262 | −1.166 | DFT | 3 min on 16 CPU cores, with the cell held |
| Cd | P6_3/mmc | −19.7182 | 0.000 | 0.000 | DFT | 2 min on 16 CPU cores, with the cell's relaxation |
| O | a lone molecule | −5.6760 | 0.000 | −0.002 | DFT | 9 min on 16 CPU cores, with the cell held |
| Cd₅Bi₆PbO₁₈F₆ | P1 | −18.7389 | −1.431 |  | DFT |  |

With these settings the crystal lies 62 meV per atom above a mixture of CdF₂, BiOF, Cd₄Bi₂O₉, Cd₂PbO₄ and O, so no chemical potentials make it stable. A choice has to be made, and the one made here is to raise every other phase by those 62 meV per atom. The crystal then just touches that mixture, and the potentials can move only as far as the mixture's own can. This describes a metastable crystal that is kept from splitting, and a potential can exceed its pure element's by that much.

Writing Δμ for a potential less the pure element's, the crystal requires 0.1389 Δμ(Cd) + 0.1667 Δμ(Bi) + 0.0278 Δμ(Pb) + 0.5000 Δμ(O) + 0.1667 Δμ(F) = −1.431 eV. The region's corners are these, in eV.

| Δμ(Cd) | Δμ(Bi) | Δμ(Pb) | Δμ(O) | Δμ(F) | Phases that it touches |
|---|---|---|---|---|---|
| −2.63 | −3.70 | −3.39 | 0.06 | −2.32 | CdF₂, BiOF, Cd₄Bi₂O₉, Cd₂PbO₄, O |

So the neighbouring phases leave the potentials no room, and there is only one condition, fixed by those rival phases.

### Choosing each defect's site

The small cell has 36 distinct sites, and the widest corners of the atoms' Voronoi cells give 8 distinct voids. Its vectors are (5.611, −0.006, −0.002), (−0.388, 7.983, −0.045) and (−2.431, −0.706, 12.209) Å.

| Site | Fractional coordinates | In the small cell | Nearest atom (Å) |
|---|---|---|---|
| Cd1 | 0.617 0.767 0.790 | 1 |  |
| Cd2 | 0.506 0.964 0.534 | 1 |  |
| Cd3 | 0.986 0.741 0.370 | 1 |  |
| Cd4 | 0.791 0.783 0.086 | 1 |  |
| Cd5 | 0.352 0.940 0.227 | 1 |  |
| Bi1 | 0.191 0.493 0.934 | 1 |  |
| Bi2 | 0.613 0.237 0.782 | 1 |  |
| Bi3 | 0.095 0.500 0.648 | 1 |  |
| Bi4 | 0.000 0.163 0.438 | 1 |  |
| Bi5 | 0.064 0.923 0.662 | 1 |  |
| Bi6 | 0.714 0.206 0.089 | 1 |  |
| Pb1 | 0.146 0.018 0.956 | 1 |  |
| O1 | 0.763 0.012 0.720 | 1 |  |
| O2 | 0.936 0.395 0.783 | 1 |  |
| O3 | 0.832 0.186 0.935 | 1 |  |
| O4 | 0.237 0.131 0.606 | 1 |  |
| O5 | 0.230 0.972 0.382 | 1 |  |
| O6 | 0.310 0.962 0.812 | 1 |  |
| O7 | 0.369 0.550 0.803 | 1 |  |
| O8 | 0.225 0.360 0.254 | 1 |  |
| O9 | 0.857 0.929 0.491 | 1 |  |
| O10 | 0.475 0.617 0.422 | 1 |  |
| O11 | 0.023 0.040 0.116 | 1 |  |
| O12 | 0.374 0.413 0.205 | 1 |  |
| O13 | 0.867 0.695 0.671 | 1 |  |
| O14 | 0.496 0.973 0.067 | 1 |  |
| O15 | 0.942 0.785 0.929 | 1 |  |
| O16 | 0.308 0.760 0.614 | 1 |  |
| O17 | 0.354 0.252 0.955 | 1 |  |
| O18 | 0.486 0.497 0.477 | 1 |  |
| F1 | 0.650 0.757 0.245 | 1 |  |
| F2 | 0.107 0.695 0.205 | 1 |  |
| F3 | 0.737 0.243 0.555 | 1 |  |
| F4 | 0.966 0.504 0.435 | 1 |  |
| F5 | 0.604 0.541 0.021 | 1 |  |
| F6 | 0.684 0.123 0.287 | 1 |  |
| void 1 | 0.818 0.470 0.235 | 1 | 2.46 |
| void 2 | 0.995 0.437 0.083 | 1 | 2.38 |
| void 3 | 0.576 0.461 0.666 | 1 | 2.35 |
| void 4 | 0.441 0.228 0.399 | 1 | 2.29 |
| void 5 | 0.313 0.710 0.064 | 1 | 2.29 |
| void 6 | 0.365 0.759 0.936 | 1 | 2.29 |
| void 7 | 0.451 0.384 0.637 | 1 | 2.27 |
| void 8 | 0.219 0.218 0.773 | 1 | 2.19 |

Every vacancy, interstitial and antisite was first relaxed, shaken and neutral, in the potential PET-MAD, with the far atoms held, and the lowest site of each kind went on to DFT. Cations and anions were put on one another's sites only where their electronegativities are close. Such a potential knows no charge states, so a charged defect may prefer another site. The table gives the energy that it returned for each, in eV, with a star where the relaxation hadn't ended. The perfect supercell's was −393.580.

| Defect | Sites | Chosen |
|---|---|---|
| Cd vacancy | Cd1 −387.051; Cd2 −387.753; Cd3 −387.304; Cd4 −386.788; Cd5 −386.751 | Cd2 |
| Cd interstitial | void 1 −396.780*; void 2 −395.634*; void 3 −396.368; void 4 −395.920*; void 5 −395.337*; void 6 −394.737; void 7 −396.408*; void 8 −394.704 | void 1 |
| Cd-on-Bi antisite | Bi1 −388.337; Bi2 −388.688; Bi3 −388.507; Bi4 −388.733; Bi5 −387.152*; Bi6 −388.189 | Bi4 |
| Cd-on-Pb antisite | Pb1 −388.526 | Pb1 |
| Bi vacancy | Bi1 −382.195; Bi2 −381.475; Bi3 −382.145*; Bi4 −382.428; Bi5 −381.659*; Bi6 −381.610 | Bi4 |
| Bi interstitial | void 1 −399.988; void 2 −398.577*; void 3 −398.431; void 4 −398.926*; void 5 −398.872*; void 6 −397.165; void 7 −398.553; void 8 −397.154* | void 1 |
| Bi-on-Cd antisite | Cd1 −397.168; Cd2 −396.760*; Cd3 −397.415; Cd4 −397.450*; Cd5 −397.247 | Cd4 |
| Bi-on-Pb antisite | Pb1 −394.269 | Pb1 |
| Pb vacancy | Pb1 −382.036* | Pb1 |
| Pb interstitial | void 1 −399.756*; void 2 −398.397; void 3 −399.392*; void 4 −398.602; void 5 −398.439*; void 6 −396.728*; void 7 −399.304*; void 8 −396.710 | void 1 |
| Pb-on-Cd antisite | Cd1 −396.242; Cd2 −396.183; Cd3 −396.283; Cd4 −396.227; Cd5 −396.301 | Cd5 |
| Pb-on-Bi antisite | Bi1 −391.923; Bi2 −391.904; Bi3 −391.872; Bi4 −391.990; Bi5 −392.355; Bi6 −391.889 | Bi5 |
| O vacancy | O1 −386.653; O2 −387.516*; O3 −386.671*; O4 −387.073*; O5 −386.430*; O6 −386.643; O7 −386.933; O8 −387.625*; O9 −387.101*; O10 −387.525*; O11 −387.391*; O12 −387.708; O13 −386.198; O14 −386.781*; O15 −386.424; O16 −386.761; O17 −386.799; O18 −387.702 | O12 |
| O interstitial | void 1 −397.370*; void 2 −398.129; void 3 −397.604*; void 4 −397.931; void 5 −397.600; void 6 −397.453*; void 7 −397.655*; void 8 −397.845 | void 2 |
| O-on-F antisite | F1 −393.671*; F2 −394.092*; F3 −393.869*; F4 −394.043; F5 −393.471; F6 −393.784 | F2 |
| F vacancy | F1 −388.724; F2 −388.964*; F3 −388.928; F4 −389.067*; F5 −388.492; F6 −388.724 | F4 |
| F interstitial | void 1 −396.999; void 2 −397.433; void 3 −397.224; void 4 −396.938*; void 5 −397.422*; void 6 −397.236; void 7 −397.218; void 8 −396.759 | void 2 |
| F-on-O antisite | O1 −391.976; O2 −392.528; O3 −392.150; O4 −392.156; O5 −392.462; O6 −392.116; O7 −392.265; O8 −390.712*; O9 −392.092; O10 −391.070*; O11 −392.676; O12 −391.090*; O13 −392.087; O14 −391.955; O15 −392.534; O16 −392.441; O17 −392.468; O18 −391.095* | O11 |

Together these 124 relaxations took 4 min of wall time on 60 CPU cores.

As a check on that choice, the same relaxations were made in PET-OMat. The two potentials move the perfect crystal's atoms from DFT's places by 0.22 and 0.08 Å (root mean square). Where the second prefers another site, that one went to DFT too, and the lower energy counts.

| Defect | Sites |
|---|---|
| Cd vacancy | Cd1 −343.223; Cd2 −344.045; Cd3 −343.652*; Cd4 −343.047; Cd5 −343.063 |
| Cd interstitial | void 1 −350.131*; void 2 −349.221*; void 3 −349.300*; void 4 −349.501; void 5 −349.936*; void 6 −348.442*; void 7 −349.274*; void 8 −348.012 |
| Cd-on-Bi antisite | Bi1 −343.423; Bi2 −343.728; Bi3 −343.471; Bi4 −343.743; Bi5 −342.144; Bi6 −343.356 |
| Cd-on-Pb antisite | Pb1 −343.841 |
| Bi vacancy | Bi1 −338.472; Bi2 −337.911; Bi3 −338.390*; Bi4 −338.555; Bi5 −337.245*; Bi6 −338.081 |
| Bi interstitial | void 1 −353.665*; void 2 −352.444; void 3 −352.284; void 4 −353.641*; void 5 −353.395*; void 6 −351.408; void 7 −352.366; void 8 −350.908* |
| Bi-on-Cd antisite | Cd1 −352.309; Cd2 −351.781; Cd3 −352.301; Cd4 −352.436*; Cd5 −352.149 |
| Bi-on-Pb antisite | Pb1 −349.170 |
| Pb vacancy | Pb1 −338.237* |
| Pb interstitial | void 1 −353.323; void 2 −352.188*; void 3 −352.402; void 4 −352.930*; void 5 −352.793*; void 6 −350.785*; void 7 −352.361; void 8 −350.223* |
| Pb-on-Cd antisite | Cd1 −351.137; Cd2 −350.660; Cd3 −351.302; Cd4 −351.285*; Cd5 −350.923 |
| Pb-on-Bi antisite | Bi1 −347.043; Bi2 −346.899; Bi3 −346.851; Bi4 −346.954; Bi5 −347.297; Bi6 −346.939 |
| O vacancy | O1 −342.661; O2 −342.475*; O3 −342.075*; O4 −342.236; O5 −342.001*; O6 −342.360; O7 −342.182; O8 −341.842*; O9 −341.939; O10 −342.226*; O11 −342.566*; O12 −342.007*; O13 −342.207; O14 −341.580*; O15 −342.225; O16 −342.669; O17 −342.215; O18 −341.684 |
| O interstitial | void 1 −351.851*; void 2 −352.372; void 3 −352.141; void 4 −352.194; void 5 −351.921*; void 6 −351.856; void 7 −351.767; void 8 −350.987 |
| O-on-F antisite | F1 −348.346; F2 −348.959*; F3 −348.500; F4 −348.523; F5 −348.483; F6 −348.837 |
| F vacancy | F1 −343.958; F2 −344.018*; F3 −344.195; F4 −343.809; F5 −343.904; F6 −343.773 |
| F interstitial | void 1 −351.534; void 2 −351.981; void 3 −351.581; void 4 −351.345; void 5 −352.015; void 6 −352.032; void 7 −351.582; void 8 −351.090 |
| F-on-O antisite | O1 −346.950; O2 −347.317; O3 −346.860; O4 −346.951; O5 −347.214; O6 −346.960; O7 −347.058; O8 −345.274; O9 −346.851; O10 −345.043; O11 −347.415; O12 −345.280; O13 −347.085; O14 −346.888; O15 −347.247; O16 −347.260; O17 −347.220; O18 −345.078 |

Together these 124 relaxations took 2 min of wall time on 60 CPU cores.

### How a charged supercell is read

A charged supercell has a neutralising background, and its charge meets its own images. The correction is that of Kumagai and Oba: the energy of a point charge's lattice in the permittivity above is taken away, and so is q times the constant by which the potential at the far atoms differs from that point charge's. The scatter about that constant, to which strain, shifted layers and any carrier held far from the defect also add, goes into the error bar. One thing is added to their method. A host atom whose potential misses the far atoms' median by over 1.5 V, and five times their median miss, has usually changed its charge or its bonds. So it and its nearest neighbours aren't counted among the far atoms.

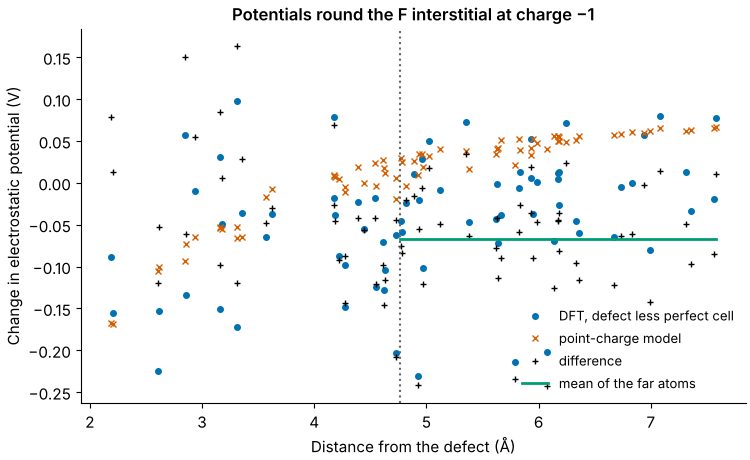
The change in potential at each atom round the F interstitial at charge −1, against that of a screened point charge. Beyond the dotted line, at 4.77 Å, the difference averages −0.068 V and scatters by 0.065 V.

Each defect's orbitals are measured from the perfect supercell's highest filled level, 1.755 eV, after aligning the two cells' mean potentials. Those well inside its gap, which ends at 1.58 eV on this scale, are listed, with the last filled and first empty ones. That highest level isn't E_v, since the supercell's one k-point misses the true band edges. In the same functional those lie at 0.07 and 1.58 eV on this scale. Atoms are numbered as in each supercell.

An orbital spans 1/Σw² atoms, where w are its shares in the atoms' spheres. The perfect supercell's highest filled and lowest empty orbitals span 31.7 and 5.7. A carrier counts as gone to a band if its orbital spans over 40% as many atoms as that band's, and lies no more than 0.35 eV into the gap from it. If the orbital closely resembles the band's own, twice that depth is allowed. An orbital that spans at most 12 atoms, and is centred within 3.2 Å of the defect, always counts as the defect's own. So does one that is mostly on a single ion, or whose band's edge is itself a level of single ions.

### The defects, one by one

Each energy's error bar adds these in quadrature, in this order: its change with the second sampling of k, the charge times the scatter of the far atoms' potentials, and the energy that the optimiser still expected to gain, or that of the last three steps where a large force was left. The sum goes up to the next 0.01 eV, unless it's within 0.003 eV of the one below, and is never under 0.01 eV. In VASP's lines F is the free energy and E0 the energy without smearing, which is the one used, and the count of steps starts again whenever the program did. Each defect's first charges were guessed from its ions' nominal charges or valence electrons, and go up to three steps towards neutral or just past it. The cheaper defects at least got a further charge where the last was stable and wouldn't repel another carrier, or lost a carrier to a band, and some a second start where two charges had relaxed to different structures. Where a cation can lose or gain a lone pair, a charge two away from the nominal one was also started that way, though its carriers may have ended elsewhere, as its orbitals show. A transition level's error bar is found in the same way, from the difference of its two states' changes with k and from their other parts, over the change of charge.

The nominal charges, +2 for Cd, +5 for Bi, +2 for Pb, −2 for O and −1 for F, balance the formula and choose the charges and dopants that are tried. They needn't be the ions' real ones.

#### The Cd vacancy, on site Cd2

##### Charge +1

VASP printed this energy after each step of the relaxation, in eV, and then these last iterations.

```
   1 F= -.13241986E+04 E0= -.13241986E+04  d E =-.158685E-29  mag=    11.0011
   1 F= -.13250292E+04 E0= -.13250279E+04  d E =-.132503E+04  mag=    10.9987
   2 F= -.13254522E+04 E0= -.13254516E+04  d E =-.132545E+04  mag=    10.9986
   3 F= -.13255852E+04 E0= -.13255852E+04  d E =-.132559E+04  mag=    11.0005
   4 F= -.13257599E+04 E0= -.13257599E+04  d E =-.132576E+04  mag=    10.9994
   5 F= -.13258380E+04 E0= -.13258380E+04  d E =-.132584E+04  mag=    11.0019
   6 F= -.13259305E+04 E0= -.13259305E+04  d E =-.132593E+04  mag=    11.0004
   7 F= -.13259783E+04 E0= -.13259783E+04  d E =-.132598E+04  mag=    11.0010
   8 F= -.13260104E+04 E0= -.13260104E+04  d E =-.132601E+04  mag=    10.9998
   9 F= -.13260253E+04 E0= -.13260253E+04  d E =-.132603E+04  mag=    11.0008
  10 F= -.13260368E+04 E0= -.13260368E+04  d E =-.132604E+04  mag=    11.0004
  11 F= -.13260444E+04 E0= -.13260444E+04  d E =-.132604E+04  mag=    10.9994
  12 F= -.13260516E+04 E0= -.13260516E+04  d E =-.132605E+04  mag=    11.0008
  13 F= -.13260574E+04 E0= -.13260574E+04  d E =-.132606E+04  mag=    10.9997
  14 F= -.13260602E+04 E0= -.13260602E+04  d E =-.132606E+04  mag=    11.0004
  15 F= -.13260621E+04 E0= -.13260621E+04  d E =-.132606E+04  mag=    11.0003
  16 F= -.13260634E+04 E0= -.13260634E+04  d E =-.132606E+04  mag=    11.0006
  17 F= -.13260640E+04 E0= -.13260640E+04  d E =-.132606E+04  mag=    11.0002
  18 F= -.13260648E+04 E0= -.13260648E+04  d E =-.132606E+04  mag=    10.9998
   1 F= -.13260649E+04 E0= -.13260649E+04  d E =-.555521E-11  mag=    11.0000
   1 F= -.13258898E+04 E0= -.13258898E+04  d E =-.178641E-19  mag=    11.0005
   1 F= -.13260625E+04 E0= -.13260625E+04  d E =-.352448E-11  mag=    11.0006

       N       E                     dE             d eps       ncg     rms          rms(c)
...
DAV:  10    -0.132606254723E+04    0.86559E-02   -0.54215E-02  1584   0.822E-01    0.442E-01
DAV:  11    -0.132606306026E+04   -0.51303E-03   -0.20730E-02  1184   0.405E-01    0.305E-01
DAV:  12    -0.132606278284E+04    0.27742E-03   -0.52603E-03  1448   0.234E-01    0.198E-01
DAV:  13    -0.132606270346E+04    0.79376E-04   -0.15731E-03  1168   0.112E-01    0.136E-01
DAV:  14    -0.132606256145E+04    0.14201E-03   -0.73172E-04   936   0.104E-01    0.737E-02
DAV:  15    -0.132606251578E+04    0.45675E-04   -0.25274E-04   600   0.665E-02
   1 F= -.13260625E+04 E0= -.13260625E+04  d E =-.352448E-11  mag=    11.0006

  free  energy   TOTEN  =     -1326.06251578 eV
  energy  without entropy=    -1326.06251578  energy(sigma->0) =    -1326.06251578
```

It has 3 holes more than the nominal charges would give. It started from the perfect crystal's positions, with the bonds round one or two ions bent to hold the extra charge, slightly shaken. In 22 steps F fell by 1.86 eV, E0 ended at −1326.0625 eV, and the largest force ended at 0.075 eV/Å. The cell's moment is 11.00 μB, against 8.00 without the defect. The relaxation and the second sampling of k took 36 min of wall time on 16 CPU cores.

Its atoms are O 1 to 36, F 37 to 48, Cd 49 to 57, Pb 58 to 59 and Bi 60 to 71. These are the relaxed atoms nearest to the defect, and any others that moved far, with the moments that VASP found in their spheres.

| Atom | From the defect (Å) | Offset x, y, z (Å) | Moved (Å) | Moment (μB) |
|---|---|---|---|---|
| O27 | 2.01 | 1.94 −0.23 −0.50 | 0.17 | 0.02 |
| O23 | 2.23 | −1.11 0.21 −1.92 | 0.08 | 0.48 |
| O34 | 2.47 | −1.28 −1.81 1.08 | 0.18 | 0.14 |
| O4 | 2.58 | −1.91 1.49 0.88 | 0.24 | 0.12 |
| F39 | 2.85 | 1.18 2.48 0.77 | 0.66 | 0.04 |
| O28 | 2.94 | 0.22 −2.61 −1.33 | 0.11 | 0.80 |
| O1 | 2.99 | 1.23 0.22 2.72 | 0.57 | 0.01 |
| Bi70 | 3.15 | −2.75 −0.37 1.49 | 0.08 | −0.01 |
| Bi64 | 3.15 | 2.76 −0.46 1.46 | 0.09 | 0.00 |
| Bi63 | 3.33 | −2.63 1.63 −1.23 | 0.06 | 0.10 |
| O31 | 3.36 | 1.76 −2.29 1.72 | 0.10 | 0.02 |
| Bi69 | 3.43 | 2.80 1.60 −1.17 | 0.16 | 0.00 |
| Bi61 | 3.49 | −0.01 2.00 2.85 | 0.22 | 0.00 |
| Cd51 | 3.51 | −2.35 −1.71 −1.97 | 0.09 | 0.01 |
| F40 | 4.50 | −2.56 −3.59 −0.92 | 0.33 | 0.05 |
| F45 | 4.98 | −4.47 2.18 −0.13 | 0.31 | 0.06 |
| F41 | 7.49 | −1.22 4.53 5.83 | 0.44 | 0.03 |

VASP's levels round the last filled one were these, in eV.

```
 spin component 1
 k-point     1 :       0.2300    0.2280   -0.1670
  band No.  band energies     occupation
    248       1.2241      1.00000
    249       1.2612      1.00000
    250       1.3084      1.00000
    251       1.3674      1.00000
    252       1.4392      1.00000
    253       1.4938      1.00000
    254       3.7434      0.00000
    255       3.9046      0.00000
    256       4.2459      0.00000
    257       4.5129      0.00000
    258       5.5287      0.00000
    259       5.7095      0.00000
 spin component 2
 k-point     1 :       0.2300    0.2280   -0.1670
  band No.  band energies     occupation
    237       1.2420      1.00000
    238       1.2708      1.00000
    239       1.2917      1.00000
    240       1.3520      1.00000
    241       1.3826      1.00000
    242       1.5146      1.00000
    243       1.8400      0.00000
    244       2.0417      0.00000
    245       2.1725      0.00000
    246       3.2626      0.00000
    247       3.3220      0.00000
    248       3.4312      0.00000
```

The mean potential at the atoms differs from the perfect cell's so that +0.230 eV is added to each, and the perfect cell's highest filled level, 1.755 eV, is taken away. The shares are from VASP's projections on the atoms.

| Spin | Band | Level (eV) | Filling | Atoms spanned | Largest shares |
|---|---|---|---|---|---|
| up | 253 | −0.03 | 1.00 | 24.3 | O22 9%, Bi67 8%, O20 8% |
| up | 254 | 2.22 | 0.00 | 11.6 | Bi70 21%, O34 10%, O4 9% |
| down | 242 | −0.01 | 1.00 | 21.3 | Bi67 11%, O20 9%, O22 9% |
| down | 243 | 0.31 | 0.00 | 12.3 | Bi68 18%, O2 12%, O34 11% |
| down | 244 | 0.52 | 0.00 | 9.5 | O33 18%, Bi60 17%, O17 16% |
| down | 245 | 0.65 | 0.00 | 4.8 | O23 40%, Bi63 19%, O4 9% |

VASP's potentials at the atoms were these, in eV.

```
       1 -76.1395       2 -75.8378       3 -75.7337       4 -75.8465       5 -75.3720
       6 -75.9102       7 -75.9310       8 -79.6708       9 -76.1205      10 -79.4838
      11 -75.3724      12 -79.6568      13 -75.7632      14 -75.6835      15 -75.4342
      16 -75.4905      17 -75.8613      18 -79.4769      19 -75.8229      20 -75.6913
      21 -75.9292      22 -75.8580      23 -75.8344      24 -76.0117      25 -75.8667
      26 -79.8852      27 -75.6842      28 -79.3550      29 -75.5496      30 -79.8859
      31 -75.7405      32 -75.8959      33 -75.9853      34 -75.6121      35 -75.7648
      36 -79.3588      37 -80.0896      38 -80.0545      39 -80.1435      40 -80.5148
      41 -80.5921      42 -80.6288      43 -80.1691      44 -80.2349      45 -80.3246
      46 -80.2447      47 -80.3746      48 -80.6474      49 -42.8113      50 -42.8802
      51 -43.0183      52 -42.5569      53 -42.6030      54 -42.8968      55 -42.9214
      56 -42.6704      57 -42.6510      58 -99.8857      59-100.0455      60 -69.2279
      61 -69.0057      62 -68.9062      63 -69.1831      64 -69.0354      65 -68.8670
      66 -69.0095      67 -68.9334      68 -69.0113      69 -68.8487      70 -69.1371
      71 -68.8769
```

The point-charge model gives +0.123 eV for the images. Beyond 4.77 Å the 41 far atoms' potentials differ from the model's by +0.283 V, with a scatter of 0.183 V. So E_corr = 0.123 − (+1)(0.283) = −0.160 eV.

E_defect − E_perfect = −1326.0625 − (−1349.2039) = 23.141 eV.

With the second sampling of k the same atoms gave this.

```
   1 F= -.13260454E+04 E0= -.13260454E+04  d E =-.459827E-20  mag=    11.0003
```

There the difference is −1326.0454 − (−1349.2134) = 23.168 eV. The error bar is √(0.027² + 0.183² + 0.004²), which is rounded to 0.19 eV.

Against the pure elements, with E_F = 0, E_f = 23.141 + (−0.160) + (−19.718) + (+1)(1.828) = 5.09 ± 0.19 eV. It becomes 5.09 + (−2.63) = 2.46 eV when fixed by the rival phases.

##### Charge 0, started with one Pb oxidised by two

VASP printed this energy after each step of the relaxation, in eV, and then these last iterations.

```
   1 F= -.13215731E+04 E0= -.13215726E+04  d E =-.104151E-02  mag=     6.0062
   1 F= -.13240029E+04 E0= -.13240029E+04  d E =-.132400E+04  mag=     3.9996
   2 F= -.13241729E+04 E0= -.13241729E+04  d E =-.132417E+04  mag=     3.9987
   3 F= -.13243273E+04 E0= -.13243273E+04  d E =-.132433E+04  mag=     3.9966
   4 F= -.13243539E+04 E0= -.13243539E+04  d E =-.132435E+04  mag=     4.0004
   5 F= -.13243776E+04 E0= -.13243776E+04  d E =-.132438E+04  mag=     4.0007
   6 F= -.13243869E+04 E0= -.13243869E+04  d E =-.132439E+04  mag=     3.9994
   7 F= -.13243923E+04 E0= -.13243923E+04  d E =-.132439E+04  mag=     4.0000
   8 F= -.13243935E+04 E0= -.13243935E+04  d E =-.132439E+04  mag=     4.0002
   9 F= -.13243941E+04 E0= -.13243941E+04  d E =-.132439E+04  mag=     4.0007
  10 F= -.13243952E+04 E0= -.13243952E+04  d E =-.132440E+04  mag=     3.9999
  11 F= -.13243954E+04 E0= -.13243954E+04  d E =-.132440E+04  mag=     4.0006
  12 F= -.13243967E+04 E0= -.13243967E+04  d E =-.132440E+04  mag=     4.0003
  13 F= -.13243968E+04 E0= -.13243968E+04  d E =-.132440E+04  mag=     4.0007
  14 F= -.13243981E+04 E0= -.13243981E+04  d E =-.132440E+04  mag=     3.9997
   1 F= -.13243984E+04 E0= -.13243984E+04  d E =-.315879E-36  mag=     4.0000

       N       E                     dE             d eps       ncg     rms          rms(c)
...
DAV:   3    -0.132445188981E+04    0.60599E-01   -0.38717E-02  1120   0.737E-01    0.121E+00
DAV:   4    -0.132439717024E+04    0.54720E-01   -0.12074E-01  1168   0.125E+00    0.427E-01
DAV:   5    -0.132439945601E+04   -0.22858E-02   -0.55020E-02  1208   0.587E-01    0.336E-01
DAV:   6    -0.132439865142E+04    0.80459E-03   -0.10705E-02  1192   0.308E-01    0.195E-01
DAV:   7    -0.132439846716E+04    0.18426E-03   -0.27739E-03  1152   0.155E-01    0.151E-01
DAV:   8    -0.132439836538E+04    0.10177E-03   -0.78488E-04   968   0.112E-01
   1 F= -.13243984E+04 E0= -.13243984E+04  d E =-.315879E-36  mag=     4.0000

  free  energy   TOTEN  =     -1324.39836538 eV
  energy  without entropy=    -1324.39836538  energy(sigma->0) =    -1324.39836538
```

It has 2 holes more than the nominal charges would give. It started from the atoms of charge −1, with that cation's neighbours drawn in. In 16 steps F fell by 2.83 eV, E0 ended at −1324.3984 eV, and the largest force ended at 0.086 eV/Å. The cell's moment is 4.00 μB, against 8.00 without the defect. The relaxation and the second sampling of k took 23 min of wall time on 16 CPU cores.

Its atoms are O 1 to 36, F 37 to 48, Cd 49 to 57, Pb 58 to 59 and Bi 60 to 71. These are the relaxed atoms nearest to the defect, and any others that moved far, with the moments that VASP found in their spheres.

| Atom | From the defect (Å) | Offset x, y, z (Å) | Moved (Å) | Moment (μB) |
|---|---|---|---|---|
| O27 | 2.02 | 1.94 −0.30 −0.49 | 0.17 | 0.00 |
| O23 | 2.27 | −1.15 0.22 −1.95 | 0.08 | −0.42 |
| O34 | 2.38 | −1.23 −1.73 1.08 | 0.15 | 0.00 |
| O4 | 2.60 | −1.94 1.51 0.85 | 0.28 | −0.12 |
| F39 | 2.69 | 1.15 2.30 0.77 | 0.61 | 0.00 |
| O28 | 2.92 | 0.23 −2.57 −1.36 | 0.13 | 0.80 |
| O1 | 3.07 | 1.28 0.21 2.78 | 0.66 | 0.01 |
| Bi70 | 3.13 | −2.73 −0.37 1.48 | 0.10 | 0.00 |
| Bi64 | 3.18 | 2.78 −0.51 1.47 | 0.09 | 0.00 |
| Bi63 | 3.34 | −2.65 1.62 −1.24 | 0.06 | −0.12 |
| Bi69 | 3.37 | 2.76 1.58 −1.13 | 0.22 | 0.00 |
| O31 | 3.39 | 1.76 −2.31 1.74 | 0.13 | 0.01 |
| Bi61 | 3.47 | 0.05 2.03 2.81 | 0.30 | −0.01 |
| Cd51 | 3.54 | −2.37 −1.69 −2.00 | 0.07 | 0.00 |
| F45 | 5.00 | −4.49 2.19 −0.15 | 0.32 | −0.05 |
| F41 | 7.49 | −1.22 4.51 5.85 | 0.42 | 0.03 |

On the way, 2 of the magnetic ions' moments turned over, so this energy also has that change of spin order in it.

VASP's levels round the last filled one were these, in eV.

```
 spin component 1
 k-point     1 :       0.2300    0.2280   -0.1670
  band No.  band energies     occupation
    245       1.2639      1.00000
    246       1.3202      1.00000
    247       1.3848      1.00000
    248       1.4462      1.00000
    249       1.5173      1.00000
    250       1.6081      1.00000
    251       2.1435      0.00000
    252       3.3931      0.00000
    253       3.4908      0.00000
    254       3.8651      0.00000
    255       3.9938      0.00000
    256       4.2835      0.00000
 spin component 2
 k-point     1 :       0.2300    0.2280   -0.1670
  band No.  band energies     occupation
    241       1.2906      1.00000
    242       1.3308      1.00000
    243       1.3457      1.00000
    244       1.4216      1.00000
    245       1.4676      1.00000
    246       1.6124      1.00000
    247       2.0818      0.00000
    248       3.2024      0.00000
    249       3.2728      0.00000
    250       3.5257      0.00000
    251       3.5791      0.00000
    252       3.6203      0.00000
```

The mean potential at the atoms differs from the perfect cell's so that +0.195 eV is added to each, and the perfect cell's highest filled level, 1.755 eV, is taken away. The shares are from VASP's projections on the atoms.

| Spin | Band | Level (eV) | Filling | Atoms spanned | Largest shares |
|---|---|---|---|---|---|
| up | 250 | 0.05 | 1.00 | 19.7 | O25 10%, O22 9%, O35 8% |
| up | 251 | 0.58 | 0.00 | 4.9 | O23 38%, Bi63 21%, O4 11% |
| down | 246 | 0.05 | 1.00 | 19.7 | O25 10%, O22 9%, O35 8% |
| down | 247 | 0.52 | 0.00 | 9 | O33 18%, Bi60 18%, O17 16% |

E_defect − E_perfect = −1324.3984 − (−1349.2039) = 24.806 eV.

With the second sampling of k the same atoms gave this.

```
   1 F= -.13243936E+04 E0= -.13243936E+04  d E =-.874977E-15  mag=     4.0001
```

There the difference is −1324.3936 − (−1349.2134) = 24.820 eV. The error bar is √(0.014² + 0.003²), which is rounded to 0.02 eV.

Against the pure elements, with E_F = 0, E_f = 24.806 + (−19.718) = 5.09 ± 0.02 eV. It becomes 5.09 + (−2.63) = 2.46 eV when fixed by the rival phases.

##### Charge 0, another start

VASP printed this energy after each step of the relaxation, in eV, and then these last iterations.

```
   1 F= -.13224177E+04 E0= -.13224161E+04  d E =-.318066E-02  mag=    10.0000
   1 F= -.13234465E+04 E0= -.13234465E+04  d E =-.132345E+04  mag=    10.0000
   2 F= -.13238727E+04 E0= -.13238727E+04  d E =-.132387E+04  mag=    10.0000
   3 F= -.13240674E+04 E0= -.13240674E+04  d E =-.132407E+04  mag=    10.0000
   4 F= -.13241344E+04 E0= -.13241344E+04  d E =-.132413E+04  mag=    10.0000
   5 F= -.13241756E+04 E0= -.13241756E+04  d E =-.132418E+04  mag=    10.0000
   6 F= -.13242155E+04 E0= -.13242155E+04  d E =-.132422E+04  mag=    10.0000
   7 F= -.13242475E+04 E0= -.13242475E+04  d E =-.132425E+04  mag=    10.0000
   8 F= -.13242831E+04 E0= -.13242831E+04  d E =-.132428E+04  mag=    10.0000
   9 F= -.13242994E+04 E0= -.13242994E+04  d E =-.132430E+04  mag=    10.0000
  10 F= -.13241795E+04 E0= -.13241795E+04  d E =-.132418E+04  mag=    10.0000
  11 F= -.13243274E+04 E0= -.13243274E+04  d E =-.132433E+04  mag=    10.0000
  12 F= -.13243213E+04 E0= -.13243213E+04  d E =-.132432E+04  mag=    10.0000
  13 F= -.13243494E+04 E0= -.13243494E+04  d E =-.132435E+04  mag=    10.0000
  14 F= -.13243583E+04 E0= -.13243583E+04  d E =-.132436E+04  mag=    10.0000
  15 F= -.13243655E+04 E0= -.13243655E+04  d E =-.132437E+04  mag=    10.0000
  16 F= -.13243684E+04 E0= -.13243684E+04  d E =-.132437E+04  mag=    10.0000
  17 F= -.13243711E+04 E0= -.13243711E+04  d E =-.132437E+04  mag=    10.0000
  18 F= -.13243729E+04 E0= -.13243729E+04  d E =-.132437E+04  mag=    10.0000
  19 F= -.13242399E+04 E0= -.13242399E+04  d E =-.132424E+04  mag=    10.0000
  20 F= -.13243696E+04 E0= -.13243696E+04  d E =-.132437E+04  mag=    10.0000
  21 F= -.13243610E+04 E0= -.13243610E+04  d E =-.132436E+04  mag=    10.0000
  22 F= -.13243723E+04 E0= -.13243723E+04  d E =-.132437E+04  mag=    10.0000
  23 F= -.13243764E+04 E0= -.13243764E+04  d E =-.132438E+04  mag=    10.0000
  24 F= -.13243775E+04 E0= -.13243775E+04  d E =-.132438E+04  mag=    10.0000
   1 F= -.13243776E+04 E0= -.13243776E+04  d E =-.101088E-34  mag=    10.0000

       N       E                     dE             d eps       ncg     rms          rms(c)
DAV:   1    -0.132437763199E+04   -0.13244E+04   -0.14972E-04   608   0.312E-02    0.175E-02
DAV:   2    -0.132437763306E+04   -0.10663E-05   -0.33334E-05   560   0.183E-02    0.178E-02
DAV:   3    -0.132437763456E+04   -0.15052E-05   -0.98506E-06   552   0.111E-02
   1 F= -.13243776E+04 E0= -.13243776E+04  d E =-.101088E-34  mag=    10.0000

  free  energy   TOTEN  =     -1324.37763456 eV
  energy  without entropy=    -1324.37763456  energy(sigma->0) =    -1324.37763456
```

It has 2 holes more than the nominal charges would give. It started from PET-MAD's structure, with the bonds round one or two ions bent to hold the extra charge, slightly shaken. In 26 steps F fell by 1.96 eV, E0 ended at −1324.3776 eV, and the largest force ended at 0.067 eV/Å. The cell's moment is 10.00 μB, against 8.00 without the defect. The relaxation and the second sampling of k took 64 min of wall time on 16 CPU cores.

Its atoms are O 1 to 36, F 37 to 48, Cd 49 to 57, Pb 58 to 59 and Bi 60 to 71. These are the relaxed atoms nearest to the defect, and any others that moved far, with the moments that VASP found in their spheres.

| Atom | From the defect (Å) | Offset x, y, z (Å) | Moved (Å) | Moment (μB) |
|---|---|---|---|---|
| O27 | 2.02 | 1.94 −0.28 −0.46 | 0.17 | 0.02 |
| O23 | 2.24 | −1.13 0.24 −1.92 | 0.09 | 0.44 |
| O34 | 2.38 | −1.23 −1.71 1.11 | 0.15 | 0.01 |
| O4 | 2.64 | −1.95 1.54 0.87 | 0.29 | 0.12 |
| F39 | 2.70 | 1.16 2.30 0.81 | 0.62 | 0.00 |
| O28 | 2.92 | 0.30 −2.59 −1.30 | 0.13 | 0.80 |
| O1 | 3.10 | 1.28 0.22 2.82 | 0.66 | 0.01 |
| Bi70 | 3.14 | −2.74 −0.34 1.50 | 0.10 | 0.00 |
| Bi64 | 3.19 | 2.77 −0.49 1.50 | 0.10 | 0.00 |
| Bi63 | 3.34 | −2.65 1.63 −1.22 | 0.06 | 0.12 |
| Bi69 | 3.38 | 2.77 1.59 −1.10 | 0.22 | 0.00 |
| O31 | 3.39 | 1.75 −2.30 1.76 | 0.13 | 0.01 |
| Cd51 | 3.50 | −2.36 −1.68 −1.97 | 0.08 | 0.01 |
| Bi61 | 3.50 | 0.05 2.04 2.84 | 0.29 | 0.00 |
| F45 | 5.02 | −4.51 2.20 −0.15 | 0.36 | 0.07 |
| F41 | 7.53 | −1.23 4.56 5.86 | 0.45 | 0.03 |

VASP's levels round the last filled one were these, in eV.

```
 spin component 1
 k-point     1 :       0.2300    0.2280   -0.1670
  band No.  band energies     occupation
    248       1.2861      1.00000
    249       1.3127      1.00000
    250       1.3987      1.00000
    251       1.4320      1.00000
    252       1.5104      1.00000
    253       1.5927      1.00000
    254       3.8368      0.00000
    255       3.9632      0.00000
    256       4.2762      0.00000
    257       4.5769      0.00000
    258       5.5373      0.00000
    259       5.6838      0.00000
 spin component 2
 k-point     1 :       0.2300    0.2280   -0.1670
  band No.  band energies     occupation
    238       1.2815      1.00000
    239       1.3167      1.00000
    240       1.3495      1.00000
    241       1.4079      1.00000
    242       1.4693      1.00000
    243       1.6193      1.00000
    244       2.0704      0.00000
    245       2.1680      0.00000
    246       3.2066      0.00000
    247       3.2802      0.00000
    248       3.3585      0.00000
    249       3.4819      0.00000
```

The mean potential at the atoms differs from the perfect cell's so that +0.193 eV is added to each, and the perfect cell's highest filled level, 1.755 eV, is taken away. The shares are from VASP's projections on the atoms.

| Spin | Band | Level (eV) | Filling | Atoms spanned | Largest shares |
|---|---|---|---|---|---|
| up | 253 | 0.03 | 1.00 | 18.7 | O25 10%, O22 10%, O35 9% |
| up | 254 | 2.28 | 0.00 | 19.4 | Bi70 13%, Bi64 8%, O34 7% |
| down | 243 | 0.06 | 1.00 | 20.1 | O22 10%, O25 9%, O35 8% |
| down | 244 | 0.51 | 0.00 | 9.9 | O33 17%, Bi60 17%, O17 15% |
| down | 245 | 0.61 | 0.00 | 5.5 | O23 36%, Bi63 20%, O4 10% |

E_defect − E_perfect = −1324.3776 − (−1349.2039) = 24.826 eV.

With the second sampling of k the same atoms gave this.

```
   1 F= -.13243710E+04 E0= -.13243710E+04  d E =-.217446E-19  mag=    10.0000
```

There the difference is −1324.3709 − (−1349.2134) = 24.842 eV. The error bar is √(0.016² + 0.002²), which is rounded to 0.02 eV.

Against the pure elements, with E_F = 0, E_f = 24.826 + (−19.718) = 5.11 ± 0.02 eV. It becomes 5.11 + (−2.63) = 2.48 eV when fixed by the rival phases. The first start shown for this charge has a formation energy lower by 0.021 eV, and that one counts.

##### Charge −1

VASP printed this energy after each step of the relaxation, in eV, and then these last iterations.

```
   1 F= -.13207110E+04 E0= -.13207110E+04  d E =-.460441E-14  mag=     8.9989
   1 F= -.13218636E+04 E0= -.13218624E+04  d E =-.132186E+04  mag=     6.9920
   2 F= -.13221688E+04 E0= -.13221655E+04  d E =-.132217E+04  mag=     6.9952
   3 F= -.13223059E+04 E0= -.13223059E+04  d E =-.132231E+04  mag=     6.9883
   4 F= -.13223781E+04 E0= -.13223781E+04  d E =-.132238E+04  mag=     6.9989
   5 F= -.13224180E+04 E0= -.13224180E+04  d E =-.132242E+04  mag=     7.0059
   6 F= -.13224580E+04 E0= -.13224580E+04  d E =-.132246E+04  mag=     6.9997
   7 F= -.13224981E+04 E0= -.13224981E+04  d E =-.132250E+04  mag=     6.9982
   8 F= -.13225394E+04 E0= -.13225394E+04  d E =-.132254E+04  mag=     7.0017
   9 F= -.13225662E+04 E0= -.13225662E+04  d E =-.132257E+04  mag=     6.9975
  10 F= -.13225736E+04 E0= -.13225736E+04  d E =-.132257E+04  mag=     6.9988
  11 F= -.13225786E+04 E0= -.13225786E+04  d E =-.132258E+04  mag=     6.9998
  12 F= -.13225819E+04 E0= -.13225819E+04  d E =-.132258E+04  mag=     7.0005
  13 F= -.13225838E+04 E0= -.13225838E+04  d E =-.132258E+04  mag=     6.9988
  14 F= -.13225851E+04 E0= -.13225851E+04  d E =-.132259E+04  mag=     6.9996
  15 F= -.13225858E+04 E0= -.13225858E+04  d E =-.132259E+04  mag=     7.0001
   1 F= -.13225860E+04 E0= -.13225860E+04  d E =-.211226E-33  mag=     7.0000
   1 F= -.13223242E+04 E0= -.13223242E+04  d E =-.185543E-17  mag=     7.0000
   1 F= -.13225857E+04 E0= -.13225857E+04  d E =-.108256E-32  mag=     7.0003

       N       E                     dE             d eps       ncg     rms          rms(c)
...
DAV:  11    -0.132258707864E+04    0.43745E-02   -0.43966E-02  1304   0.740E-01    0.436E-01
DAV:  12    -0.132258711781E+04   -0.39170E-04   -0.18775E-02  1328   0.358E-01    0.294E-01
DAV:  13    -0.132258661205E+04    0.50576E-03   -0.19817E-03  1304   0.145E-01    0.204E-01
DAV:  14    -0.132258601661E+04    0.59544E-03   -0.19138E-03  1184   0.196E-01    0.107E-01
DAV:  15    -0.132258575652E+04    0.26009E-03   -0.14575E-03  1288   0.159E-01    0.819E-02
DAV:  16    -0.132258571471E+04    0.41805E-04   -0.10132E-03  1096   0.103E-01
   1 F= -.13225857E+04 E0= -.13225857E+04  d E =-.108256E-32  mag=     7.0003

  free  energy   TOTEN  =     -1322.58571471 eV
  energy  without entropy=    -1322.58571471  energy(sigma->0) =    -1322.58571471
```

It has 1 hole more than the nominal charges would give. It started from the perfect crystal's positions, with the bonds round one or two ions bent to hold the extra charge, slightly shaken. In 19 steps F fell by 1.87 eV, E0 ended at −1322.5857 eV, and the largest force ended at 0.079 eV/Å. The cell's moment is 7.00 μB, against 8.00 without the defect. The relaxation and the second sampling of k took 36 min of wall time on 16 CPU cores.

Its atoms are O 1 to 36, F 37 to 48, Cd 49 to 57, Pb 58 to 59 and Bi 60 to 71. These are the relaxed atoms nearest to the defect, and any others that moved far, with the moments that VASP found in their spheres.

| Atom | From the defect (Å) | Offset x, y, z (Å) | Moved (Å) | Moment (μB) |
|---|---|---|---|---|
| O27 | 2.02 | 1.95 −0.28 −0.47 | 0.17 | 0.00 |
| O23 | 2.30 | −1.18 0.24 −1.97 | 0.11 | −0.36 |
| O34 | 2.39 | −1.22 −1.75 1.06 | 0.14 | −0.01 |
| O4 | 2.58 | −1.92 1.49 0.88 | 0.25 | −0.14 |
| F39 | 2.73 | 1.14 2.37 0.75 | 0.59 | 0.00 |
| O28 | 2.91 | 0.25 −2.57 −1.35 | 0.14 | 0.80 |
| O1 | 3.03 | 1.28 0.26 2.73 | 0.60 | 0.00 |
| Bi70 | 3.12 | −2.72 −0.39 1.48 | 0.09 | 0.00 |
| Bi64 | 3.21 | 2.79 −0.50 1.49 | 0.07 | 0.00 |
| Bi63 | 3.33 | −2.63 1.64 −1.21 | 0.05 | −0.12 |
| Bi69 | 3.37 | 2.76 1.59 −1.11 | 0.22 | 0.00 |
| O31 | 3.41 | 1.78 −2.31 1.76 | 0.14 | 0.00 |
| Bi61 | 3.50 | 0.03 2.04 2.84 | 0.27 | −0.01 |
| Cd51 | 3.53 | −2.38 −1.67 −2.00 | 0.05 | 0.00 |

VASP's levels round the last filled one were these, in eV.

```
 spin component 1
 k-point     1 :       0.2300    0.2280   -0.1670
  band No.  band energies     occupation
    247       1.3744      1.00000
    248       1.4155      1.00000
    249       1.4591      1.00000
    250       1.4841      1.00000
    251       1.6168      1.00000
    252       1.6562      1.00000
    253       2.0632      0.00000
    254       3.9254      0.00000
    255       4.0978      0.00000
    256       4.4961      0.00000
    257       4.6827      0.00000
    258       5.5524      0.00000
 spin component 2
 k-point     1 :       0.2300    0.2280   -0.1670
  band No.  band energies     occupation
    240       1.3661      1.00000
    241       1.4137      1.00000
    242       1.4474      1.00000
    243       1.4916      1.00000
    244       1.6026      1.00000
    245       1.6522      1.00000
    246       3.1376      0.00000
    247       3.1636      0.00000
    248       3.2468      0.00000
    249       3.3221      0.00000
    250       3.4634      0.00000
    251       3.5407      0.00000
```

The mean potential at the atoms differs from the perfect cell's so that +0.158 eV is added to each, and the perfect cell's highest filled level, 1.755 eV, is taken away. The shares are from VASP's projections on the atoms.

| Spin | Band | Level (eV) | Filling | Atoms spanned | Largest shares |
|---|---|---|---|---|---|
| up | 252 | 0.06 | 1.00 | 22.2 | O33 11%, O20 8%, O25 7% |
| up | 253 | 0.47 | 0.00 | 5.7 | O23 33%, Bi63 21%, O4 12% |
| down | 245 | 0.05 | 1.00 | 21.6 | O33 11%, O20 8%, O25 7% |
| down | 246 | 1.54 | 0.00 | 5.1 | O12 25%, O8 24%, O26 19% |

VASP's potentials at the atoms were these, in eV.

```
       1 -76.0059       2 -75.4682       3 -75.6410       4 -75.8859       5 -75.3500
       6 -75.6510       7 -75.7649       8 -79.8958       9 -76.1542      10 -79.7110
      11 -75.2995      12 -79.8974      13 -75.5689      14 -75.6702      15 -75.3711
      16 -75.3751      17 -75.4892      18 -79.7061      19 -75.7804      20 -75.3778
      21 -75.9406      22 -75.6852      23 -75.7165      24 -75.7882      25 -75.4399
      26 -79.9795      27 -75.6420      28 -79.5389      29 -75.1946      30 -79.9799
      31 -75.6625      32 -75.7644      33 -75.3061      34 -75.2184      35 -75.6843
      36 -79.5377      37 -80.1901      38 -80.1416      39 -79.9635      40 -80.0604
      41 -80.3221      42 -80.5267      43 -80.2270      44 -80.2986      45 -80.3945
      46 -80.2487      47 -80.1373      48 -80.8014      49 -42.7893      50 -42.9332
      51 -43.0183      52 -42.6403      53 -42.7101      54 -42.6439      55 -43.0563
      56 -42.5996      57 -42.7045      58 -99.8500      59 -99.8734      60 -68.9593
      61 -68.9051      62 -68.8417      63 -69.2947      64 -68.9942      65 -68.7923
      66 -68.8681      67 -68.9283      68 -68.6264      69 -68.9014      70 -69.0635
      71 -68.9394
```

The point-charge model gives +0.123 eV for the images. Beyond 4.77 Å the 41 far atoms' potentials differ from the model's by +0.117 V, with a scatter of 0.127 V. So E_corr = 0.123 − (−1)(0.117) = +0.240 eV.

E_defect − E_perfect = −1322.5857 − (−1349.2039) = 26.618 eV.

With the second sampling of k the same atoms gave this.

```
   1 F= -.13225855E+04 E0= -.13225855E+04  d E =-.441803E-30  mag=     7.0001
```

There the difference is −1322.5855 − (−1349.2134) = 26.628 eV. The error bar is √(0.010² + 0.127² + 0.001²), which is rounded to 0.13 eV.

Against the pure elements, with E_F = 0, E_f = 26.618 + (0.240) + (−19.718) + (−1)(1.828) = 5.31 ± 0.13 eV. It becomes 5.31 + (−2.63) = 2.68 eV when fixed by the rival phases.

##### Charge −2

VASP printed this energy after each step of the relaxation, in eV, and then these last iterations.

```
   1 F= -.13192517E+04 E0= -.13192517E+04  d E =-.480830E-24  mag=     8.0000
   1 F= -.13196606E+04 E0= -.13196606E+04  d E =-.131966E+04  mag=     8.0000
   2 F= -.13204732E+04 E0= -.13204732E+04  d E =-.132047E+04  mag=     8.0000
   3 F= -.13205417E+04 E0= -.13205417E+04  d E =-.132054E+04  mag=     8.0000
   4 F= -.13206351E+04 E0= -.13206351E+04  d E =-.132064E+04  mag=     8.0000
   5 F= -.13206737E+04 E0= -.13206737E+04  d E =-.132067E+04  mag=     8.0000
   6 F= -.13207155E+04 E0= -.13207155E+04  d E =-.132072E+04  mag=     8.0000
   7 F= -.13207555E+04 E0= -.13207555E+04  d E =-.132076E+04  mag=     8.0000
   8 F= -.13207776E+04 E0= -.13207776E+04  d E =-.132078E+04  mag=     8.0000
   9 F= -.13207902E+04 E0= -.13207902E+04  d E =-.132079E+04  mag=     8.0000
  10 F= -.13207958E+04 E0= -.13207958E+04  d E =-.132080E+04  mag=     8.0000
  11 F= -.13207986E+04 E0= -.13207986E+04  d E =-.132080E+04  mag=     8.0000
  12 F= -.13207999E+04 E0= -.13207999E+04  d E =-.132080E+04  mag=     8.0000
  13 F= -.13208007E+04 E0= -.13208007E+04  d E =-.132080E+04  mag=     8.0000
  14 F= -.13208018E+04 E0= -.13208018E+04  d E =-.132080E+04  mag=     8.0000
  15 F= -.13208022E+04 E0= -.13208022E+04  d E =-.132080E+04  mag=     8.0000
   1 F= -.13208025E+04 E0= -.13208025E+04  d E =-.347195E-37  mag=     8.0000
   1 F= -.13207724E+04 E0= -.13207724E+04  d E =-.102892E-35  mag=     8.0000
   1 F= -.13208028E+04 E0= -.13208028E+04  d E =-.563887E-39  mag=     8.0000

       N       E                     dE             d eps       ncg     rms          rms(c)
...
DAV:   7    -0.132081281941E+04   -0.25810E-02   -0.43176E-02  1232   0.462E-01    0.104E+00
DAV:   8    -0.132080660633E+04    0.62131E-02   -0.28100E-02  1256   0.531E-01    0.596E-01
DAV:   9    -0.132080447334E+04    0.21330E-02   -0.13012E-02  1304   0.344E-01    0.396E-01
DAV:  10    -0.132080268688E+04    0.17865E-02   -0.68414E-03  1272   0.434E-01    0.151E-01
DAV:  11    -0.132080274566E+04   -0.58780E-04   -0.36997E-03  1184   0.169E-01    0.137E-01
DAV:  12    -0.132080283742E+04   -0.91759E-04   -0.10291E-03  1112   0.879E-02
   1 F= -.13208028E+04 E0= -.13208028E+04  d E =-.563887E-39  mag=     8.0000

  free  energy   TOTEN  =     -1320.80283742 eV
  energy  without entropy=    -1320.80283742  energy(sigma->0) =    -1320.80283742
```

At this charge every ion could keep its nominal one. It started from the perfect crystal's positions, slightly shaken. In 19 steps F fell by 1.55 eV, E0 ended at −1320.8028 eV, and the largest force ended at 0.040 eV/Å. The cell's moment is 8.00 μB, against 8.00 without the defect. The relaxation and the second sampling of k took 33 min of wall time on 16 CPU cores.

Its atoms are O 1 to 36, F 37 to 48, Cd 49 to 57, Pb 58 to 59 and Bi 60 to 71. These are the relaxed atoms nearest to the defect, and any others that moved far, with the moments that VASP found in their spheres.

| Atom | From the defect (Å) | Offset x, y, z (Å) | Moved (Å) | Moment (μB) |
|---|---|---|---|---|
| O27 | 2.00 | 1.93 −0.25 −0.45 | 0.18 | 0.01 |
| O23 | 2.35 | −1.21 0.16 −2.01 | 0.12 | 0.01 |
| O34 | 2.41 | −1.21 −1.78 1.08 | 0.16 | 0.00 |
| O4 | 2.49 | −1.83 1.42 0.90 | 0.15 | 0.00 |
| F39 | 2.73 | 1.10 2.40 0.72 | 0.57 | 0.00 |
| O28 | 2.97 | 0.20 −2.61 −1.40 | 0.10 | 0.80 |
| O1 | 3.01 | 1.28 0.25 2.71 | 0.58 | 0.00 |
| Bi70 | 3.10 | −2.69 −0.39 1.48 | 0.12 | 0.00 |
| Bi64 | 3.23 | 2.81 −0.52 1.49 | 0.09 | 0.00 |
| Bi63 | 3.23 | −2.50 1.61 −1.25 | 0.19 | 0.00 |
| Bi69 | 3.35 | 2.73 1.62 −1.08 | 0.25 | 0.00 |
| O31 | 3.41 | 1.79 −2.34 1.72 | 0.12 | 0.00 |
| Bi61 | 3.48 | 0.01 2.03 2.82 | 0.28 | 0.00 |
| Cd51 | 3.53 | −2.38 −1.67 −2.01 | 0.05 | 0.00 |

VASP's levels round the last filled one were these, in eV.

```
 spin component 1
 k-point     1 :       0.2300    0.2280   -0.1670
  band No.  band energies     occupation
    248       1.3855      1.00000
    249       1.4424      1.00000
    250       1.4876      1.00000
    251       1.5822      1.00000
    252       1.6346      1.00000
    253       1.6540      1.00000
    254       3.9624      0.00000
    255       4.1341      0.00000
    256       4.5067      0.00000
    257       4.6883      0.00000
    258       5.5463      0.00000
    259       5.6663      0.00000
 spin component 2
 k-point     1 :       0.2300    0.2280   -0.1670
  band No.  band energies     occupation
    240       1.3809      1.00000
    241       1.4381      1.00000
    242       1.4928      1.00000
    243       1.5798      1.00000
    244       1.6332      1.00000
    245       1.6561      1.00000
    246       2.9803      0.00000
    247       3.0578      0.00000
    248       3.1485      0.00000
    249       3.1653      0.00000
    250       3.4053      0.00000
    251       3.4811      0.00000
```

The mean potential at the atoms differs from the perfect cell's so that +0.120 eV is added to each, and the perfect cell's highest filled level, 1.755 eV, is taken away. The shares are from VASP's projections on the atoms.

| Spin | Band | Level (eV) | Filling | Atoms spanned | Largest shares |
|---|---|---|---|---|---|
| up | 253 | 0.02 | 1.00 | 29.5 | O33 8%, O7 6%, O20 6% |
| up | 254 | 2.33 | 0.00 | 13.2 | Bi70 19%, O34 9%, O4 9% |
| down | 245 | 0.02 | 1.00 | 31.9 | O22 6%, O7 6%, O33 6% |
| down | 246 | 1.34 | 0.00 | 3.1 | O12 41%, O8 39%, O10 4% |
| down | 247 | 1.42 | 0.00 | 3.3 | O30 39%, O26 38%, O8 8% |

VASP's potentials at the atoms were these, in eV.

```
       1 -75.9813       2 -75.4649       3 -75.6334       4 -75.5301       5 -75.3616
       6 -75.6152       7 -75.6091       8 -80.0711       9 -76.1050      10 -79.7574
      11 -75.2966      12 -80.0603      13 -75.5876      14 -75.6698      15 -75.3356
      16 -75.2285      17 -75.5301      18 -79.7705      19 -75.7679      20 -75.5160
      21 -75.8991      22 -75.6548      23 -74.8949      24 -75.7632      25 -75.4638
      26 -80.0784      27 -75.6107      28 -79.4770      29 -75.2110      30 -80.0463
      31 -75.6322      32 -75.7566      33 -75.3444      34 -75.2015      35 -75.6595
      36 -79.4816      37 -80.1722      38 -80.2211      39 -80.0572      40 -80.1106
      41 -80.3908      42 -80.5301      43 -80.2338      44 -80.1661      45 -79.7687
      46 -79.8509      47 -80.1713      48 -80.4724      49 -42.7449      50 -42.9720
      51 -42.9125      52 -42.6698      53 -42.7295      54 -42.6883      55 -42.9181
      56 -42.6596      57 -42.5858      58 -99.8847      59 -99.9148      60 -68.9779
      61 -68.9168      62 -68.8688      63 -68.8119      64 -68.9738      65 -68.8349
      66 -68.8931      67 -68.9565      68 -68.6671      69 -68.9436      70 -69.0373
      71 -68.9450
```

The point-charge model gives +0.493 eV for the images. Beyond 4.77 Å the 41 far atoms' potentials differ from the model's by +0.063 V, with a scatter of 0.119 V. So E_corr = 0.493 − (−2)(0.063) = +0.619 eV.

E_defect − E_perfect = −1320.8028 − (−1349.2039) = 28.401 eV.

With the second sampling of k the same atoms gave this.

```
   1 F= -.13208041E+04 E0= -.13208041E+04  d E =-.670883E-25  mag=     8.0003
```

There the difference is −1320.8041 − (−1349.2134) = 28.409 eV. The error bar is √(0.008² + 0.237² + 0.003²), which is rounded to 0.24 eV.

Against the pure elements, with E_F = 0, E_f = 28.401 + (0.619) + (−19.718) + (−2)(1.828) = 5.65 ± 0.24 eV. It becomes 5.65 + (−2.63) = 3.02 eV when fixed by the rival phases.

##### Its transition levels

Its lowest states cross where E_F = (5.31 − (5.09))/1 = 0.22 eV, from 0 to −1 and E_F = (5.65 − (5.31))/1 = 0.33 eV, from −1 to −2.

#### The Cd interstitial, from void 1

##### Charge +2

VASP printed this energy after each step of the relaxation, in eV, and then these last iterations.

```
   1 F= -.13724828E+04 E0= -.13724828E+04  d E =-.980003E-12  mag=     8.0000
   1 F= -.13738997E+04 E0= -.13738997E+04  d E =-.137390E+04  mag=     7.9983
   2 F= -.13749352E+04 E0= -.13749352E+04  d E =-.137494E+04  mag=     7.9981
   3 F= -.13754368E+04 E0= -.13754368E+04  d E =-.137544E+04  mag=     7.9994
   4 F= -.13755734E+04 E0= -.13755734E+04  d E =-.137557E+04  mag=     7.9997
   5 F= -.13756551E+04 E0= -.13756551E+04  d E =-.137566E+04  mag=     7.9993
   6 F= -.13757051E+04 E0= -.13757051E+04  d E =-.137571E+04  mag=     8.0007
   7 F= -.13757285E+04 E0= -.13757285E+04  d E =-.137573E+04  mag=     7.9996
   8 F= -.13757398E+04 E0= -.13757398E+04  d E =-.137574E+04  mag=     8.0000
   9 F= -.13757493E+04 E0= -.13757493E+04  d E =-.137575E+04  mag=     8.0004
  10 F= -.13757554E+04 E0= -.13757554E+04  d E =-.137576E+04  mag=     8.0002
  11 F= -.13757604E+04 E0= -.13757604E+04  d E =-.137576E+04  mag=     8.0000
  12 F= -.13757641E+04 E0= -.13757641E+04  d E =-.137576E+04  mag=     7.9997
  13 F= -.13757690E+04 E0= -.13757690E+04  d E =-.137577E+04  mag=     7.9994
  14 F= -.13757748E+04 E0= -.13757748E+04  d E =-.137577E+04  mag=     8.0001
  15 F= -.13757825E+04 E0= -.13757825E+04  d E =-.137578E+04  mag=     8.0000
  16 F= -.13757931E+04 E0= -.13757931E+04  d E =-.137579E+04  mag=     7.9999
  17 F= -.13758033E+04 E0= -.13758033E+04  d E =-.137580E+04  mag=     7.9998
  18 F= -.13758157E+04 E0= -.13758157E+04  d E =-.137582E+04  mag=     7.9999
  19 F= -.13758304E+04 E0= -.13758304E+04  d E =-.137583E+04  mag=     8.0000
  20 F= -.13758370E+04 E0= -.13758370E+04  d E =-.137584E+04  mag=     8.0000
  21 F= -.13758468E+04 E0= -.13758468E+04  d E =-.137585E+04  mag=     8.0000
  22 F= -.13758541E+04 E0= -.13758541E+04  d E =-.137585E+04  mag=     8.0001
  23 F= -.13758600E+04 E0= -.13758600E+04  d E =-.137586E+04  mag=     8.0000
  24 F= -.13758652E+04 E0= -.13758652E+04  d E =-.137587E+04  mag=     7.9998
  25 F= -.13758705E+04 E0= -.13758705E+04  d E =-.137587E+04  mag=     8.0001
  26 F= -.13758738E+04 E0= -.13758738E+04  d E =-.137587E+04  mag=     8.0000
  27 F= -.13758768E+04 E0= -.13758768E+04  d E =-.137588E+04  mag=     8.0000
  28 F= -.13758781E+04 E0= -.13758781E+04  d E =-.137588E+04  mag=     7.9999
  29 F= -.13758808E+04 E0= -.13758808E+04  d E =-.137588E+04  mag=     8.0000
   1 F= -.13758828E+04 E0= -.13758828E+04  d E =-.752501E-42  mag=     8.0000
   1 F= -.13758806E+04 E0= -.13758806E+04  d E =-.702028E-11  mag=     8.0000

       N       E                     dE             d eps       ncg     rms          rms(c)
...
DAV:   5    -0.137586571290E+04    0.12998E+00   -0.47115E-01  1352   0.180E+00    0.820E-01
DAV:   6    -0.137587955491E+04   -0.13842E-01   -0.12408E-01  1224   0.803E-01    0.702E-01
DAV:   7    -0.137588086285E+04   -0.13079E-02   -0.16816E-02  1560   0.271E-01    0.634E-01
DAV:   8    -0.137588050771E+04    0.35514E-03   -0.59165E-03  1208   0.237E-01    0.320E-01
DAV:   9    -0.137588066586E+04   -0.15815E-03   -0.28863E-03  1216   0.152E-01    0.141E-01
DAV:  10    -0.137588061739E+04    0.48471E-04   -0.12359E-03  1128   0.129E-01
   1 F= -.13758806E+04 E0= -.13758806E+04  d E =-.702028E-11  mag=     8.0000

  free  energy   TOTEN  =     -1375.88061739 eV
  energy  without entropy=    -1375.88061739  energy(sigma->0) =    -1375.88061739
```

At this charge every ion could keep its nominal one. It started from PET-MAD's structure, slightly shaken. In 32 steps F fell by 3.40 eV, E0 ended at −1375.8806 eV, and the largest force ended at 0.249 eV/Å. The cell's moment is 8.00 μB, against 8.00 without the defect. The relaxation and the second sampling of k took 63 min of wall time on 16 CPU cores.

Its atoms are O 1 to 36, F 37 to 48, Cd 49 to 59, Pb 60 to 61 and Bi 62 to 73. These are the relaxed atoms nearest to the defect, and any others that moved far, with the moments that VASP found in their spheres.

| Atom | From the defect (Å) | Offset x, y, z (Å) | Moved (Å) | Moment (μB) |
|---|---|---|---|---|
| Cd59 (the defect's) | 0.00 | 0.00 0.00 0.00 |  | 0.01 |
| F43 | 2.17 | 0.78 2.01 0.23 | 0.53 | 0.00 |
| F46 | 2.17 | 1.55 −0.59 1.41 | 1.01 | 0.01 |
| F47 | 2.19 | 0.68 0.09 −2.08 | 0.75 | 0.00 |
| F44 | 2.23 | −1.97 1.00 −0.36 | 0.38 | 0.01 |
| O30 | 2.42 | −1.33 −1.96 −0.52 | 1.05 | 0.72 |
| O28 | 2.54 | −0.83 0.45 2.36 | 0.27 | 0.73 |
| O26 | 2.54 | −1.36 −2.02 0.75 | 0.81 | 0.75 |
| O36 | 3.26 | −0.69 −0.49 3.15 | 0.37 | 0.87 |
| Cd57 | 3.35 | 1.86 2.00 −1.94 | 0.13 | 0.01 |
| Cd56 | 3.36 | 2.48 1.37 1.81 | 0.40 | 0.01 |
| F38 | 3.46 | 3.25 1.11 −0.39 | 0.14 | 0.01 |
| Cd58 | 3.51 | −1.06 3.34 −0.18 | 0.30 | 0.00 |
| Bi73 | 3.73 | 1.59 −2.80 −1.89 | 0.11 | 0.00 |
| F42 | 4.87 | 0.53 4.82 0.45 | 0.33 | 0.00 |
| O16 | 5.45 | 3.28 1.33 4.14 | 0.34 | 0.01 |

VASP's levels round the last filled one were these, in eV.

```
 spin component 1
 k-point     1 :       0.2300    0.2280   -0.1670
  band No.  band energies     occupation
    258       1.6472      1.00000
    259       1.6937      1.00000
    260       1.7384      1.00000
    261       1.8111      1.00000
    262       1.8932      1.00000
    263       1.9751      1.00000
    264       4.2011      0.00000
    265       4.3114      0.00000
    266       4.7094      0.00000
    267       4.8626      0.00000
    268       5.4711      0.00000
    269       5.8438      0.00000
 spin component 2
 k-point     1 :       0.2300    0.2280   -0.1670
  band No.  band energies     occupation
    250       1.6537      1.00000
    251       1.7091      1.00000
    252       1.7489      1.00000
    253       1.8152      1.00000
    254       1.8973      1.00000
    255       1.9869      1.00000
    256       2.7127      0.00000
    257       2.9379      0.00000
    258       3.2228      0.00000
    259       3.3055      0.00000
    260       3.5763      0.00000
    261       3.7039      0.00000
```

The mean potential at the atoms differs from the perfect cell's so that −0.110 eV is added to each, and the perfect cell's highest filled level, 1.755 eV, is taken away. The shares are from VASP's projections on the atoms.

| Spin | Band | Level (eV) | Filling | Atoms spanned | Largest shares |
|---|---|---|---|---|---|
| up | 263 | 0.11 | 1.00 | 21.3 | O22 10%, O25 8%, O35 8% |
| up | 264 | 2.34 | 0.00 | 17.8 | Bi72 14%, Bi66 9%, O34 7% |
| down | 255 | 0.12 | 1.00 | 22.1 | O22 10%, O25 8%, O5 8% |
| down | 256 | 0.85 | 0.00 | 3.4 | O26 39%, O30 37%, O29 7% |
| down | 257 | 1.07 | 0.00 | 2.8 | O26 43%, O30 40%, O29 5% |
| down | 258 | 1.36 | 0.00 | 2.5 | O36 50%, O28 39%, Cd59 3% |
| down | 259 | 1.44 | 0.00 | 2.4 | O36 49%, O28 43% |

VASP's potentials at the atoms were these, in eV.

```
       1 -75.4978       2 -75.2058       3 -75.5517       4 -75.4314       5 -74.8047
       6 -75.6079       7 -75.5193       8 -79.4875       9 -75.7303      10 -79.3665
      11 -75.2392      12 -79.4923      13 -75.3476      14 -75.4689      15 -75.0907
      16 -75.1324      17 -75.3302      18 -79.3477      19 -75.6167      20 -75.2113
      21 -75.6096      22 -75.3616      23 -75.0581      24 -75.5508      25 -75.1906
      26 -79.6735      27 -75.5875      28 -79.7960      29 -75.1020      30 -79.7956
      31 -75.3580      32 -75.5031      33 -75.0875      34 -75.0966      35 -75.2503
      36 -79.7790      37 -80.0462      38 -79.7749      39 -79.5504      40 -79.7669
      41 -80.0218      42 -80.2078      43 -80.5984      44 -80.5281      45 -79.7367
      46 -80.3677      47 -80.7473      48 -80.3499      49 -42.4686      50 -42.3715
      51 -42.6082      52 -42.4091      53 -42.2673      54 -42.2445      55 -42.4553
      56 -42.6557      57 -42.4346      58 -42.3853      59 -43.6163      60 -99.5169
      61 -99.5209      62 -68.6336      63 -68.5090      64 -68.5105      65 -68.5891
      66 -68.6574      67 -68.5187      68 -68.5007      69 -68.5600      70 -68.4195
      71 -68.5386      72 -68.6854      73 -68.5424
```

The point-charge model gives +0.493 eV for the images. Beyond 4.77 Å the 47 far atoms' potentials differ from the model's by −0.100 V, with a scatter of 0.101 V. So E_corr = 0.493 − (+2)(−0.100) = +0.694 eV.

E_defect − E_perfect = −1375.8806 − (−1349.2039) = −26.677 eV.

With the second sampling of k the same atoms gave this.

```
   1 F= -.13758925E+04 E0= -.13758925E+04  d E =-.122928E-36  mag=     8.0002
```

There the difference is −1375.8926 − (−1349.2134) = −26.679 eV. The error bar is √(0.002² + 0.202² + 0.006²), which is rounded to 0.20 eV.

Against the pure elements, with E_F = 0, E_f = −26.677 + (0.694) − (−19.718) + (+2)(1.828) = −2.61 ± 0.20 eV. It becomes −2.61 − (−2.63) = 0.02 eV when fixed by the rival phases.

##### Charge +1

VASP printed this energy after each step of the relaxation, in eV, and then these last iterations.

```
   1 F= -.13685260E+04 E0= -.13685260E+04  d E =-.436922E-04  mag=     7.0002
   1 F= -.13705793E+04 E0= -.13705793E+04  d E =-.137058E+04  mag=     7.0018
   2 F= -.13715672E+04 E0= -.13715672E+04  d E =-.137157E+04  mag=     7.0007
   3 F= -.13724234E+04 E0= -.13724234E+04  d E =-.137242E+04  mag=     7.0001
   4 F= -.13727597E+04 E0= -.13727597E+04  d E =-.137276E+04  mag=     7.0001
   5 F= -.13729948E+04 E0= -.13729948E+04  d E =-.137299E+04  mag=     7.0000
   6 F= -.13731325E+04 E0= -.13731325E+04  d E =-.137313E+04  mag=     7.0001
   7 F= -.13731943E+04 E0= -.13731943E+04  d E =-.137319E+04  mag=     6.9986
   8 F= -.13732319E+04 E0= -.13732319E+04  d E =-.137323E+04  mag=     7.0006
   9 F= -.13732593E+04 E0= -.13732593E+04  d E =-.137326E+04  mag=     7.0006
  10 F= -.13732762E+04 E0= -.13732762E+04  d E =-.137328E+04  mag=     7.0002
  11 F= -.13732908E+04 E0= -.13732908E+04  d E =-.137329E+04  mag=     6.9999
  12 F= -.13733026E+04 E0= -.13733026E+04  d E =-.137330E+04  mag=     7.0004
  13 F= -.13733091E+04 E0= -.13733091E+04  d E =-.137331E+04  mag=     6.9998
  14 F= -.13733122E+04 E0= -.13733122E+04  d E =-.137331E+04  mag=     7.0005
  15 F= -.13733145E+04 E0= -.13733145E+04  d E =-.137331E+04  mag=     6.9998
  16 F= -.13733168E+04 E0= -.13733168E+04  d E =-.137332E+04  mag=     7.0000
  17 F= -.13733185E+04 E0= -.13733185E+04  d E =-.137332E+04  mag=     6.9999
  18 F= -.13733187E+04 E0= -.13733187E+04  d E =-.137332E+04  mag=     6.9998
   1 F= -.13733203E+04 E0= -.13733203E+04  d E =-.528129E-21  mag=     7.0000
   1 F= -.13731763E+04 E0= -.13731763E+04  d E =-.891132E-24  mag=     7.0005
   1 F= -.13733180E+04 E0= -.13733180E+04  d E =-.238670E-18  mag=     7.0002

       N       E                     dE             d eps       ncg     rms          rms(c)
...
DAV:  11    -0.137331891809E+04    0.11098E-02   -0.15852E-02  1248   0.522E-01    0.228E-01
DAV:  12    -0.137331859556E+04    0.32253E-03   -0.63665E-03  1400   0.207E-01    0.207E-01
DAV:  13    -0.137331823952E+04    0.35604E-03   -0.23648E-03  1344   0.159E-01    0.137E-01
DAV:  14    -0.137331789883E+04    0.34068E-03   -0.85876E-04   976   0.151E-01    0.787E-02
DAV:  15    -0.137331794487E+04   -0.46037E-04   -0.16275E-03  1208   0.115E-01    0.664E-02
DAV:  16    -0.137331796762E+04   -0.22751E-04   -0.19460E-04   656   0.530E-02
   1 F= -.13733180E+04 E0= -.13733180E+04  d E =-.238670E-18  mag=     7.0002

  free  energy   TOTEN  =     -1373.31796762 eV
  energy  without entropy=    -1373.31796762  energy(sigma->0) =    -1373.31796762
```

It has 1 electron more than the nominal charges would give. It started from PET-MAD's structure, with the bonds round one or two ions bent to hold the extra charge, slightly shaken. In 22 steps F fell by 4.79 eV, E0 ended at −1373.3180 eV, and the largest force ended at 0.099 eV/Å. The cell's moment is 7.00 μB, against 8.00 without the defect. The relaxation and the second sampling of k took 35 min of wall time on 16 CPU cores.

Its atoms are O 1 to 36, F 37 to 48, Cd 49 to 59, Pb 60 to 61 and Bi 62 to 73. These are the relaxed atoms nearest to the defect, and any others that moved far, with the moments that VASP found in their spheres.

| Atom | From the defect (Å) | Offset x, y, z (Å) | Moved (Å) | Moment (μB) |
|---|---|---|---|---|
| Cd59 (the defect's) | 0.00 | 0.00 0.00 0.00 |  | 0.00 |
| F43 | 2.17 | 0.76 2.02 0.21 | 0.41 | 0.00 |
| O30 | 2.17 | −1.38 −1.50 −0.76 | 0.91 | 0.41 |
| F46 | 2.22 | 1.60 −0.47 1.46 | 0.96 | 0.00 |
| F47 | 2.26 | 0.75 0.15 −2.13 | 0.68 | 0.00 |
| F44 | 2.38 | −2.00 1.24 −0.37 | 0.30 | 0.00 |
| O28 | 2.45 | −0.88 0.37 2.25 | 0.25 | 0.68 |
| O26 | 2.78 | −1.87 −2.03 0.35 | 0.66 | 0.53 |
| O36 | 3.10 | −1.02 −0.71 2.84 | 0.34 | 0.84 |
| Cd56 | 3.40 | 2.46 1.53 1.78 | 0.35 | 0.01 |
| Cd57 | 3.42 | 1.89 2.05 −1.98 | 0.07 | 0.00 |
| F38 | 3.56 | 3.31 1.26 −0.39 | 0.14 | 0.01 |
| Cd58 | 3.58 | −1.04 3.43 −0.19 | 0.26 | 0.00 |
| F48 | 3.59 | 1.07 −3.39 0.51 | 0.05 | 0.00 |
| O16 | 5.50 | 3.30 1.47 4.14 | 0.35 | 0.01 |

VASP's levels round the last filled one were these, in eV.

```
 spin component 1
 k-point     1 :       0.2300    0.2280   -0.1670
  band No.  band energies     occupation
    258       1.6574      1.00000
    259       1.7449      1.00000
    260       1.7637      1.00000
    261       1.8742      1.00000
    262       1.9189      1.00000
    263       1.9657      1.00000
    264       4.1628      0.00000
    265       4.2642      0.00000
    266       4.6836      0.00000
    267       4.8221      0.00000
    268       5.6244      0.00000
    269       5.8813      0.00000
 spin component 2
 k-point     1 :       0.2300    0.2280   -0.1670
  band No.  band energies     occupation
    251       1.6548      1.00000
    252       1.7302      1.00000
    253       1.7458      1.00000
    254       1.8926      1.00000
    255       1.9619      1.00000
    256       2.4663      1.00000
    257       3.2455      0.00000
    258       3.4766      0.00000
    259       3.4989      0.00000
    260       3.6354      0.00000
    261       3.7013      0.00000
    262       3.8063      0.00000
```

The mean potential at the atoms differs from the perfect cell's so that −0.156 eV is added to each, and the perfect cell's highest filled level, 1.755 eV, is taken away. The shares are from VASP's projections on the atoms.

| Spin | Band | Level (eV) | Filling | Atoms spanned | Largest shares |
|---|---|---|---|---|---|
| up | 263 | 0.06 | 1.00 | 21.5 | O22 10%, O25 9%, O35 8% |
| up | 264 | 2.25 | 0.00 | 17.8 | Bi72 14%, Bi66 9%, O34 7% |
| down | 256 | 0.56 | 1.00 | 3.4 | O26 45%, O30 29%, Cd59 6% |
| down | 257 | 1.34 | 0.00 | 3.1 | O36 44%, O28 35%, O26 7% |

VASP's potentials at the atoms were these, in eV.

```
       1 -75.5497       2 -75.2405       3 -75.5653       4 -75.4642       5 -74.8540
       6 -75.6447       7 -75.5123       8 -79.5462       9 -75.7875      10 -79.4303
      11 -75.2030      12 -79.5446      13 -75.3973      14 -75.4914      15 -75.0907
      16 -75.1501      17 -75.2705      18 -79.4167      19 -75.6255      20 -75.2610
      21 -75.6092      22 -75.3514      23 -75.1397      24 -75.5814      25 -75.1633
      26 -77.4026      27 -75.6418      28 -79.4591      29 -75.0618      30 -77.8766
      31 -75.3937      32 -75.4428      33 -75.0510      34 -75.1063      35 -75.2926
      36 -79.4521      37 -80.0126      38 -79.7272      39 -79.5523      40 -79.7237
      41 -80.0076      42 -80.2822      43 -80.6551      44 -80.3934      45 -79.7771
      46 -80.2613      47 -80.6966      48 -80.4128      49 -42.5425      50 -42.4603
      51 -42.6508      52 -42.4073      53 -42.2618      54 -42.3243      55 -42.5619
      56 -42.6576      57 -42.4206      58 -42.3645      59 -43.3225      60 -99.5646
      61 -99.5908      62 -68.6600      63 -68.5694      64 -68.5485      65 -68.6973
      66 -68.7260      67 -68.5590      68 -68.5661      69 -68.6266      70 -68.4766
      71 -68.5600      72 -68.7544      73 -68.5923
```

The point-charge model gives +0.123 eV for the images. Beyond 4.77 Å the 47 far atoms' potentials differ from the model's by −0.111 V, with a scatter of 0.083 V. So E_corr = 0.123 − (+1)(−0.111) = +0.235 eV.

E_defect − E_perfect = −1373.3180 − (−1349.2039) = −24.114 eV.

With the second sampling of k the same atoms gave this.

```
   1 F= -.13733257E+04 E0= -.13733257E+04  d E =-.671225E-11  mag=     7.0002
```

There the difference is −1373.3257 − (−1349.2134) = −24.112 eV. The error bar is √(0.002² + 0.083² + 0.004²), which is rounded to 0.09 eV.

Against the pure elements, with E_F = 0, E_f = −24.114 + (0.235) − (−19.718) + (+1)(1.828) = −2.33 ± 0.09 eV. It becomes −2.33 − (−2.63) = 0.30 eV when fixed by the rival phases.

##### Charge 0

VASP printed this energy after each step of the relaxation, in eV, and then these last iterations.

```
   1 F= -.13677118E+04 E0= -.13677078E+04  d E =-.814337E-02  mag=     6.0000
   1 F= -.13687881E+04 E0= -.13687842E+04  d E =-.136879E+04  mag=     6.0000
   2 F= -.13691386E+04 E0= -.13691344E+04  d E =-.136914E+04  mag=     6.0000
   3 F= -.13694613E+04 E0= -.13694580E+04  d E =-.136946E+04  mag=     6.0000
   4 F= -.13696452E+04 E0= -.13696434E+04  d E =-.136965E+04  mag=     6.0000
   5 F= -.13698583E+04 E0= -.13698582E+04  d E =-.136986E+04  mag=     6.0000
   6 F= -.13699575E+04 E0= -.13699575E+04  d E =-.136996E+04  mag=     6.0000
   7 F= -.13700065E+04 E0= -.13700065E+04  d E =-.137001E+04  mag=     6.0000
   8 F= -.13700391E+04 E0= -.13700391E+04  d E =-.137004E+04  mag=     6.0000
   9 F= -.13700709E+04 E0= -.13700709E+04  d E =-.137007E+04  mag=     6.0000
  10 F= -.13700948E+04 E0= -.13700948E+04  d E =-.137009E+04  mag=     6.0000
  11 F= -.13701085E+04 E0= -.13701085E+04  d E =-.137011E+04  mag=     6.0000
  12 F= -.13701176E+04 E0= -.13701176E+04  d E =-.137012E+04  mag=     6.0000
  13 F= -.13701233E+04 E0= -.13701233E+04  d E =-.137012E+04  mag=     6.0000
  14 F= -.13701282E+04 E0= -.13701282E+04  d E =-.137013E+04  mag=     6.0000
  15 F= -.13701342E+04 E0= -.13701342E+04  d E =-.137013E+04  mag=     6.0000
  16 F= -.13701372E+04 E0= -.13701372E+04  d E =-.137014E+04  mag=     6.0000
  17 F= -.13701384E+04 E0= -.13701384E+04  d E =-.137014E+04  mag=     6.0000
  18 F= -.13701468E+04 E0= -.13701468E+04  d E =-.137015E+04  mag=     6.0000
  19 F= -.13701510E+04 E0= -.13701510E+04  d E =-.137015E+04  mag=     6.0000
  20 F= -.13701522E+04 E0= -.13701522E+04  d E =-.137015E+04  mag=     6.0000
  21 F= -.13696340E+04 E0= -.13696340E+04  d E =-.136963E+04  mag=     6.0000
  22 F= -.13701386E+04 E0= -.13701386E+04  d E =-.137014E+04  mag=     6.0000
  23 F= -.13701572E+04 E0= -.13701572E+04  d E =-.137016E+04  mag=     6.0000
  24 F= -.13701653E+04 E0= -.13701653E+04  d E =-.137017E+04  mag=     6.0000
  25 F= -.13701704E+04 E0= -.13701704E+04  d E =-.137017E+04  mag=     6.0000
  26 F= -.13701728E+04 E0= -.13701728E+04  d E =-.137017E+04  mag=     6.0000
  27 F= -.13700759E+04 E0= -.13700759E+04  d E =-.137008E+04  mag=     6.0000
  28 F= -.13701804E+04 E0= -.13701804E+04  d E =-.137018E+04  mag=     6.0000
  29 F= -.13701853E+04 E0= -.13701853E+04  d E =-.137019E+04  mag=     6.0000
  30 F= -.13701906E+04 E0= -.13701906E+04  d E =-.137019E+04  mag=     6.0000
   1 F= -.13701937E+04 E0= -.13701937E+04  d E =-.490798E-18  mag=     6.0000
   1 F= -.13701945E+04 E0= -.13701945E+04  d E =-.590616E-11  mag=     6.0000

       N       E                     dE             d eps       ncg     rms          rms(c)
DAV:   1    -0.137019450256E+04   -0.13702E+04   -0.17831E-04   608   0.332E-02    0.113E-02
DAV:   2    -0.137019450694E+04   -0.43842E-05   -0.37107E-05   592   0.207E-02    0.119E-02
DAV:   3    -0.137019450775E+04   -0.81125E-06   -0.13418E-05   576   0.112E-02
   1 F= -.13701945E+04 E0= -.13701945E+04  d E =-.590616E-11  mag=     6.0000

  free  energy   TOTEN  =     -1370.19450775 eV
  energy  without entropy=    -1370.19450775  energy(sigma->0) =    -1370.19450775
```

It has 2 electrons more than the nominal charges would give. It started from PET-MAD's structure, with the bonds round one or two ions bent to hold the extra charge, slightly shaken. In 33 steps F fell by 2.48 eV, E0 ended at −1370.1945 eV, and the largest force ended at 0.158 eV/Å. The cell's moment is 6.00 μB, against 8.00 without the defect. The relaxation and the second sampling of k took 161 min of wall time on 16 CPU cores.

Its atoms are O 1 to 36, F 37 to 48, Cd 49 to 59, Pb 60 to 61 and Bi 62 to 73. These are the relaxed atoms nearest to the defect, and any others that moved far, with the moments that VASP found in their spheres.

| Atom | From the defect (Å) | Offset x, y, z (Å) | Moved (Å) | Moment (μB) |
|---|---|---|---|---|
| Cd59 (the defect's) | 0.00 | 0.00 0.00 0.00 |  | 0.00 |
| O30 | 2.20 | −1.31 −1.37 −1.13 | 0.93 | 0.38 |
| F43 | 2.22 | 0.78 2.08 −0.02 | 0.35 | 0.00 |
| F46 | 2.24 | 1.73 −0.31 1.38 | 0.77 | 0.00 |
| O28 | 2.24 | −1.22 0.35 1.85 | 0.62 | 0.34 |
| F47 | 2.35 | 0.77 0.24 −2.21 | 0.82 | 0.00 |
| F44 | 2.51 | −1.98 1.38 −0.68 | 0.27 | 0.00 |
| O26 | 2.78 | −2.25 −1.63 −0.21 | 0.74 | 0.45 |
| O36 | 2.99 | −1.23 −0.74 2.62 | 0.63 | 0.48 |
| F48 | 3.29 | 1.02 −3.11 0.28 | 0.11 | 0.00 |
| Cd56 | 3.41 | 2.49 1.74 1.54 | 0.36 | 0.01 |
| Cd57 | 3.59 | 1.88 2.14 −2.18 | 0.06 | 0.00 |
| Bi73 | 3.65 | 1.62 −2.48 −2.13 | 0.06 | 0.00 |
| Cd58 | 3.66 | −0.99 3.50 −0.45 | 0.18 | 0.00 |
| F40 | 4.59 | −3.96 −0.24 2.31 | 0.52 | 0.00 |
| O10 | 5.10 | 4.75 0.38 1.80 | 0.32 | 0.80 |
| O18 | 5.28 | 4.61 −0.63 2.49 | 0.39 | 0.82 |
| O16 | 5.40 | 3.34 1.66 3.90 | 0.35 | 0.01 |
| F39 | 6.64 | −4.94 −2.31 3.79 | 0.30 | 0.01 |

VASP's levels round the last filled one were these, in eV.

```
 spin component 1
 k-point     1 :       0.2300    0.2280   -0.1670
  band No.  band energies     occupation
    258       1.6977      1.00000
    259       1.8161      1.00000
    260       1.8478      1.00000
    261       1.9402      1.00000
    262       2.1636      1.00000
    263       2.7263      1.00000
    264       4.1031      0.00000
    265       4.2032      0.00000
    266       4.6386      0.00000
    267       4.7902      0.00000
    268       5.6905      0.00000
    269       5.8568      0.00000
 spin component 2
 k-point     1 :       0.2300    0.2280   -0.1670
  band No.  band energies     occupation
    252       1.6611      1.00000
    253       1.6965      1.00000
    254       1.8503      1.00000
    255       1.9286      1.00000
    256       2.5340      1.00000
    257       3.1511      1.00000
    258       3.3976      0.00000
    259       3.5463      0.00000
    260       3.6599      0.00000
    261       3.7422      0.00000
    262       3.7894      0.00000
    263       4.1158      0.00000
```

The mean potential at the atoms differs from the perfect cell's so that −0.206 eV is added to each, and the perfect cell's highest filled level, 1.755 eV, is taken away. The shares are from VASP's projections on the atoms.

| Spin | Band | Level (eV) | Filling | Atoms spanned | Largest shares |
|---|---|---|---|---|---|
| up | 262 | 0.20 | 1.00 | 4.4 | O26 39%, O30 26%, Bi67 4% |
| up | 263 | 0.77 | 1.00 | 3.1 | O36 47%, O28 31%, Cd59 4% |
| up | 264 | 2.14 | 0.00 | 16.6 | Bi66 16%, Bi72 7%, O16 7% |
| down | 256 | 0.57 | 1.00 | 3.5 | O26 45%, O30 29%, Cd59 5% |
| down | 257 | 1.19 | 1.00 | 3.1 | O36 48%, O28 30%, Cd59 4% |
| down | 258 | 1.44 | 0.00 | 3.1 | O12 40%, O8 39%, O10 8% |

E_defect − E_perfect = −1370.1945 − (−1349.2039) = −20.991 eV.

With the second sampling of k the same atoms gave this.

```
   1 F= -.13702024E+04 E0= -.13702024E+04  d E =-.315947E-16  mag=     6.0000
```

There the difference is −1370.2024 − (−1349.2134) = −20.989 eV. The error bar is √(0.002² + 0.009²), which is rounded to 0.01 eV.

Against the pure elements, with E_F = 0, E_f = −20.991 − (−19.718) = −1.27 ± 0.01 eV. It becomes −1.27 − (−2.63) = 1.36 eV when fixed by the rival phases.

##### Charge −1

VASP printed this energy after each step of the relaxation, in eV, and then these last iterations.

```
   1 F= -.13635898E+04 E0= -.13635887E+04  d E =-.222403E-02  mag=     5.0000
   1 F= -.13649981E+04 E0= -.13649973E+04  d E =-.136500E+04  mag=     5.0000
   2 F= -.13655413E+04 E0= -.13655399E+04  d E =-.136554E+04  mag=     5.0000
   3 F= -.13659183E+04 E0= -.13659162E+04  d E =-.136592E+04  mag=     5.0000
   4 F= -.13662193E+04 E0= -.13662192E+04  d E =-.136622E+04  mag=     5.0000
   5 F= -.13663049E+04 E0= -.13663049E+04  d E =-.136630E+04  mag=     5.0000
   6 F= -.13663874E+04 E0= -.13663874E+04  d E =-.136639E+04  mag=     5.0000
   7 F= -.13664232E+04 E0= -.13664232E+04  d E =-.136642E+04  mag=     5.0000
   8 F= -.13664461E+04 E0= -.13664461E+04  d E =-.136645E+04  mag=     5.0000
   9 F= -.13664503E+04 E0= -.13664503E+04  d E =-.136645E+04  mag=     5.0000
  10 F= -.13664714E+04 E0= -.13664714E+04  d E =-.136647E+04  mag=     5.0000
  11 F= -.13664821E+04 E0= -.13664820E+04  d E =-.136648E+04  mag=     5.0000
  12 F= -.13665006E+04 E0= -.13665006E+04  d E =-.136650E+04  mag=     5.0000
  13 F= -.13665108E+04 E0= -.13665108E+04  d E =-.136651E+04  mag=     5.0000
  14 F= -.13654365E+04 E0= -.13654358E+04  d E =-.136544E+04  mag=     5.0000
  15 F= -.13664559E+04 E0= -.13664556E+04  d E =-.136646E+04  mag=     5.0000
  16 F= -.13663895E+04 E0= -.13663891E+04  d E =-.136639E+04  mag=     5.0000
  17 F= -.13664809E+04 E0= -.13664806E+04  d E =-.136648E+04  mag=     5.0000
  18 F= -.13665351E+04 E0= -.13665348E+04  d E =-.136654E+04  mag=     5.0000
  19 F= -.13665587E+04 E0= -.13665584E+04  d E =-.136656E+04  mag=     5.0000
  20 F= -.13661972E+04 E0= -.13661965E+04  d E =-.136620E+04  mag=     5.0000
  21 F= -.13665810E+04 E0= -.13665807E+04  d E =-.136658E+04  mag=     5.0000
  22 F= -.13665172E+04 E0= -.13665168E+04  d E =-.136652E+04  mag=     5.0000
  23 F= -.13666114E+04 E0= -.13666111E+04  d E =-.136661E+04  mag=     5.0000
  24 F= -.13665602E+04 E0= -.13665601E+04  d E =-.136656E+04  mag=     5.0000
  25 F= -.13666224E+04 E0= -.13666222E+04  d E =-.136662E+04  mag=     5.0000
  26 F= -.13665940E+04 E0= -.13665940E+04  d E =-.136659E+04  mag=     5.0000
  27 F= -.13666611E+04 E0= -.13666610E+04  d E =-.136666E+04  mag=     5.0000
  28 F= -.13666749E+04 E0= -.13666749E+04  d E =-.136667E+04  mag=     5.0000
  29 F= -.13667022E+04 E0= -.13667022E+04  d E =-.136670E+04  mag=     5.0000
  30 F= -.13667335E+04 E0= -.13667335E+04  d E =-.136673E+04  mag=     5.0000
  31 F= -.13667769E+04 E0= -.13667769E+04  d E =-.136678E+04  mag=     5.0000
  32 F= -.13667953E+04 E0= -.13667953E+04  d E =-.136680E+04  mag=     5.0000
  33 F= -.13667156E+04 E0= -.13667156E+04  d E =-.136672E+04  mag=     5.0000
  34 F= -.13668119E+04 E0= -.13668119E+04  d E =-.136681E+04  mag=     5.0000
  35 F= -.13668318E+04 E0= -.13668318E+04  d E =-.136683E+04  mag=     5.0000
  36 F= -.13668428E+04 E0= -.13668428E+04  d E =-.136684E+04  mag=     5.0000
  37 F= -.13668508E+04 E0= -.13668508E+04  d E =-.136685E+04  mag=     5.0000
  38 F= -.13668597E+04 E0= -.13668597E+04  d E =-.136686E+04  mag=     5.0000
  39 F= -.13668686E+04 E0= -.13668686E+04  d E =-.136687E+04  mag=     5.0000
  40 F= -.13668724E+04 E0= -.13668724E+04  d E =-.136687E+04  mag=     5.0000
  41 F= -.13668287E+04 E0= -.13668287E+04  d E =-.136683E+04  mag=     5.0000
  42 F= -.13668764E+04 E0= -.13668764E+04  d E =-.136688E+04  mag=     5.0000
  43 F= -.13668765E+04 E0= -.13668765E+04  d E =-.136688E+04  mag=     5.0000
  44 F= -.13668812E+04 E0= -.13668812E+04  d E =-.136688E+04  mag=     5.0000
  45 F= -.13666137E+04 E0= -.13666137E+04  d E =-.136661E+04  mag=     5.0000
  46 F= -.13668791E+04 E0= -.13668791E+04  d E =-.136688E+04  mag=     5.0000
  47 F= -.13668833E+04 E0= -.13668833E+04  d E =-.136688E+04  mag=     5.0000
  48 F= -.13668857E+04 E0= -.13668857E+04  d E =-.136689E+04  mag=     5.0000
   1 F= -.13668869E+04 E0= -.13668869E+04  d E =-.430921E-13  mag=     5.0000

       N       E                     dE             d eps       ncg     rms          rms(c)
DAV:   1    -0.136688684637E+04   -0.13669E+04   -0.16067E-04   608   0.320E-02    0.140E-02
DAV:   2    -0.136688685169E+04   -0.53180E-05   -0.36130E-05   560   0.196E-02    0.151E-02
DAV:   3    -0.136688685264E+04   -0.95220E-06   -0.11899E-05   560   0.114E-02
   1 F= -.13668869E+04 E0= -.13668869E+04  d E =-.430921E-13  mag=     5.0000

  free  energy   TOTEN  =     -1366.88685264 eV
  energy  without entropy=    -1366.88685264  energy(sigma->0) =    -1366.88685264
```

It has 3 electrons more than the nominal charges would give. It started from PET-MAD's structure, with the bonds round one or two ions bent to hold the extra charge, slightly shaken. In 50 steps F fell by 3.30 eV, E0 ended at −1366.8869 eV, and the largest force ended at 0.163 eV/Å. The cell's moment is 5.00 μB, against 8.00 without the defect. The relaxation and the second sampling of k took 64 min of wall time on 16 CPU cores.

Its atoms are O 1 to 36, F 37 to 48, Cd 49 to 59, Pb 60 to 61 and Bi 62 to 73. These are the relaxed atoms nearest to the defect, and any others that moved far, with the moments that VASP found in their spheres.

| Atom | From the defect (Å) | Offset x, y, z (Å) | Moved (Å) | Moment (μB) |
|---|---|---|---|---|
| Cd59 (the defect's) | 0.00 | 0.00 0.00 0.00 |  | 0.00 |
| O30 | 2.14 | −0.96 −1.51 −1.17 | 1.04 | 0.01 |
| O28 | 2.24 | −1.01 0.46 1.94 | 0.61 | 0.34 |
| F43 | 2.25 | 0.89 2.07 0.00 | 0.23 | 0.00 |
| F46 | 2.30 | 1.85 −0.25 1.35 | 0.89 | 0.00 |
| F44 | 2.44 | −1.84 1.48 −0.62 | 0.21 | 0.00 |
| F47 | 2.48 | 0.99 0.30 −2.25 | 0.73 | 0.00 |
| O26 | 2.65 | −2.00 −1.73 −0.08 | 0.80 | 0.01 |
| O36 | 3.00 | −1.09 −0.62 2.72 | 0.68 | 0.47 |
| F48 | 3.41 | 1.30 −3.13 0.38 | 0.07 | 0.00 |
| Cd56 | 3.52 | 2.60 1.79 1.55 | 0.25 | 0.01 |
| Bi73 | 3.59 | 1.76 −2.35 −2.06 | 0.08 | 0.00 |
| Cd57 | 3.69 | 2.01 2.22 −2.15 | 0.06 | 0.00 |
| Cd58 | 3.71 | −0.80 3.60 −0.39 | 0.18 | 0.00 |
| F40 | 4.44 | −3.76 −0.11 2.36 | 0.53 | 0.01 |
| Bi67 | 4.52 | −3.44 −2.30 −1.82 | 0.42 | 0.00 |
| O10 | 5.26 | 4.92 0.46 1.82 | 0.37 | 0.81 |
| O18 | 5.45 | 4.80 −0.54 2.52 | 0.42 | 0.81 |
| O16 | 5.57 | 3.53 1.73 3.95 | 0.36 | 0.01 |
| F39 | 6.44 | −4.69 −2.14 3.86 | 0.35 | 0.01 |

VASP's levels round the last filled one were these, in eV.

```
 spin component 1
 k-point     1 :       0.2300    0.2280   -0.1670
  band No.  band energies     occupation
    258       1.7920      1.00000
    259       1.9056      1.00000
    260       1.9508      1.00000
    261       2.4253      1.00000
    262       2.6757      1.00000
    263       2.7787      1.00000
    264       4.0977      0.00000
    265       4.2010      0.00000
    266       4.5889      0.00000
    267       4.7259      0.00000
    268       5.7353      0.00000
    269       5.9057      0.00000
 spin component 2
 k-point     1 :       0.2300    0.2280   -0.1670
  band No.  band energies     occupation
    253       1.7128      1.00000
    254       1.9081      1.00000
    255       1.9543      1.00000
    256       2.4464      1.00000
    257       2.7962      1.00000
    258       3.0750      1.00000
    259       3.3210      0.00000
    260       3.4614      0.00000
    261       3.5603      0.00000
    262       3.6090      0.00000
    263       4.0419      0.00000
    264       4.1238      0.00000
```

The mean potential at the atoms differs from the perfect cell's so that −0.240 eV is added to each, and the perfect cell's highest filled level, 1.755 eV, is taken away. The shares are from VASP's projections on the atoms.

| Spin | Band | Level (eV) | Filling | Atoms spanned | Largest shares |
|---|---|---|---|---|---|
| up | 261 | 0.43 | 1.00 | 4.7 | O26 38%, O30 24%, Bi67 6% |
| up | 262 | 0.68 | 1.00 | 3.5 | O36 43%, O28 31%, O30 4% |
| up | 263 | 0.78 | 1.00 | 2.8 | O26 44%, O30 40% |
| up | 264 | 2.10 | 0.00 | 14.9 | Bi66 17%, O22 8%, O16 8% |
| down | 256 | 0.45 | 1.00 | 4.2 | O26 40%, O30 26%, Bi67 6% |
| down | 257 | 0.80 | 1.00 | 2.8 | O26 45%, O30 40% |
| down | 258 | 1.08 | 1.00 | 3 | O36 48%, O28 33%, Cd59 4% |
| down | 259 | 1.33 | 0.00 | 3.5 | O12 37%, O8 36%, O10 11% |
| down | 260 | 1.47 | 0.00 | 4.8 | O18 26%, O10 23%, O8 21% |

VASP's potentials at the atoms were these, in eV.

```
       1 -75.5760       2 -75.1352       3 -75.5228       4 -75.4825       5 -75.1337
       6 -75.6978       7 -75.5322       8 -79.6877       9 -75.7925      10 -79.6226
      11 -75.1288      12 -79.6728      13 -75.3494      14 -75.5950      15 -75.0403
      16 -75.2457      17 -75.1837      18 -79.6055      19 -75.5939      20 -75.3662
      21 -75.5512      22 -75.4469      23 -75.1670      24 -75.5359      25 -75.0243
      26 -75.4660      27 -75.6310      28 -77.0995      29 -75.2648      30 -75.7128
      31 -75.4772      32 -75.2403      33 -75.1270      34 -75.1746      35 -75.4622
      36 -76.7154      37 -79.9687      38 -79.7271      39 -79.4517      40 -79.7323
      41 -80.0362      42 -80.5697      43 -80.5535      44 -80.3158      45 -79.8295
      46 -80.0175      47 -80.5209      48 -80.4643      49 -42.6838      50 -42.6739
      51 -42.5949      52 -42.4492      53 -42.3830      54 -42.4122      55 -42.7436
      56 -42.7892      57 -42.5285      58 -42.4528      59 -42.7088      60 -99.6108
      61 -99.7833      62 -68.6833      63 -68.6216      64 -68.7071      65 -68.7880
      66 -68.8611      67 -68.5406      68 -68.6106      69 -68.6936      70 -68.5106
      71 -68.7793      72 -68.8274      73 -68.6787
```

The point-charge model gives +0.123 eV for the images. Beyond 4.77 Å the 43 far atoms' potentials differ from the model's by −0.138 V, with a scatter of 0.129 V. So E_corr = 0.123 − (−1)(−0.138) = −0.014 eV.

E_defect − E_perfect = −1366.8869 − (−1349.2039) = −17.683 eV.

With the second sampling of k the same atoms gave this.

```
   1 F= -.13668948E+04 E0= -.13668948E+04  d E =-.360766E-17  mag=     5.0000
```

There the difference is −1366.8948 − (−1349.2134) = −17.681 eV. The error bar is √(0.002² + 0.129² + 0.006²), which is rounded to 0.13 eV.

Against the pure elements, with E_F = 0, E_f = −17.683 + (−0.014) − (−19.718) + (−1)(1.828) = 0.19 ± 0.13 eV. It becomes 0.19 − (−2.63) = 2.82 eV when fixed by the rival phases.

##### Its transition levels

Its lowest states cross where E_F = (−2.33 − (−2.61))/1 = 0.28 eV, from +2 to +1, E_F = (−1.27 − (−2.33))/1 = 1.06 eV, from +1 to 0 and E_F = (0.19 − (−1.27))/1 = 1.47 eV, from 0 to −1.

#### The Cd-on-Bi antisite, on site Bi4

##### Charge +1

VASP printed this energy after each step of the relaxation, in eV, and then these last iterations.

```
   1 F= -.13077662E+04 E0= -.13077662E+04  d E =-.707522E-39  mag=     9.9998
   1 F= -.13089612E+04 E0= -.13089612E+04  d E =-.130896E+04  mag=     4.0331
   2 F= -.13094039E+04 E0= -.13094039E+04  d E =-.130940E+04  mag=     3.9847
   3 F= -.13096183E+04 E0= -.13096183E+04  d E =-.130962E+04  mag=     4.0184
   4 F= -.13096954E+04 E0= -.13096954E+04  d E =-.130970E+04  mag=     3.9935
   5 F= -.13097263E+04 E0= -.13097263E+04  d E =-.130973E+04  mag=     3.9933
   6 F= -.13097511E+04 E0= -.13097511E+04  d E =-.130975E+04  mag=     4.0146
   7 F= -.13097710E+04 E0= -.13097710E+04  d E =-.130977E+04  mag=     4.0035
   8 F= -.13097864E+04 E0= -.13097861E+04  d E =-.130979E+04  mag=     4.0164
   9 F= -.13097992E+04 E0= -.13097988E+04  d E =-.130980E+04  mag=     4.0182
  10 F= -.13098079E+04 E0= -.13098078E+04  d E =-.130981E+04  mag=     4.0027
  11 F= -.13098149E+04 E0= -.13098149E+04  d E =-.130981E+04  mag=     3.9992
  12 F= -.13098184E+04 E0= -.13098184E+04  d E =-.130982E+04  mag=     3.9998
  13 F= -.13098209E+04 E0= -.13098209E+04  d E =-.130982E+04  mag=     4.0016
  14 F= -.13098230E+04 E0= -.13098230E+04  d E =-.130982E+04  mag=     3.9992
  15 F= -.13098244E+04 E0= -.13098244E+04  d E =-.130982E+04  mag=     3.9996
  16 F= -.13098262E+04 E0= -.13098262E+04  d E =-.130983E+04  mag=     4.0001
  17 F= -.13098274E+04 E0= -.13098274E+04  d E =-.130983E+04  mag=     3.9996
  18 F= -.13098279E+04 E0= -.13098279E+04  d E =-.130983E+04  mag=     3.9997
   1 F= -.13098284E+04 E0= -.13098284E+04  d E =-.588495E-11  mag=     4.0000
   1 F= -.13096776E+04 E0= -.13096776E+04  d E =-.956913E-21  mag=     4.0002
   1 F= -.13098287E+04 E0= -.13098287E+04  d E =-.249556E-12  mag=     4.0000

       N       E                     dE             d eps       ncg     rms          rms(c)
...
DAV:  10    -0.130983007728E+04    0.31956E-02   -0.36566E-02  1444   0.697E-01    0.403E-01
DAV:  11    -0.130982944957E+04    0.62771E-03   -0.91304E-03  1448   0.357E-01    0.214E-01
DAV:  12    -0.130982919262E+04    0.25695E-03   -0.30964E-03  1228   0.149E-01    0.199E-01
DAV:  13    -0.130982890984E+04    0.28278E-03   -0.16818E-03  1176   0.156E-01    0.873E-02
DAV:  14    -0.130982871276E+04    0.19707E-03   -0.70589E-04   940   0.131E-01    0.599E-02
DAV:  15    -0.130982870542E+04    0.73443E-05   -0.11003E-03  1056   0.105E-01
   1 F= -.13098287E+04 E0= -.13098287E+04  d E =-.249556E-12  mag=     4.0000

  free  energy   TOTEN  =     -1309.82870542 eV
  energy  without entropy=    -1309.82870542  energy(sigma->0) =    -1309.82870542
```

It started from the perfect crystal's positions, with the bonds round one or two ions bent to hold the extra charge, slightly shaken. In 22 steps F fell by 2.06 eV, E0 ended at −1309.8287 eV, and the largest force ended at 0.033 eV/Å. The cell's moment is 4.00 μB, against 8.00 without the defect. The relaxation and the second sampling of k took 20 min of wall time on 16 CPU cores.

Its atoms are O 1 to 36, F 37 to 48, Cd 49 to 59, Pb 60 to 61 and Bi 62 to 72. These are the relaxed atoms nearest to the defect, and any others that moved far, with the moments that VASP found in their spheres.

| Atom | From the defect (Å) | Offset x, y, z (Å) | Moved (Å) | Moment (μB) |
|---|---|---|---|---|
| Cd59 (the defect's) | 0.00 | 0.00 0.00 0.00 | 0.24 | 0.00 |
| O5 | 2.21 | 1.66 −1.37 −0.50 | 0.29 | −0.02 |
| F42 | 2.23 | −1.27 −0.17 −1.82 | 0.23 | 0.00 |
| F40 | 2.29 | −0.07 2.29 −0.09 | 0.30 | 0.00 |
| O27 | 2.30 | −0.67 −1.99 0.95 | 0.18 | −0.02 |
| F39 | 2.31 | −1.57 0.57 1.60 | 0.20 | 0.01 |
| O22 | 2.85 | 1.16 −0.33 2.58 | 0.44 | −0.24 |
| O26 | 3.18 | 1.81 1.48 −2.15 | 0.08 | 0.00 |
| Cd56 | 3.36 | 0.46 −3.29 −0.54 | 0.26 | 0.00 |
| Bi70 | 3.39 | −0.15 2.20 2.58 | 0.21 | 0.00 |
| Cd50 | 3.48 | 2.80 −1.58 1.34 | 0.25 | 0.00 |
| Cd55 | 3.61 | −2.75 −1.88 1.39 | 0.10 | 0.00 |
| Bi66 | 3.64 | 0.05 −2.18 2.92 | 0.09 | 0.00 |
| O36 | 3.67 | 2.64 2.47 0.60 | 0.03 | 0.85 |

VASP's levels round the last filled one were these, in eV.

```
 spin component 1
 k-point     1 :       0.2300    0.2280   -0.1670
  band No.  band energies     occupation
    254       1.2505      1.00000
    255       1.2659      1.00000
    256       1.3566      1.00000
    257       1.3969      1.00000
    258       1.4548      1.00000
    259       1.4741      1.00000
    260       1.8356      0.00000
    261       2.1906      0.00000
    262       2.8991      0.00000
    263       3.8017      0.00000
    264       3.9246      0.00000
    265       4.2486      0.00000
 spin component 2
 k-point     1 :       0.2300    0.2280   -0.1670
  band No.  band energies     occupation
    250       1.2700      1.00000
    251       1.3221      1.00000
    252       1.3646      1.00000
    253       1.3988      1.00000
    254       1.4962      1.00000
    255       1.6374      1.00000
    256       2.8212      0.00000
    257       3.2109      0.00000
    258       3.3467      0.00000
    259       3.5708      0.00000
    260       3.6405      0.00000
    261       3.6901      0.00000
```

The mean potential at the atoms differs from the perfect cell's so that +0.241 eV is added to each, and the perfect cell's highest filled level, 1.755 eV, is taken away. The shares are from VASP's projections on the atoms.

| Spin | Band | Level (eV) | Filling | Atoms spanned | Largest shares |
|---|---|---|---|---|---|
| up | 259 | −0.04 | 1.00 | 17.8 | O5 18%, O29 7%, O27 6% |
| up | 260 | 0.32 | 0.00 | 13.9 | Bi63 15%, O4 11%, O17 11% |
| up | 261 | 0.68 | 0.00 | 9.3 | O22 20%, Bi69 19%, O20 11% |
| up | 262 | 1.39 | 0.00 | 2.3 | O26 48%, O30 46% |
| down | 255 | 0.12 | 1.00 | 12.5 | Bi69 18%, O22 12%, O20 10% |
| down | 256 | 1.31 | 0.00 | 2.3 | O26 48%, O30 46% |

The orbital that holds the hole, or part of it, spans 13.9 atoms and lies near the valence band's edge, so the hole has gone to the band. From this start the defect doesn't localise that carrier, so this isn't counted as a charge state of its own. The carrier is taken as free, which leaves out any weaker binding.

##### Charge 0

VASP printed this energy after each step of the relaxation, in eV, and then these last iterations.

```
   1 F= -.13067794E+04 E0= -.13067794E+04  d E =-.615883E-05  mag=     9.0001
   1 F= -.13080289E+04 E0= -.13080280E+04  d E =-.130803E+04  mag=     6.9996
   2 F= -.13083035E+04 E0= -.13083033E+04  d E =-.130830E+04  mag=     7.0032
   3 F= -.13084375E+04 E0= -.13084375E+04  d E =-.130844E+04  mag=     6.9986
   4 F= -.13084971E+04 E0= -.13084971E+04  d E =-.130850E+04  mag=     7.0002
   5 F= -.13085388E+04 E0= -.13085388E+04  d E =-.130854E+04  mag=     7.0019
   6 F= -.13085686E+04 E0= -.13085686E+04  d E =-.130857E+04  mag=     7.0005
   7 F= -.13085972E+04 E0= -.13085972E+04  d E =-.130860E+04  mag=     6.9990
   8 F= -.13086169E+04 E0= -.13086169E+04  d E =-.130862E+04  mag=     6.9995
   9 F= -.13086264E+04 E0= -.13086264E+04  d E =-.130863E+04  mag=     6.9999
  10 F= -.13086323E+04 E0= -.13086323E+04  d E =-.130863E+04  mag=     7.0014
  11 F= -.13086353E+04 E0= -.13086353E+04  d E =-.130864E+04  mag=     6.9999
  12 F= -.13086372E+04 E0= -.13086372E+04  d E =-.130864E+04  mag=     7.0003
  13 F= -.13086379E+04 E0= -.13086379E+04  d E =-.130864E+04  mag=     6.9996
  14 F= -.13086396E+04 E0= -.13086396E+04  d E =-.130864E+04  mag=     6.9994
  15 F= -.13086402E+04 E0= -.13086402E+04  d E =-.130864E+04  mag=     7.0002
  16 F= -.13086405E+04 E0= -.13086405E+04  d E =-.130864E+04  mag=     7.0003
   1 F= -.13086411E+04 E0= -.13086411E+04  d E =-.112660E-16  mag=     7.0000
   1 F= -.13084577E+04 E0= -.13084577E+04  d E =-.132577E-18  mag=     6.9998
   1 F= -.13086410E+04 E0= -.13086410E+04  d E =-.152956E-17  mag=     7.0001

       N       E                     dE             d eps       ncg     rms          rms(c)
...
DAV:  11    -0.130864064055E+04   -0.22937E-02   -0.27710E-02  1288   0.466E-01    0.401E-01
DAV:  12    -0.130864052141E+04    0.11914E-03   -0.48883E-03  1464   0.220E-01    0.288E-01
DAV:  13    -0.130864103963E+04   -0.51822E-03   -0.71902E-03  1320   0.333E-01    0.164E-01
DAV:  14    -0.130864072338E+04    0.31625E-03   -0.28459E-03  1392   0.241E-01    0.137E-01
DAV:  15    -0.130864089560E+04   -0.17222E-03   -0.39358E-03  1184   0.180E-01    0.106E-01
DAV:  16    -0.130864100524E+04   -0.10965E-03   -0.42444E-04   832   0.870E-02
   1 F= -.13086410E+04 E0= -.13086410E+04  d E =-.152956E-17  mag=     7.0001

  free  energy   TOTEN  =     -1308.64100524 eV
  energy  without entropy=    -1308.64100524  energy(sigma->0) =    -1308.64100524
```

It has 3 holes more than the nominal charges would give. It started from PET-MAD's structure, with the bonds round one or two ions bent to hold the extra charge, slightly shaken. In 20 steps F fell by 1.86 eV, E0 ended at −1308.6410 eV, and the largest force ended at 0.044 eV/Å. The cell's moment is 7.00 μB, against 8.00 without the defect. The relaxation and the second sampling of k took 35 min of wall time on 16 CPU cores.

Its atoms are O 1 to 36, F 37 to 48, Cd 49 to 59, Pb 60 to 61 and Bi 62 to 72. These are the relaxed atoms nearest to the defect, and any others that moved far, with the moments that VASP found in their spheres.

| Atom | From the defect (Å) | Offset x, y, z (Å) | Moved (Å) | Moment (μB) |
|---|---|---|---|---|
| Cd59 (the defect's) | 0.00 | 0.00 0.00 0.00 | 0.24 | 0.00 |
| O5 | 2.21 | 1.65 −1.37 −0.53 | 0.28 | 0.00 |
| F42 | 2.22 | −1.30 −0.17 −1.80 | 0.22 | 0.00 |
| F40 | 2.29 | −0.05 2.28 −0.12 | 0.31 | 0.01 |
| O27 | 2.29 | −0.66 −1.99 0.93 | 0.18 | −0.01 |
| F39 | 2.32 | −1.53 0.60 1.63 | 0.25 | 0.01 |
| O22 | 2.81 | 1.18 −0.33 2.53 | 0.41 | −0.24 |
| O26 | 3.20 | 1.79 1.50 −2.18 | 0.06 | 0.83 |
| Cd56 | 3.37 | 0.47 −3.29 −0.55 | 0.25 | 0.00 |
| Bi70 | 3.42 | −0.06 2.23 2.59 | 0.15 | 0.00 |
| Cd50 | 3.46 | 2.80 −1.57 1.30 | 0.25 | 0.00 |
| Cd55 | 3.60 | −2.74 −1.90 1.36 | 0.10 | 0.00 |
| Bi66 | 3.63 | 0.07 −2.18 2.90 | 0.08 | 0.01 |
| O36 | 3.66 | 2.67 2.45 0.55 | 0.06 | 0.85 |

VASP's levels round the last filled one were these, in eV.

```
 spin component 1
 k-point     1 :       0.2300    0.2280   -0.1670
  band No.  band energies     occupation
    256       1.2782      1.00000
    257       1.3364      1.00000
    258       1.3967      1.00000
    259       1.4579      1.00000
    260       1.4745      1.00000
    261       1.5894      1.00000
    262       2.1922      0.00000
    263       3.8277      0.00000
    264       3.9647      0.00000
    265       4.3306      0.00000
    266       4.4767      0.00000
    267       5.4636      0.00000
 spin component 2
 k-point     1 :       0.2300    0.2280   -0.1670
  band No.  band energies     occupation
    249       1.3203      1.00000
    250       1.3693      1.00000
    251       1.4142      1.00000
    252       1.4552      1.00000
    253       1.5695      1.00000
    254       1.6611      1.00000
    255       3.1521      0.00000
    256       3.1981      0.00000
    257       3.3244      0.00000
    258       3.3330      0.00000
    259       3.5114      0.00000
    260       3.5615      0.00000
```

The mean potential at the atoms differs from the perfect cell's so that +0.200 eV is added to each, and the perfect cell's highest filled level, 1.755 eV, is taken away. The shares are from VASP's projections on the atoms.

| Spin | Band | Level (eV) | Filling | Atoms spanned | Largest shares |
|---|---|---|---|---|---|
| up | 261 | 0.03 | 1.00 | 25.1 | O5 9%, O7 7%, O4 7% |
| up | 262 | 0.64 | 0.00 | 9.1 | O22 20%, Bi69 19%, O20 11% |
| down | 254 | 0.11 | 1.00 | 13.7 | Bi69 17%, O22 12%, O20 9% |
| down | 255 | 1.60 | 0.00 | 3.2 | O12 40%, O8 38%, O10 5% |

E_defect − E_perfect = −1308.6410 − (−1349.2039) = 40.563 eV.

With the second sampling of k the same atoms gave this.

```
   1 F= -.13086505E+04 E0= -.13086505E+04  d E =-.188620E-17  mag=     7.0000
```

There the difference is −1308.6505 − (−1349.2134) = 40.563 eV. The error bar is √(0.000² + 0.001²), which is rounded to 0.01 eV.

Against the pure elements, with E_F = 0, E_f = 40.563 − (−19.718) + (−58.217) = 2.06 ± 0.01 eV. It becomes 2.06 − (−2.63) + (−3.70) = 1.00 eV when fixed by the rival phases.

##### Charge −1

VASP printed this energy after each step of the relaxation, in eV, and then these last iterations.

```
   1 F= -.13044053E+04 E0= -.13044053E+04  d E =-.257022E-15  mag=     7.9995
   1 F= -.13064718E+04 E0= -.13064718E+04  d E =-.130647E+04  mag=     7.9999
   2 F= -.13066447E+04 E0= -.13066447E+04  d E =-.130664E+04  mag=     8.0001
   3 F= -.13067389E+04 E0= -.13067389E+04  d E =-.130674E+04  mag=     8.0000
   4 F= -.13067665E+04 E0= -.13067665E+04  d E =-.130677E+04  mag=     7.9999
   5 F= -.13067845E+04 E0= -.13067845E+04  d E =-.130678E+04  mag=     8.0000
   6 F= -.13067938E+04 E0= -.13067938E+04  d E =-.130679E+04  mag=     8.0000
   7 F= -.13067984E+04 E0= -.13067984E+04  d E =-.130680E+04  mag=     8.0000
   8 F= -.13068013E+04 E0= -.13068013E+04  d E =-.130680E+04  mag=     8.0000
   9 F= -.13068027E+04 E0= -.13068027E+04  d E =-.130680E+04  mag=     8.0000
  10 F= -.13068027E+04 E0= -.13068027E+04  d E =-.130680E+04  mag=     8.0000
  11 F= -.13068040E+04 E0= -.13068040E+04  d E =-.130680E+04  mag=     8.0000
   1 F= -.13068050E+04 E0= -.13068050E+04  d E =-.227488E-12  mag=     8.0000
   1 F= -.13065261E+04 E0= -.13065261E+04  d E =-.856212E-18  mag=     8.0008
   1 F= -.13068035E+04 E0= -.13068035E+04  d E =-.204846E-14  mag=     7.9999

       N       E                     dE             d eps       ncg     rms          rms(c)
...
DAV:  11    -0.130680465920E+04    0.10393E-02   -0.23916E-02  1544   0.546E-01    0.266E-01
DAV:  12    -0.130680470176E+04   -0.42560E-04   -0.42469E-03  1200   0.180E-01    0.225E-01
DAV:  13    -0.130680387203E+04    0.82973E-03   -0.32601E-03  1144   0.236E-01    0.958E-02
DAV:  14    -0.130680354138E+04    0.33064E-03   -0.13319E-03  1232   0.186E-01    0.905E-02
DAV:  15    -0.130680348620E+04    0.55186E-04   -0.18142E-03  1240   0.142E-01    0.767E-02
DAV:  16    -0.130680347165E+04    0.14547E-04   -0.20630E-04   648   0.795E-02
   1 F= -.13068035E+04 E0= -.13068035E+04  d E =-.204846E-14  mag=     7.9999

  free  energy   TOTEN  =     -1306.80347165 eV
  energy  without entropy=    -1306.80347165  energy(sigma->0) =    -1306.80347165
```

It has 2 holes more than the nominal charges would give. It started from the perfect crystal's positions, with the bonds round one or two ions bent to hold the extra charge, slightly shaken. In 15 steps F fell by 2.40 eV, E0 ended at −1306.8035 eV, and the largest force ended at 0.130 eV/Å. The cell's moment is 8.00 μB, against 8.00 without the defect. The relaxation and the second sampling of k took 28 min of wall time on 16 CPU cores.

Its atoms are O 1 to 36, F 37 to 48, Cd 49 to 59, Pb 60 to 61 and Bi 62 to 72. These are the relaxed atoms nearest to the defect, and any others that moved far, with the moments that VASP found in their spheres.

| Atom | From the defect (Å) | Offset x, y, z (Å) | Moved (Å) | Moment (μB) |
|---|---|---|---|---|
| Cd59 (the defect's) | 0.00 | 0.00 0.00 0.00 | 0.18 | 0.00 |
| O5 | 2.24 | 1.62 −1.40 −0.66 | 0.19 | 0.01 |
| F42 | 2.25 | −1.28 −0.14 −1.85 | 0.18 | 0.00 |
| O27 | 2.31 | −0.75 −2.05 0.78 | 0.11 | 0.01 |
| F40 | 2.33 | −0.07 2.32 −0.19 | 0.33 | 0.01 |
| F39 | 2.38 | −1.64 0.65 1.60 | 0.23 | 0.01 |
| O22 | 2.46 | 1.04 −0.31 2.20 | 0.16 | 0.00 |
| O26 | 3.23 | 1.78 1.53 −2.22 | 0.05 | 0.82 |
| Cd56 | 3.37 | 0.44 −3.27 −0.69 | 0.17 | 0.00 |
| Cd50 | 3.38 | 2.76 −1.54 1.19 | 0.23 | 0.00 |
| Bi70 | 3.41 | −0.06 2.26 2.56 | 0.17 | 0.00 |
| Bi66 | 3.46 | 0.04 −2.09 2.75 | 0.08 | 0.00 |
| Cd55 | 3.55 | −2.79 −1.79 1.25 | 0.04 | 0.00 |
| O36 | 3.71 | 2.67 2.53 0.50 | 0.04 | 0.85 |

VASP's levels round the last filled one were these, in eV.

```
 spin component 1
 k-point     1 :       0.2300    0.2280   -0.1670
  band No.  band energies     occupation
    257       1.3561      1.00000
    258       1.4387      1.00000
    259       1.4772      1.00000
    260       1.4974      1.00000
    261       1.5921      1.00000
    262       1.6676      1.00000
    263       3.8414      0.00000
    264       4.0070      0.00000
    265       4.4022      0.00000
    266       4.5721      0.00000
    267       5.4945      0.00000
    268       5.5521      0.00000
 spin component 2
 k-point     1 :       0.2300    0.2280   -0.1670
  band No.  band energies     occupation
    249       1.3576      1.00000
    250       1.4384      1.00000
    251       1.4825      1.00000
    252       1.5012      1.00000
    253       1.5955      1.00000
    254       1.6745      1.00000
    255       3.0858      0.00000
    256       3.1755      0.00000
    257       3.2518      0.00000
    258       3.3243      0.00000
    259       3.4310      0.00000
    260       3.5151      0.00000
```

The mean potential at the atoms differs from the perfect cell's so that +0.165 eV is added to each, and the perfect cell's highest filled level, 1.755 eV, is taken away. The shares are from VASP's projections on the atoms.

| Spin | Band | Level (eV) | Filling | Atoms spanned | Largest shares |
|---|---|---|---|---|---|
| up | 262 | 0.08 | 1.00 | 16.7 | O5 15%, O22 14%, O29 6% |
| up | 263 | 2.25 | 0.00 | 10.9 | Bi71 22%, O34 10%, O4 9% |
| down | 254 | 0.08 | 1.00 | 16.4 | O5 15%, O22 13%, O29 6% |
| down | 255 | 1.50 | 0.00 | 2.9 | O12 42%, O8 41%, O10 6% |

VASP's potentials at the atoms were these, in eV.

```
       1 -75.8944       2 -75.5983       3 -75.8957       4 -75.7953       5 -74.8015
       6 -75.8625       7 -75.6645       8 -79.9912       9 -76.0673      10 -79.7053
      11 -75.3674      12 -79.9868      13 -75.6931      14 -75.8555      15 -75.4116
      16 -75.3391      17 -75.6757      18 -79.7116      19 -75.9769      20 -75.4473
      21 -75.9721      22 -75.4454      23 -75.3460      24 -75.9219      25 -75.6975
      26 -79.8925      27 -75.5009      28 -79.6299      29 -75.3720      30 -79.8795
      31 -75.6412      32 -75.8799      33 -75.3733      34 -75.4319      35 -75.6870
      36 -79.6248      37 -80.2014      38 -80.0970      39 -79.8431      40 -80.3106
      41 -80.2912      42 -80.3464      43 -80.2084      44 -80.1482      45 -80.0927
      46 -79.8343      47 -80.3837      48 -80.6844      49 -42.7480      50 -42.7724
      51 -43.1729      52 -42.6454      53 -42.5416      54 -42.8625      55 -42.8442
      56 -42.6669      57 -42.6275      58 -42.6561      59 -42.8709      60 -99.9892
      61 -99.9463      62 -68.9865      63 -68.9981      64 -68.8458      65 -69.0518
      66 -68.9428      67 -68.9656      68 -69.0390      69 -69.0237      70 -68.8826
      71 -69.1534      72 -68.9928
```

The point-charge model gives +0.123 eV for the images. Beyond 4.77 Å the 42 far atoms' potentials differ from the model's by +0.154 V, with a scatter of 0.055 V. So E_corr = 0.123 − (−1)(0.154) = +0.277 eV.

E_defect − E_perfect = −1306.8035 − (−1349.2039) = 42.400 eV.

With the second sampling of k the same atoms gave this.

```
   1 F= -.13068102E+04 E0= -.13068102E+04  d E =-.326208E-20  mag=     8.0003
```

There the difference is −1306.8102 − (−1349.2134) = 42.403 eV. The error bar is √(0.003² + 0.055² + 0.004²), which is rounded to 0.06 eV.

Against the pure elements, with E_F = 0, E_f = 42.400 + (0.277) − (−19.718) + (−58.217) + (−1)(1.828) = 2.35 ± 0.06 eV. It becomes 2.35 − (−2.63) + (−3.70) = 1.29 eV when fixed by the rival phases.

##### Charge −2

VASP printed this energy after each step of the relaxation, in eV, and then these last iterations.

```
   1 F= -.13017173E+04 E0= -.13017124E+04  d E =-.976341E-02  mag=     7.0000
   1 F= -.13031395E+04 E0= -.13031342E+04  d E =-.130314E+04  mag=     7.0000
   2 F= -.13033006E+04 E0= -.13032956E+04  d E =-.130330E+04  mag=     7.0000
   3 F= -.13032199E+04 E0= -.13032150E+04  d E =-.130322E+04  mag=     7.0000
   4 F= -.13034292E+04 E0= -.13034243E+04  d E =-.130343E+04  mag=     7.0000
   5 F= -.13034411E+04 E0= -.13034363E+04  d E =-.130344E+04  mag=     7.0000
   6 F= -.13034750E+04 E0= -.13034706E+04  d E =-.130348E+04  mag=     7.0000
   7 F= -.13035065E+04 E0= -.13035026E+04  d E =-.130351E+04  mag=     7.0000
   8 F= -.13035333E+04 E0= -.13035296E+04  d E =-.130353E+04  mag=     7.0000
   9 F= -.13035555E+04 E0= -.13035532E+04  d E =-.130356E+04  mag=     7.0000
  10 F= -.13035646E+04 E0= -.13035623E+04  d E =-.130356E+04  mag=     7.0000
  11 F= -.13035588E+04 E0= -.13035567E+04  d E =-.130356E+04  mag=     7.0000
  12 F= -.13035218E+04 E0= -.13035205E+04  d E =-.130352E+04  mag=     7.0000
  13 F= -.13035670E+04 E0= -.13035656E+04  d E =-.130357E+04  mag=     7.0000
  14 F= -.13035781E+04 E0= -.13035772E+04  d E =-.130358E+04  mag=     7.0000
  15 F= -.13035822E+04 E0= -.13035813E+04  d E =-.130358E+04  mag=     7.0000
  16 F= -.13032619E+04 E0= -.13032614E+04  d E =-.130326E+04  mag=     7.0000
  17 F= -.13035640E+04 E0= -.13035635E+04  d E =-.130356E+04  mag=     7.0000
  18 F= -.13033484E+04 E0= -.13033480E+04  d E =-.130335E+04  mag=     7.0000
  19 F= -.13035512E+04 E0= -.13035508E+04  d E =-.130355E+04  mag=     7.0000
  20 F= -.13035694E+04 E0= -.13035691E+04  d E =-.130357E+04  mag=     7.0000
  21 F= -.13032292E+04 E0= -.13032292E+04  d E =-.130323E+04  mag=     7.0000
   1 F= -.13035781E+04 E0= -.13035781E+04  d E =-.412457E-04  mag=     7.0000

       N       E                     dE             d eps       ncg     rms          rms(c)
DAV:   1    -0.130357440435E+04   -0.13036E+04   -0.33047E-02   760   0.130E-01    0.158E+00
DAV:   2    -0.130357870886E+04   -0.43045E-02   -0.16074E-02   672   0.136E-01    0.243E+00
DAV:   3    -0.130357808204E+04    0.62682E-03   -0.19048E-03   680   0.104E-01
   1 F= -.13035781E+04 E0= -.13035781E+04  d E =-.412457E-04  mag=     7.0000

  free  energy   TOTEN  =     -1303.57808204 eV
  energy  without entropy=    -1303.57804080  energy(sigma->0) =    -1303.57806142
```

It started from the perfect crystal's positions, with the bonds round one or two ions bent to hold the extra charge, slightly shaken. In 23 steps F fell by 1.86 eV, E0 ended at −1303.5781 eV, and the largest force ended at 0.236 eV/Å. The cell's moment is 7.00 μB, against 8.00 without the defect. The relaxation and the second sampling of k took 117 min of wall time on 16 CPU cores.

Its atoms are O 1 to 36, F 37 to 48, Cd 49 to 59, Pb 60 to 61 and Bi 62 to 72. These are the relaxed atoms nearest to the defect, and any others that moved far, with the moments that VASP found in their spheres.

| Atom | From the defect (Å) | Offset x, y, z (Å) | Moved (Å) | Moment (μB) |
|---|---|---|---|---|
| Cd59 (the defect's) | 0.00 | 0.00 0.00 0.00 | 0.14 | 0.00 |
| O5 | 2.24 | 1.58 −1.44 −0.64 | 0.16 | 0.01 |
| F42 | 2.25 | −1.28 −0.20 −1.85 | 0.13 | 0.00 |
| O27 | 2.33 | −0.78 −2.06 0.78 | 0.10 | 0.01 |
| F40 | 2.36 | −0.15 2.35 −0.13 | 0.25 | 0.01 |
| F39 | 2.37 | −1.65 0.61 1.59 | 0.21 | 0.01 |
| O22 | 2.46 | 1.02 −0.33 2.21 | 0.17 | 0.00 |
| O26 | 3.24 | 1.66 1.46 −2.37 | 0.19 | 0.77 |
| Cd50 | 3.37 | 2.72 −1.57 1.20 | 0.21 | 0.00 |
| Bi70 | 3.41 | −0.11 2.26 2.55 | 0.16 | 0.00 |
| Cd56 | 3.42 | 0.37 −3.32 −0.72 | 0.14 | 0.00 |
| Bi66 | 3.46 | −0.01 −2.11 2.74 | 0.09 | 0.00 |
| Cd55 | 3.58 | −2.83 −1.79 1.25 | 0.03 | 0.00 |
| O36 | 3.58 | 2.54 2.50 0.35 | 0.17 | 0.84 |

VASP's levels round the last filled one were these, in eV.

```
 spin component 1
 k-point     1 :       0.2300    0.2280   -0.1670
  band No.  band energies     occupation
    257       1.4083      1.00000
    258       1.4254      1.00000
    259       1.5217      1.00000
    260       1.5537      1.00000
    261       1.6235      1.00000
    262       1.7362      1.00000
    263       3.7641      0.00000
    264       3.9254      0.00000
    265       4.3257      0.00000
    266       4.4648      0.00000
    267       5.4280      0.00000
    268       5.4928      0.00000
 spin component 2
 k-point     1 :       0.2300    0.2280   -0.1670
  band No.  band energies     occupation
    250       1.3570      1.00000
    251       1.3985      1.00000
    252       1.4296      1.00000
    253       1.5275      1.00000
    254       1.6111      1.00000
    255       3.3255      0.99960
    256       3.4203      0.00040
    257       3.6398      0.00000
    258       3.6749      0.00000
    259       3.7231      0.00000
    260       3.7647      0.00000
    261       3.7982      0.00000
```

The mean potential at the atoms differs from the perfect cell's so that +0.112 eV is added to each, and the perfect cell's highest filled level, 1.755 eV, is taken away. The shares are from VASP's projections on the atoms.

| Spin | Band | Level (eV) | Filling | Atoms spanned | Largest shares |
|---|---|---|---|---|---|
| up | 262 | 0.09 | 1.00 | 3.3 | O8 39%, O12 38%, O30 3% |
| up | 263 | 2.12 | 0.00 | 10.8 | Bi71 22%, O34 10%, O19 9% |
| down | 255 | 1.68 | 1.00 | 4.8 | O12 31%, O8 29%, O10 10% |
| down | 256 | 1.78 | 0.00 | 5 | O30 31%, O26 30%, O28 8% |

The defect, or an ion beside it, has given up one or more of the electrons that its nominal charge would keep. The orbital that holds the electron, or part of it, spans 4.8 atoms and lies near the conduction band's edge, so the electron has gone to the band. From this start the defect doesn't localise that carrier, so this isn't counted as a charge state of its own. The carrier is taken as free, which leaves out any weaker binding.

##### Charge −3

VASP printed this energy after each step of the relaxation, in eV, and then these last iterations.

```
   1 F= -.12988719E+04 E0= -.12988711E+04  d E =-.162796E-02  mag=     6.0000
   1 F= -.12995792E+04 E0= -.12995739E+04  d E =-.129958E+04  mag=     6.0000
   2 F= -.12998636E+04 E0= -.12998568E+04  d E =-.129986E+04  mag=     6.6043
   3 F= -.12978756E+04 E0= -.12978756E+04  d E =-.129788E+04  mag=     8.0000
   4 F= -.12994526E+04 E0= -.12994465E+04  d E =-.129945E+04  mag=     7.7062
   5 F= -.12995753E+04 E0= -.12995701E+04  d E =-.129958E+04  mag=     8.0000
   6 F= -.13000201E+04 E0= -.13000146E+04  d E =-.130002E+04  mag=     8.0000
   7 F= -.13001366E+04 E0= -.13001310E+04  d E =-.130014E+04  mag=     8.0000
   8 F= -.12996741E+04 E0= -.12996685E+04  d E =-.129967E+04  mag=     8.0000
   9 F= -.12969635E+04 E0= -.12969587E+04  d E =-.129696E+04  mag=     8.0000
  10 F= -.12997019E+04 E0= -.12996963E+04  d E =-.129970E+04  mag=     8.0000
  11 F= -.12999446E+04 E0= -.12999393E+04  d E =-.129994E+04  mag=     8.0000
  12 F= -.13000944E+04 E0= -.13000890E+04  d E =-.130009E+04  mag=     8.0000
  13 F= -.13000625E+04 E0= -.13000570E+04  d E =-.130006E+04  mag=     8.0000
  14 F= -.12992625E+04 E0= -.12992585E+04  d E =-.129926E+04  mag=     8.0000
   1 F= -.13001407E+04 E0= -.13001355E+04  d E =-.102939E-01  mag=     8.0000

       N       E                     dE             d eps       ncg     rms          rms(c)
DAV:   1    -0.130014534329E+04   -0.13001E+04   -0.99125E-03   784   0.139E-01    0.160E+00
DAV:   2    -0.130014956231E+04   -0.42190E-02   -0.54313E-03   712   0.147E-01    0.245E+00
DAV:   3    -0.130014726052E+04    0.23018E-02   -0.25184E-03   704   0.109E-01    0.264E+00
DAV:   4    -0.130014164293E+04    0.56176E-02   -0.16758E-03   584   0.807E-02    0.211E+00
DAV:   5    -0.130014065443E+04    0.98850E-03   -0.86924E-03   632   0.755E-02
   1 F= -.13001407E+04 E0= -.13001355E+04  d E =-.102939E-01  mag=     8.0000

  free  energy   TOTEN  =     -1300.14065443 eV
  energy  without entropy=    -1300.13036053  energy(sigma->0) =    -1300.13550748
```

It started from the perfect crystal's positions, slightly shaken. In 16 steps F fell by 1.27 eV, E0 ended at −1300.1355 eV, and the largest force ended at 0.403 eV/Å. The cell's moment is 8.00 μB, against 8.00 without the defect. The relaxation and the second sampling of k took 176 min of wall time on 16 CPU cores.

Its atoms are O 1 to 36, F 37 to 48, Cd 49 to 59, Pb 60 to 61 and Bi 62 to 72. These are the relaxed atoms nearest to the defect, and any others that moved far, with the moments that VASP found in their spheres.

| Atom | From the defect (Å) | Offset x, y, z (Å) | Moved (Å) | Moment (μB) |
|---|---|---|---|---|
| Cd59 (the defect's) | 0.00 | 0.00 0.00 0.00 | 0.10 | 0.00 |
| F42 | 2.27 | −1.21 −0.19 −1.92 | 0.12 | 0.00 |
| O5 | 2.27 | 1.63 −1.41 −0.72 | 0.14 | 0.02 |
| F39 | 2.28 | −1.63 0.64 1.47 | 0.17 | 0.01 |
| O27 | 2.37 | −0.82 −2.09 0.74 | 0.18 | 0.01 |
| F40 | 2.39 | −0.16 2.38 −0.18 | 0.27 | 0.01 |
| O22 | 2.40 | 1.03 −0.36 2.14 | 0.11 | 0.00 |
| O26 | 3.23 | 1.61 1.52 −2.36 | 0.16 | 0.73 |
| Cd56 | 3.37 | 0.37 −3.25 −0.79 | 0.15 | 0.00 |
| Cd50 | 3.40 | 2.75 −1.61 1.18 | 0.11 | 0.00 |
| Bi66 | 3.41 | −0.03 −2.10 2.69 | 0.04 | 0.00 |
| Bi70 | 3.48 | −0.09 2.39 2.52 | 0.07 | 0.00 |
| Cd55 | 3.56 | −2.87 −1.72 1.21 | 0.03 | 0.00 |
| O36 | 3.70 | 2.55 2.65 0.35 | 0.14 | 0.83 |

VASP's levels round the last filled one were these, in eV.

```
 spin component 1
 k-point     1 :       0.2300    0.2280   -0.1670
  band No.  band energies     occupation
    258       1.5011      1.00000
    259       1.5149      1.00000
    260       1.5450      1.00000
    261       1.6648      1.00000
    262       1.7054      1.00000
    263       2.7620      1.00000
    264       3.9525      0.00000
    265       4.3776      0.00000
    266       4.6032      0.00000
    267       5.4547      0.00000
    268       5.5018      0.00000
    269       5.6563      0.00000
 spin component 2
 k-point     1 :       0.2300    0.2280   -0.1670
  band No.  band energies     occupation
    250       1.5197      1.00000
    251       1.5441      1.00000
    252       1.5766      1.00000
    253       1.6883      1.00000
    254       1.7406      1.00000
    255       3.1082      0.66822
    256       3.1206      0.33111
    257       3.1597      0.00067
    258       3.4459      0.00000
    259       3.4703      0.00000
    260       3.4949      0.00000
    261       3.5189      0.00000
```

The mean potential at the atoms differs from the perfect cell's so that +0.080 eV is added to each, and the perfect cell's highest filled level, 1.755 eV, is taken away. The shares are from VASP's projections on the atoms.

| Spin | Band | Level (eV) | Filling | Atoms spanned | Largest shares |
|---|---|---|---|---|---|
| up | 263 | 1.09 | 1.00 | 8 | Bi71 22%, O19 14%, O4 13% |
| up | 264 | 2.28 | 0.00 | 10.4 | Bi66 22%, O22 11%, O16 9% |
| down | 255 | 1.43 | 0.67 | 11.2 | Bi71 18%, O19 11%, O34 10% |
| down | 256 | 1.45 | 0.33 | 7.2 | O30 19%, O26 19%, O12 18% |

The defect, or an ion beside it, has given up one or more of the electrons that its nominal charge would keep. The orbital that holds the electron, or part of it, spans 7.2 atoms and lies near the conduction band's edge, so the electron has gone to the band. From this start the defect doesn't localise that carrier, so this isn't counted as a charge state of its own. The carrier is taken as free, which leaves out any weaker binding.

##### Its transition levels

Its lowest states cross where E_F = (2.35 − (2.06))/1 = 0.29 eV, from 0 to −1.

#### The Cd-on-Pb antisite, on site Pb1

##### Charge +2, started with one Pb oxidised by two

VASP printed this energy after each step of the relaxation, in eV, and then these last iterations.

```
   1 F= -.13126013E+04 E0= -.13126012E+04  d E =-.122452E-03  mag=     7.9999
   1 F= -.13140503E+04 E0= -.13140502E+04  d E =-.131405E+04  mag=     7.9973
   2 F= -.13142347E+04 E0= -.13142347E+04  d E =-.131423E+04  mag=     8.0009
   3 F= -.13144760E+04 E0= -.13144760E+04  d E =-.131448E+04  mag=     7.9994
   4 F= -.13142826E+04 E0= -.13142826E+04  d E =-.131428E+04  mag=     8.0005
   5 F= -.13146337E+04 E0= -.13146337E+04  d E =-.131463E+04  mag=     7.9993
   6 F= -.13146744E+04 E0= -.13146744E+04  d E =-.131467E+04  mag=     8.0000
   7 F= -.13147133E+04 E0= -.13147133E+04  d E =-.131471E+04  mag=     8.0001
   8 F= -.13147299E+04 E0= -.13147299E+04  d E =-.131473E+04  mag=     7.9998
   9 F= -.13147492E+04 E0= -.13147492E+04  d E =-.131475E+04  mag=     8.0001
  10 F= -.13147735E+04 E0= -.13147735E+04  d E =-.131477E+04  mag=     7.9999
  11 F= -.13147881E+04 E0= -.13147881E+04  d E =-.131479E+04  mag=     8.0001
  12 F= -.13148072E+04 E0= -.13148072E+04  d E =-.131481E+04  mag=     8.0002
  13 F= -.13148367E+04 E0= -.13148367E+04  d E =-.131484E+04  mag=     7.9998
  14 F= -.13148610E+04 E0= -.13148610E+04  d E =-.131486E+04  mag=     7.9997
  15 F= -.13148853E+04 E0= -.13148853E+04  d E =-.131489E+04  mag=     7.9998
  16 F= -.13149043E+04 E0= -.13149043E+04  d E =-.131490E+04  mag=     7.9999
  17 F= -.13148869E+04 E0= -.13148869E+04  d E =-.131489E+04  mag=     8.0001
  18 F= -.13149158E+04 E0= -.13149158E+04  d E =-.131492E+04  mag=     8.0002
  19 F= -.13149181E+04 E0= -.13149181E+04  d E =-.131492E+04  mag=     8.0000
  20 F= -.13149271E+04 E0= -.13149271E+04  d E =-.131493E+04  mag=     7.9999
   1 F= -.13149274E+04 E0= -.13149274E+04  d E =-.465543E-42  mag=     8.0000

       N       E                     dE             d eps       ncg     rms          rms(c)
...
DAV:   5    -0.131492745743E+04    0.12707E-01   -0.89570E-02  1392   0.833E-01    0.397E-01
DAV:   6    -0.131492887821E+04   -0.14208E-02   -0.14060E-02  1272   0.318E-01    0.320E-01
DAV:   7    -0.131492834099E+04    0.53722E-03   -0.20554E-03  1152   0.137E-01    0.239E-01
DAV:   8    -0.131492763820E+04    0.70279E-03   -0.22267E-03  1104   0.170E-01    0.104E-01
DAV:   9    -0.131492740460E+04    0.23360E-03   -0.10757E-03  1152   0.134E-01    0.446E-02
DAV:  10    -0.131492738155E+04    0.23052E-04   -0.51454E-04   752   0.733E-02
   1 F= -.13149274E+04 E0= -.13149274E+04  d E =-.465543E-42  mag=     8.0000

  free  energy   TOTEN  =     -1314.92738155 eV
  energy  without entropy=    -1314.92738155  energy(sigma->0) =    -1314.92738155
```

It has 2 holes more than the nominal charges would give. It started from the atoms of charge 0, with that cation's neighbours drawn in. In 22 steps F fell by 2.33 eV, E0 ended at −1314.9274 eV, and the largest force ended at 0.099 eV/Å. The cell's moment is 8.00 μB, against 8.00 without the defect. The relaxation and the second sampling of k took 38 min of wall time on 16 CPU cores.

Its atoms are O 1 to 36, F 37 to 48, Cd 49 to 59, Pb 60 and Bi 61 to 72. These are the relaxed atoms nearest to the defect, and any others that moved far, with the moments that VASP found in their spheres.

| Atom | From the defect (Å) | Offset x, y, z (Å) | Moved (Å) | Moment (μB) |
|---|---|---|---|---|
| Cd59 (the defect's) | 0.00 | 0.00 0.00 0.00 | 0.17 | 0.00 |
| O14 | 2.26 | 1.64 −0.22 1.54 | 0.32 | 0.01 |
| O29 | 2.30 | −1.25 −0.26 1.91 | 0.30 | 0.01 |
| O6 | 2.38 | 1.64 −0.65 −1.59 | 0.42 | 0.00 |
| O35 | 2.41 | 0.97 1.99 −0.96 | 1.08 | 0.00 |
| O3 | 2.44 | −1.79 1.65 −0.04 | 0.38 | 0.01 |
| O1 | 2.46 | −1.21 −0.07 −2.14 | 0.75 | 0.00 |
| O33 | 2.78 | −0.88 −2.63 −0.15 | 0.68 | 0.00 |
| Bi65 | 3.44 | 0.40 −0.77 −3.33 | 0.23 | 0.00 |
| Cd53 | 3.48 | 0.42 −0.82 3.36 | 0.16 | 0.00 |
| Bi66 | 3.51 | −2.77 1.20 1.79 | 0.14 | 0.00 |
| Bi68 | 3.57 | 2.68 1.34 −1.94 | 0.47 | 0.00 |
| Cd57 | 3.60 | −2.23 −2.26 1.70 | 0.19 | 0.00 |
| Cd54 | 3.66 | −2.42 −2.02 −1.86 | 0.10 | 0.00 |
| F41 | 3.89 | 1.77 −3.39 0.73 | 0.98 | 0.00 |
| O22 | 4.27 | 1.53 1.03 −3.85 | 0.38 | 0.00 |
| O2 | 4.30 | −1.31 3.58 −1.99 | 0.64 | 0.00 |
| Bi61 | 4.37 | 0.23 −4.34 −0.43 | 0.38 | 0.00 |
| Cd49 | 4.48 | 3.22 −2.39 −1.99 | 0.41 | 0.00 |
| O24 | 4.73 | −4.44 −0.12 −1.62 | 0.34 | 0.00 |
| O7 | 4.80 | 1.61 −4.07 −1.95 | 0.41 | 0.00 |
| F39 | 4.85 | −1.31 1.87 −4.27 | 0.55 | 0.00 |
| O25 | 5.18 | 1.05 4.80 −1.63 | 0.69 | 0.00 |
| O17 | 5.34 | −4.95 1.97 0.41 | 0.56 | 0.01 |

VASP's levels round the last filled one were these, in eV.

```
 spin component 1
 k-point     1 :       0.2300    0.2280   -0.1670
  band No.  band energies     occupation
    251       1.1747      1.00000
    252       1.2514      1.00000
    253       1.2944      1.00000
    254       1.3223      1.00000
    255       1.3901      1.00000
    256       1.5115      1.00000
    257       2.5313      0.00000
    258       3.0007      0.00000
    259       3.6407      0.00000
    260       3.8982      0.00000
    261       4.4092      0.00000
    262       5.4633      0.00000
 spin component 2
 k-point     1 :       0.2300    0.2280   -0.1670
  band No.  band energies     occupation
    243       1.1617      1.00000
    244       1.2401      1.00000
    245       1.2931      1.00000
    246       1.3164      1.00000
    247       1.3919      1.00000
    248       1.5101      1.00000
    249       2.5249      0.00000
    250       2.9949      0.00000
    251       3.1378      0.00000
    252       3.2564      0.00000
    253       3.4063      0.00000
    254       3.4478      0.00000
```

The mean potential at the atoms differs from the perfect cell's so that +0.286 eV is added to each, and the perfect cell's highest filled level, 1.755 eV, is taken away. The shares are from VASP's projections on the atoms.

| Spin | Band | Level (eV) | Filling | Atoms spanned | Largest shares |
|---|---|---|---|---|---|
| up | 256 | 0.04 | 1.00 | 18.9 | O3 10%, Bi62 10%, O29 9% |
| up | 257 | 1.06 | 0.00 | 12.3 | Bi61 16%, O33 15%, O17 13% |
| down | 248 | 0.04 | 1.00 | 18.4 | O3 10%, Bi62 10%, O29 10% |
| down | 249 | 1.06 | 0.00 | 12.5 | Bi61 16%, O33 14%, O17 13% |

VASP's potentials at the atoms were these, in eV.

```
       1 -76.2521       2 -75.6735       3 -75.4881       4 -75.9157       5 -75.5691
       6 -76.0073       7 -76.1209       8 -79.5099       9 -76.0333      10 -79.6258
      11 -75.6157      12 -79.5209      13 -75.8547      14 -75.3252      15 -75.5436
      16 -75.6418      17 -76.1653      18 -79.6073      19 -76.2134      20 -76.2341
      21 -76.1673      22 -76.3977      23 -75.3448      24 -76.0144      25 -75.4467
      26 -79.9547      27 -76.5012      28 -79.6888      29 -75.3210      30 -79.9437
      31 -75.9448      32 -76.0293      33 -76.1422      34 -75.6494      35 -75.7306
      36 -79.6952      37 -80.1037      38 -79.9743      39 -80.2001      40 -80.0606
      41 -80.7430      42 -80.7594      43 -80.2607      44 -79.9856      45 -80.0491
      46 -80.3338      47 -80.1712      48 -80.8287      49 -42.8020      50 -43.0150
      51 -42.7949      52 -42.5538      53 -42.4385      54 -42.9450      55 -43.2295
      56 -42.9143      57 -42.6607      58 -42.6456      59 -42.6928      60 -99.9972
      61 -69.6193      62 -68.9606      63 -69.1307      64 -68.9125      65 -69.3202
      66 -68.8083      67 -68.7615      68 -69.4580      69 -68.8345      70 -69.3360
      71 -69.1712      72 -68.8756
```

The point-charge model gives +0.493 eV for the images. Beyond 4.77 Å the 40 far atoms' potentials differ from the model's by +0.373 V, with a scatter of 0.220 V. So E_corr = 0.493 − (+2)(0.373) = −0.254 eV.

E_defect − E_perfect = −1314.9274 − (−1349.2039) = 34.277 eV.

With the second sampling of k the same atoms gave this.

```
   1 F= -.13149239E+04 E0= -.13149239E+04  d E =-.496637E-12  mag=     8.0001
```

There the difference is −1314.9239 − (−1349.2134) = 34.290 eV. The error bar is √(0.013² + 0.440² + 0.012²), which is rounded to 0.44 eV.

Against the pure elements, with E_F = 0, E_f = 34.277 + (−0.254) − (−19.718) + (−55.900) + (+2)(1.828) = 1.50 ± 0.44 eV. It becomes 1.50 − (−2.63) + (−3.39) = 0.74 eV when fixed by the rival phases.

##### Charge +1

VASP printed this energy after each step of the relaxation, in eV, and then these last iterations.

```
   1 F= -.13115853E+04 E0= -.13115853E+04  d E =-.103515E-09  mag=    11.0015
   1 F= -.13120266E+04 E0= -.13120266E+04  d E =-.131203E+04  mag=    11.0018
   2 F= -.13121442E+04 E0= -.13121442E+04  d E =-.131214E+04  mag=    11.0009
   3 F= -.13122176E+04 E0= -.13122176E+04  d E =-.131222E+04  mag=    10.9997
   4 F= -.13122410E+04 E0= -.13122410E+04  d E =-.131224E+04  mag=    10.9999
   5 F= -.13122909E+04 E0= -.13122909E+04  d E =-.131229E+04  mag=    11.0000
   6 F= -.13123165E+04 E0= -.13123165E+04  d E =-.131232E+04  mag=    11.0002
   7 F= -.13123329E+04 E0= -.13123329E+04  d E =-.131233E+04  mag=    11.0002
   8 F= -.13123422E+04 E0= -.13123422E+04  d E =-.131234E+04  mag=    11.0006
   9 F= -.13123525E+04 E0= -.13123525E+04  d E =-.131235E+04  mag=    11.0000
  10 F= -.13123565E+04 E0= -.13123565E+04  d E =-.131236E+04  mag=    10.9999
  11 F= -.13123572E+04 E0= -.13123572E+04  d E =-.131236E+04  mag=    11.0001
  12 F= -.13123607E+04 E0= -.13123607E+04  d E =-.131236E+04  mag=    10.9998
  13 F= -.13123629E+04 E0= -.13123629E+04  d E =-.131236E+04  mag=    11.0000
  14 F= -.13123427E+04 E0= -.13123427E+04  d E =-.131234E+04  mag=    10.9999
  15 F= -.13123654E+04 E0= -.13123654E+04  d E =-.131237E+04  mag=    11.0001
  16 F= -.13123575E+04 E0= -.13123575E+04  d E =-.131236E+04  mag=    11.0000
  17 F= -.13123656E+04 E0= -.13123656E+04  d E =-.131237E+04  mag=    11.0000
  18 F= -.13123679E+04 E0= -.13123679E+04  d E =-.131237E+04  mag=    11.0000
   1 F= -.13123687E+04 E0= -.13123687E+04  d E =-.208967E-18  mag=    11.0000
   1 F= -.13123395E+04 E0= -.13123395E+04  d E =-.163097E-12  mag=    11.0007
   1 F= -.13123687E+04 E0= -.13123687E+04  d E =-.129852E-17  mag=    10.9955

       N       E                     dE             d eps       ncg     rms          rms(c)
...
DAV:  12    -0.131236840845E+04   -0.49012E-02   -0.61787E-02  1320   0.722E-01    0.819E-01
DAV:  13    -0.131236932980E+04   -0.92135E-03   -0.25486E-02  1416   0.471E-01    0.489E-01
DAV:  14    -0.131236836897E+04    0.96082E-03   -0.21373E-02  1288   0.422E-01    0.260E-01
DAV:  15    -0.131236879369E+04   -0.42472E-03   -0.36933E-03  1264   0.173E-01    0.167E-01
DAV:  16    -0.131236869696E+04    0.96739E-04   -0.19542E-03  1176   0.134E-01    0.800E-02
DAV:  17    -0.131236871333E+04   -0.16371E-04   -0.46869E-04   904   0.649E-02
   1 F= -.13123687E+04 E0= -.13123687E+04  d E =-.129852E-17  mag=    10.9955

  free  energy   TOTEN  =     -1312.36871333 eV
  energy  without entropy=    -1312.36871333  energy(sigma->0) =    -1312.36871333
```

It has 1 hole more than the nominal charges would give. It started from the perfect crystal's positions, with the bonds round one or two ions bent to hold the extra charge, slightly shaken. In 22 steps F fell by 0.78 eV, E0 ended at −1312.3687 eV, and the largest force ended at 0.031 eV/Å. The cell's moment is 11.00 μB, against 8.00 without the defect. The relaxation and the second sampling of k took 18 min of wall time on 16 CPU cores.

Its atoms are O 1 to 36, F 37 to 48, Cd 49 to 59, Pb 60 and Bi 61 to 72. These are the relaxed atoms nearest to the defect, and any others that moved far, with the moments that VASP found in their spheres.

| Atom | From the defect (Å) | Offset x, y, z (Å) | Moved (Å) | Moment (μB) |
|---|---|---|---|---|
| Cd59 (the defect's) | 0.00 | 0.00 0.00 0.00 | 0.07 | 0.03 |
| O6 | 2.24 | 1.34 −0.32 −1.76 | 0.11 | 0.06 |
| O14 | 2.26 | 1.68 −0.37 1.48 | 0.10 | 0.07 |
| O3 | 2.29 | −1.83 1.36 −0.17 | 0.06 | 0.17 |
| O29 | 2.32 | −1.16 0.14 2.00 | 0.08 | 0.37 |
| O33 | 2.36 | −0.92 −2.17 −0.23 | 0.34 | 0.34 |
| O35 | 2.37 | 1.18 2.06 −0.11 | 0.26 | 0.26 |
| O1 | 3.23 | −1.63 0.08 −2.79 | 0.09 | 0.02 |
| Cd57 | 3.34 | −2.20 −1.88 1.67 | 0.11 | 0.00 |
| Cd53 | 3.46 | 0.52 −0.74 3.34 | 0.08 | 0.02 |
| Bi72 | 3.54 | 2.79 1.40 1.66 | 0.07 | 0.00 |
| Bi65 | 3.62 | 0.27 −0.56 −3.56 | 0.05 | 0.00 |
| Bi66 | 3.69 | −2.90 1.52 1.70 | 0.09 | −0.02 |
| Cd54 | 3.74 | −2.49 −1.98 −1.97 | 0.10 | 0.00 |
| O21 | 3.90 | 3.74 1.10 −0.28 | 0.31 | 0.02 |
| F41 | 4.38 | 2.25 −3.66 0.86 | 0.33 | 0.03 |
| F47 | 5.00 | 1.59 4.66 0.86 | 0.75 | 0.03 |

VASP's levels round the last filled one were these, in eV.

```
 spin component 1
 k-point     1 :       0.2300    0.2280   -0.1670
  band No.  band energies     occupation
    253       1.1956      1.00000
    254       1.2720      1.00000
    255       1.3504      1.00000
    256       1.4045      1.00000
    257       1.5014      1.00000
    258       1.5710      1.00000
    259       3.7318      0.00000
    260       3.8171      0.00000
    261       4.3221      0.00000
    262       5.4463      0.00000
    263       5.6417      0.00000
    264       5.8197      0.00000
 spin component 2
 k-point     1 :       0.2300    0.2280   -0.1670
  band No.  band energies     occupation
    242       1.2287      1.00000
    243       1.2652      1.00000
    244       1.3334      1.00000
    245       1.3518      1.00000
    246       1.4495      1.00000
    247       1.6067      1.00000
    248       1.8580      0.00000
    249       2.0471      0.00000
    250       2.3792      0.00000
    251       3.2848      0.00000
    252       3.3007      0.00000
    253       3.4107      0.00000
```

The mean potential at the atoms differs from the perfect cell's so that +0.242 eV is added to each, and the perfect cell's highest filled level, 1.755 eV, is taken away. The shares are from VASP's projections on the atoms.

| Spin | Band | Level (eV) | Filling | Atoms spanned | Largest shares |
|---|---|---|---|---|---|
| up | 258 | 0.06 | 1.00 | 20.6 | O20 11%, Bi68 8%, Bi61 8% |
| up | 259 | 2.22 | 0.00 | 13.9 | Bi71 18%, O34 8%, O19 8% |
| down | 247 | 0.09 | 1.00 | 19.3 | Bi68 11%, O20 9%, O22 9% |
| down | 248 | 0.35 | 0.00 | 9 | O29 28%, O3 12%, Bi62 6% |
| down | 249 | 0.53 | 0.00 | 9.8 | O35 19%, Bi67 17%, O15 14% |
| down | 250 | 0.87 | 0.00 | 7 | O33 27%, Bi61 18%, O17 17% |

VASP's potentials at the atoms were these, in eV.

```
       1 -76.1012       2 -75.7398       3 -75.9900       4 -75.9871       5 -75.4719
       6 -75.8292       7 -75.8402       8 -79.8027       9 -76.0978      10 -79.5880
      11 -75.5499      12 -79.8021      13 -75.8329      14 -75.6643      15 -75.8962
      16 -75.3920      17 -75.8221      18 -79.5859      19 -75.9798      20 -75.5345
      21 -75.9654      22 -75.8644      23 -75.3157      24 -76.1812      25 -75.8105
      26 -79.7967      27 -76.0792      28 -79.6101      29 -75.8287      30 -79.7866
      31 -75.8339      32 -75.9090      33 -75.7395      34 -75.5980      35 -75.6571
      36 -79.6117      37 -80.1327      38 -80.0692      39 -80.0045      40 -80.1799
      41 -80.5355      42 -80.6570      43 -80.1287      44 -80.1084      45 -80.0157
      46 -80.1019      47 -80.5512      48 -80.7619      49 -42.9133      50 -42.9364
      51 -42.8052      52 -42.5992      53 -42.7326      54 -42.9827      55 -42.9311
      56 -42.8029      57 -42.6095      58 -42.5374      59 -42.8488      60-100.0486
      61 -69.1023      62 -69.1172      63 -68.8955      64 -69.0314      65 -69.1250
      66 -68.9366      67 -69.0787      68 -68.9261      69 -68.8874      70 -68.9976
      71 -69.1971      72 -68.9024
```

The point-charge model gives +0.123 eV for the images. Beyond 4.77 Å the 40 far atoms' potentials differ from the model's by +0.265 V, with a scatter of 0.119 V. So E_corr = 0.123 − (+1)(0.265) = −0.142 eV.

E_defect − E_perfect = −1312.3687 − (−1349.2039) = 36.835 eV.

With the second sampling of k the same atoms gave this.

```
   1 F= -.13123710E+04 E0= -.13123710E+04  d E =-.171855E-11  mag=    11.0003
```

There the difference is −1312.3710 − (−1349.2134) = 36.842 eV. The error bar is √(0.007² + 0.119² + 0.001²), which is rounded to 0.12 eV.

Against the pure elements, with E_F = 0, E_f = 36.835 + (−0.142) − (−19.718) + (−55.900) + (+1)(1.828) = 2.34 ± 0.12 eV. It becomes 2.34 − (−2.63) + (−3.39) = 1.58 eV when fixed by the rival phases.

##### Charge 0

VASP printed this energy after each step of the relaxation, in eV, and then these last iterations.

```
   1 F= -.13103709E+04 E0= -.13103709E+04  d E =-.460884E-08  mag=     8.0000
   1 F= -.13105789E+04 E0= -.13105789E+04  d E =-.131058E+04  mag=     8.0000
   2 F= -.13106835E+04 E0= -.13106835E+04  d E =-.131068E+04  mag=     8.0000
   3 F= -.13107100E+04 E0= -.13107100E+04  d E =-.131071E+04  mag=     8.0000
   4 F= -.13107268E+04 E0= -.13107268E+04  d E =-.131073E+04  mag=     8.0000
   5 F= -.13107358E+04 E0= -.13107358E+04  d E =-.131074E+04  mag=     8.0000
   6 F= -.13107391E+04 E0= -.13107391E+04  d E =-.131074E+04  mag=     8.0000
   7 F= -.13103935E+04 E0= -.13103935E+04  d E =-.131039E+04  mag=     8.0000
   8 F= -.13107368E+04 E0= -.13107368E+04  d E =-.131074E+04  mag=     8.0000
   9 F= -.13107327E+04 E0= -.13107327E+04  d E =-.131073E+04  mag=     8.0000
  10 F= -.13107402E+04 E0= -.13107402E+04  d E =-.131074E+04  mag=     8.0000
  11 F= -.13107387E+04 E0= -.13107387E+04  d E =-.131074E+04  mag=     8.0000
  12 F= -.13107441E+04 E0= -.13107441E+04  d E =-.131074E+04  mag=     8.0000
  13 F= -.13107434E+04 E0= -.13107434E+04  d E =-.131074E+04  mag=     8.0000
   1 F= -.13107448E+04 E0= -.13107448E+04  d E =-.687346E-31  mag=     8.0000

       N       E                     dE             d eps       ncg     rms          rms(c)
DAV:   1    -0.131074480835E+04   -0.13107E+04   -0.15257E-04   592   0.289E-02    0.145E-02
DAV:   2    -0.131074481237E+04   -0.40222E-05   -0.32352E-05   544   0.169E-02    0.166E-02
DAV:   3    -0.131074481230E+04    0.66560E-07   -0.10042E-05   544   0.955E-03
   1 F= -.13107448E+04 E0= -.13107448E+04  d E =-.687346E-31  mag=     8.0000

  free  energy   TOTEN  =     -1310.74481230 eV
  energy  without entropy=    -1310.74481230  energy(sigma->0) =    -1310.74481230
```

At this charge every ion could keep its nominal one. It started from PET-MAD's structure, slightly shaken. In 15 steps F fell by 0.37 eV, E0 ended at −1310.7448 eV, and the largest force ended at 0.032 eV/Å. The cell's moment is 8.00 μB, against 8.00 without the defect. The relaxation and the second sampling of k took 41 min of wall time on 16 CPU cores.

Its atoms are O 1 to 36, F 37 to 48, Cd 49 to 59, Pb 60 and Bi 61 to 72. These are the relaxed atoms nearest to the defect, and any others that moved far, with the moments that VASP found in their spheres.

| Atom | From the defect (Å) | Offset x, y, z (Å) | Moved (Å) | Moment (μB) |
|---|---|---|---|---|
| Cd59 (the defect's) | 0.00 | 0.00 0.00 0.00 | 0.08 | −0.01 |
| O14 | 2.27 | 1.72 −0.28 1.46 | 0.13 | 0.01 |
| O6 | 2.28 | 1.42 −0.33 −1.76 | 0.16 | 0.03 |
| O29 | 2.33 | −1.18 0.05 2.00 | 0.10 | −0.02 |
| O33 | 2.35 | −0.90 −2.15 −0.28 | 0.38 | −0.30 |
| O3 | 2.35 | −1.73 1.59 −0.16 | 0.16 | 0.00 |
| O35 | 2.36 | 1.22 2.00 −0.28 | 0.32 | 0.18 |
| O1 | 3.16 | −1.57 0.15 −2.74 | 0.14 | −0.01 |
| Cd57 | 3.36 | −2.20 −1.93 1.66 | 0.07 | 0.00 |
| Cd53 | 3.44 | 0.52 −0.71 3.32 | 0.05 | 0.00 |
| Bi66 | 3.56 | −2.76 1.45 1.71 | 0.12 | 0.01 |
| Bi65 | 3.58 | 0.29 −0.52 −3.53 | 0.07 | 0.00 |
| Bi72 | 3.59 | 2.81 1.48 1.67 | 0.06 | 0.00 |
| Cd54 | 3.74 | −2.50 −1.94 −2.00 | 0.10 | 0.00 |
| F41 | 4.11 | 2.10 −3.45 0.75 | 0.56 | −0.02 |

VASP's levels round the last filled one were these, in eV.

```
 spin component 1
 k-point     1 :       0.2300    0.2280   -0.1670
  band No.  band energies     occupation
    252       1.3004      1.00000
    253       1.3575      1.00000
    254       1.4057      1.00000
    255       1.4518      1.00000
    256       1.6084      1.00000
    257       1.6776      1.00000
    258       2.3919      0.00000
    259       3.7553      0.00000
    260       3.8449      0.00000
    261       4.5134      0.00000
    262       5.5596      0.00000
    263       5.7205      0.00000
 spin component 2
 k-point     1 :       0.2300    0.2280   -0.1670
  band No.  band energies     occupation
    244       1.2863      1.00000
    245       1.3325      1.00000
    246       1.4117      1.00000
    247       1.4519      1.00000
    248       1.5675      1.00000
    249       1.6397      1.00000
    250       2.1463      0.00000
    251       3.0796      0.00000
    252       3.2004      0.00000
    253       3.2994      0.00000
    254       3.3887      0.00000
    255       3.4164      0.00000
```

The mean potential at the atoms differs from the perfect cell's so that +0.208 eV is added to each, and the perfect cell's highest filled level, 1.755 eV, is taken away. The shares are from VASP's projections on the atoms.

| Spin | Band | Level (eV) | Filling | Atoms spanned | Largest shares |
|---|---|---|---|---|---|
| up | 257 | 0.13 | 1.00 | 16.1 | Bi68 15%, O35 10%, O22 9% |
| up | 258 | 0.84 | 0.00 | 6.4 | O33 27%, O17 20%, Bi61 19% |
| down | 249 | 0.09 | 1.00 | 23.6 | O29 11%, Bi61 6%, O17 6% |
| down | 250 | 0.60 | 0.00 | 10.6 | Bi68 19%, O35 15%, O20 12% |

E_defect − E_perfect = −1310.7448 − (−1349.2039) = 38.459 eV.

With the second sampling of k the same atoms gave this.

```
   1 F= -.13107462E+04 E0= -.13107462E+04  d E =-.155639E-22  mag=     8.0000
```

There the difference is −1310.7462 − (−1349.2134) = 38.467 eV. The error bar is √(0.008² + 0.002²), which is rounded to 0.01 eV.

Against the pure elements, with E_F = 0, E_f = 38.459 − (−19.718) + (−55.900) = 2.28 ± 0.01 eV. It becomes 2.28 − (−2.63) + (−3.39) = 1.52 eV when fixed by the rival phases.

##### Charge −1

VASP printed this energy after each step of the relaxation, in eV, and then these last iterations.

```
   1 F= -.13082851E+04 E0= -.13082851E+04  d E =-.382250E-15  mag=     6.9968
   1 F= -.13085822E+04 E0= -.13085822E+04  d E =-.130858E+04  mag=     6.9984
   2 F= -.13086888E+04 E0= -.13086888E+04  d E =-.130869E+04  mag=     7.0005
   3 F= -.13087454E+04 E0= -.13087454E+04  d E =-.130875E+04  mag=     7.0006
   4 F= -.13088112E+04 E0= -.13088112E+04  d E =-.130881E+04  mag=     7.0006
   5 F= -.13088371E+04 E0= -.13088371E+04  d E =-.130884E+04  mag=     6.9990
   6 F= -.13088460E+04 E0= -.13088460E+04  d E =-.130885E+04  mag=     6.9996
   7 F= -.13088575E+04 E0= -.13088575E+04  d E =-.130886E+04  mag=     7.0006
   8 F= -.13088610E+04 E0= -.13088610E+04  d E =-.130886E+04  mag=     7.0002
   9 F= -.13088631E+04 E0= -.13088631E+04  d E =-.130886E+04  mag=     7.0002
  10 F= -.13088624E+04 E0= -.13088624E+04  d E =-.130886E+04  mag=     6.9999
  11 F= -.13088633E+04 E0= -.13088633E+04  d E =-.130886E+04  mag=     6.9999
   1 F= -.13088642E+04 E0= -.13088642E+04  d E =-.594158E-14  mag=     7.0000

       N       E                     dE             d eps       ncg     rms          rms(c)
...
DAV:   4    -0.130886139940E+04    0.13700E+00   -0.37210E-01  1152   0.166E+00    0.717E-01
DAV:   5    -0.130886422602E+04   -0.28266E-02   -0.13309E-01  1232   0.890E-01    0.462E-01
DAV:   6    -0.130886548299E+04   -0.12570E-02   -0.13176E-02  1168   0.313E-01    0.344E-01
DAV:   7    -0.130886457177E+04    0.91122E-03   -0.45844E-03  1192   0.185E-01    0.257E-01
DAV:   8    -0.130886424895E+04    0.32282E-03   -0.29361E-03  1208   0.189E-01    0.965E-02
DAV:   9    -0.130886419486E+04    0.54090E-04   -0.10510E-03  1064   0.102E-01
   1 F= -.13088642E+04 E0= -.13088642E+04  d E =-.594158E-14  mag=     7.0000

  free  energy   TOTEN  =     -1308.86419486 eV
  energy  without entropy=    -1308.86419486  energy(sigma->0) =    -1308.86419486
```

It has 1 electron more than the nominal charges would give. It started from the perfect crystal's positions, with the bonds round one or two ions bent to hold the extra charge, slightly shaken. In 13 steps F fell by 0.58 eV, E0 ended at −1308.8642 eV, and the largest force ended at 0.076 eV/Å. The cell's moment is 7.00 μB, against 8.00 without the defect. The relaxation and the second sampling of k took 23 min of wall time on 16 CPU cores.

Its atoms are O 1 to 36, F 37 to 48, Cd 49 to 59, Pb 60 and Bi 61 to 72. These are the relaxed atoms nearest to the defect, and any others that moved far, with the moments that VASP found in their spheres.

| Atom | From the defect (Å) | Offset x, y, z (Å) | Moved (Å) | Moment (μB) |
|---|---|---|---|---|
| Cd59 (the defect's) | 0.00 | 0.00 0.00 0.00 | 0.06 | −0.01 |
| O6 | 2.27 | 1.36 −0.30 −1.79 | 0.12 | −0.01 |
| O14 | 2.28 | 1.71 −0.31 1.47 | 0.13 | 0.00 |
| O35 | 2.33 | 1.22 1.98 −0.13 | 0.21 | 0.00 |
| O33 | 2.34 | −0.88 −2.15 −0.26 | 0.36 | −0.30 |
| O3 | 2.34 | −1.75 1.55 −0.17 | 0.14 | 0.00 |
| O29 | 2.35 | −1.20 0.05 2.02 | 0.10 | −0.01 |
| O1 | 3.21 | −1.60 0.12 −2.78 | 0.11 | −0.01 |
| Cd57 | 3.35 | −2.20 −1.92 1.65 | 0.07 | 0.00 |
| Cd53 | 3.44 | 0.51 −0.73 3.32 | 0.05 | 0.00 |
| Bi72 | 3.54 | 2.76 1.50 1.64 | 0.04 | 0.00 |
| Bi66 | 3.57 | −2.79 1.44 1.70 | 0.09 | 0.01 |
| Bi65 | 3.62 | 0.28 −0.52 −3.57 | 0.04 | 0.00 |
| Cd54 | 3.71 | −2.47 −1.93 −1.98 | 0.09 | 0.00 |
| F41 | 4.25 | 2.20 −3.54 0.81 | 0.43 | −0.03 |

VASP's levels round the last filled one were these, in eV.

```
 spin component 1
 k-point     1 :       0.2300    0.2280   -0.1670
  band No.  band energies     occupation
    252       1.3757      1.00000
    253       1.4222      1.00000
    254       1.4963      1.00000
    255       1.5263      1.00000
    256       1.6457      1.00000
    257       1.7206      1.00000
    258       2.4444      0.00000
    259       3.8317      0.00000
    260       3.9165      0.00000
    261       4.6091      0.00000
    262       5.5697      0.00000
    263       5.7179      0.00000
 spin component 2
 k-point     1 :       0.2300    0.2280   -0.1670
  band No.  band energies     occupation
    245       1.3643      1.00000
    246       1.4649      1.00000
    247       1.4796      1.00000
    248       1.5945      1.00000
    249       1.6472      1.00000
    250       1.7509      1.00000
    251       2.9914      0.00000
    252       3.1111      0.00000
    253       3.2281      0.00000
    254       3.3221      0.00000
    255       3.3394      0.00000
    256       3.3936      0.00000
```

The mean potential at the atoms differs from the perfect cell's so that +0.171 eV is added to each, and the perfect cell's highest filled level, 1.755 eV, is taken away. The shares are from VASP's projections on the atoms.

| Spin | Band | Level (eV) | Filling | Atoms spanned | Largest shares |
|---|---|---|---|---|---|
| up | 257 | 0.14 | 1.00 | 18.6 | O35 13%, Bi68 11%, O22 8% |
| up | 258 | 0.86 | 0.00 | 6.7 | O33 26%, Bi61 19%, O17 19% |
| down | 250 | 0.17 | 1.00 | 22.2 | O35 9%, O20 8%, Bi68 8% |
| down | 251 | 1.41 | 0.00 | 2.9 | O30 42%, O26 41%, O28 6% |

VASP's potentials at the atoms were these, in eV.

```
       1 -76.0134       2 -75.4775       3 -75.6189       4 -75.7980       5 -75.2930
       6 -75.6891       7 -75.7908       8 -79.8429       9 -76.0255      10 -79.7757
      11 -75.2401      12 -79.8406      13 -75.7702      14 -75.2802      15 -75.2491
      16 -75.3977      17 -75.7376      18 -79.7705      19 -75.8137      20 -75.4409
      21 -75.8787      22 -75.8313      23 -75.2938      24 -75.9348      25 -75.6422
      26 -80.0816      27 -76.1072      28 -79.8112      29 -75.0594      30 -80.0698
      31 -75.8363      32 -75.8419      33 -75.6335      34 -75.5397      35 -75.2171
      36 -79.8211      37 -80.1319      38 -80.1024      39 -80.0530      40 -80.1501
      41 -80.4078      42 -80.6800      43 -80.1642      44 -80.2098      45 -80.0836
      46 -80.1036      47 -80.2562      48 -80.6063      49 -42.7704      50 -42.9346
      51 -42.9332      52 -42.4842      53 -42.4851      54 -42.9946      55 -42.9956
      56 -42.9051      57 -42.5619      58 -42.6236      59 -42.5403      60 -99.8639
      61 -69.0727      62 -68.9334      63 -68.9268      64 -69.0225      65 -69.1613
      66 -68.7997      67 -68.8047      68 -68.8600      69 -68.8634      70 -69.0372
      71 -69.1630      72 -68.7440
```

The point-charge model gives +0.123 eV for the images. Beyond 4.77 Å the 40 far atoms' potentials differ from the model's by +0.152 V, with a scatter of 0.063 V. So E_corr = 0.123 − (−1)(0.152) = +0.275 eV.

E_defect − E_perfect = −1308.8642 − (−1349.2039) = 40.340 eV.

With the second sampling of k the same atoms gave this.

```
   1 F= -.13088656E+04 E0= -.13088656E+04  d E =-.185338E-14  mag=     7.0000
```

There the difference is −1308.8655 − (−1349.2134) = 40.348 eV. The error bar is √(0.008² + 0.063² + 0.001²), which is rounded to 0.07 eV.

Against the pure elements, with E_F = 0, E_f = 40.340 + (0.275) − (−19.718) + (−55.900) + (−1)(1.828) = 2.61 ± 0.07 eV. It becomes 2.61 − (−2.63) + (−3.39) = 1.85 eV when fixed by the rival phases.

##### Its transition levels

Its lowest states cross where E_F = (2.61 − (1.50))/3 = 0.37 eV, from +2 to −1.

#### The Bi vacancy, on site Bi4

##### Charge +1

VASP printed this energy after each step of the relaxation, in eV, and then these last iterations.

```
   1 F= -.12802927E+04 E0= -.12802908E+04  d E =-.373094E-02  mag=    12.0030
   1 F= -.12819109E+04 E0= -.12819095E+04  d E =-.128191E+04  mag=     4.6334
   2 F= -.12838195E+04 E0= -.12838188E+04  d E =-.128382E+04  mag=     2.7908
   3 F= -.12843453E+04 E0= -.12843445E+04  d E =-.128435E+04  mag=     5.8974
   4 F= -.12849040E+04 E0= -.12849040E+04  d E =-.128490E+04  mag=     6.0027
   5 F= -.12850376E+04 E0= -.12850376E+04  d E =-.128504E+04  mag=     5.9953
   6 F= -.12851978E+04 E0= -.12851978E+04  d E =-.128520E+04  mag=     5.9997
   7 F= -.12853311E+04 E0= -.12853311E+04  d E =-.128533E+04  mag=     6.0048
   8 F= -.12854539E+04 E0= -.12854539E+04  d E =-.128545E+04  mag=     5.9990
   9 F= -.12855019E+04 E0= -.12855019E+04  d E =-.128550E+04  mag=     6.0006
  10 F= -.12855347E+04 E0= -.12855347E+04  d E =-.128553E+04  mag=     5.9996
  11 F= -.12855613E+04 E0= -.12855613E+04  d E =-.128556E+04  mag=     5.9995
  12 F= -.12855759E+04 E0= -.12855759E+04  d E =-.128558E+04  mag=     5.9999
  13 F= -.12855806E+04 E0= -.12855806E+04  d E =-.128558E+04  mag=     5.9995
  14 F= -.12855856E+04 E0= -.12855856E+04  d E =-.128559E+04  mag=     5.9988
  15 F= -.12855880E+04 E0= -.12855880E+04  d E =-.128559E+04  mag=     5.9999
  16 F= -.12855906E+04 E0= -.12855906E+04  d E =-.128559E+04  mag=     6.0002
  17 F= -.12855919E+04 E0= -.12855919E+04  d E =-.128559E+04  mag=     6.0006
  18 F= -.12855931E+04 E0= -.12855931E+04  d E =-.128559E+04  mag=     5.9999
   1 F= -.12855932E+04 E0= -.12855932E+04  d E =-.599021E-30  mag=     6.0000

       N       E                     dE             d eps       ncg     rms          rms(c)
...
DAV:   2    -0.128562436209E+04    0.13507E-01   -0.12522E-01  1160   0.952E-01    0.958E-01
DAV:   3    -0.128560410100E+04    0.20261E-01   -0.21558E-02  1136   0.460E-01    0.622E-01
DAV:   4    -0.128559612421E+04    0.79768E-02   -0.16639E-02  1248   0.361E-01    0.363E-01
DAV:   5    -0.128559287586E+04    0.32483E-02   -0.11102E-02  1264   0.315E-01    0.135E-01
DAV:   6    -0.128559310090E+04   -0.22505E-03   -0.33772E-03  1408   0.150E-01    0.109E-01
DAV:   7    -0.128559317031E+04   -0.69410E-04   -0.31527E-04   776   0.422E-02
   1 F= -.12855932E+04 E0= -.12855932E+04  d E =-.599021E-30  mag=     6.0000

  free  energy   TOTEN  =     -1285.59317031 eV
  energy  without entropy=    -1285.59317031  energy(sigma->0) =    -1285.59317031
```

It has 6 holes more than the nominal charges would give. It started from the perfect crystal's positions, with the bonds round one or two ions bent to hold the extra charge, slightly shaken. In 20 steps F fell by 5.30 eV, E0 ended at −1285.5932 eV, and the largest force ended at 0.061 eV/Å. The cell's moment is 6.00 μB, against 8.00 without the defect. The relaxation and the second sampling of k took 58 min of wall time on 16 CPU cores.

Its atoms are O 1 to 36, F 37 to 48, Cd 49 to 58, Pb 59 to 60 and Bi 61 to 71. These are the relaxed atoms nearest to the defect, and any others that moved far, with the moments that VASP found in their spheres.

| Atom | From the defect (Å) | Offset x, y, z (Å) | Moved (Å) | Moment (μB) |
|---|---|---|---|---|
| O27 | 2.37 | −0.78 −2.03 0.93 | 0.34 | 0.54 |
| O5 | 2.37 | 1.66 −1.58 −0.61 | 0.20 | 0.75 |
| F42 | 2.38 | −1.26 −0.32 −2.00 | 0.17 | 0.00 |
| F40 | 2.84 | −0.53 2.78 0.07 | 0.31 | 0.00 |
| F39 | 2.89 | −2.05 0.81 1.87 | 0.64 | 0.00 |
| O22 | 2.95 | 1.12 −0.19 2.72 | 0.75 | 0.00 |
| O26 | 3.00 | 1.52 1.49 −2.12 | 0.25 | −0.83 |
| Bi69 | 3.26 | −0.39 2.28 2.30 | 0.38 | 0.00 |
| Cd50 | 3.27 | 2.66 −1.37 1.33 | 0.37 | 0.01 |
| Cd56 | 3.31 | 0.11 −3.21 −0.80 | 0.22 | 0.00 |
| Cd55 | 3.43 | −2.84 −1.45 1.27 | 0.28 | 0.00 |
| O36 | 3.52 | 2.33 2.61 0.38 | 0.17 | 0.85 |
| Bi65 | 3.63 | 0.04 −2.11 2.95 | 0.29 | −0.02 |
| Cd53 | 4.07 | 2.61 −1.72 −2.60 | 0.05 | 0.01 |
| O1 | 4.31 | −1.77 −1.39 3.68 | 0.35 | −0.01 |
| O2 | 4.86 | −1.50 1.87 4.22 | 0.35 | 0.00 |
| O25 | 5.07 | 1.26 2.33 4.32 | 0.49 | 0.00 |
| O6 | 5.44 | 0.95 −2.36 4.81 | 0.52 | 0.01 |
| O35 | 5.90 | 0.80 0.18 5.85 | 0.43 | 0.00 |
| O3 | 6.06 | 0.50 0.74 −6.00 | 0.35 | 0.00 |

On the way, 2 of the magnetic ions' moments turned over, so this energy also has that change of spin order in it.

VASP's levels round the last filled one were these, in eV.

```
 spin component 1
 k-point     1 :       0.2300    0.2280   -0.1670
  band No.  band energies     occupation
    249       1.0363      1.00000
    250       1.1080      1.00000
    251       1.1307      1.00000
    252       1.1540      1.00000
    253       1.1994      1.00000
    254       1.3585      1.00000
    255       2.4434      0.00000
    256       3.2423      0.00000
    257       3.3298      0.00000
    258       3.5521      0.00000
    259       3.8155      0.00000
    260       4.0733      0.00000
 spin component 2
 k-point     1 :       0.2300    0.2280   -0.1670
  band No.  band energies     occupation
    243       1.0560      1.00000
    244       1.1128      1.00000
    245       1.1466      1.00000
    246       1.1755      1.00000
    247       1.2271      1.00000
    248       1.3797      1.00000
    249       1.7067      0.00000
    250       2.1752      0.00000
    251       2.4664      0.00000
    252       3.0772      0.00000
    253       3.1983      0.00000
    254       3.5758      0.00000
```

The mean potential at the atoms differs from the perfect cell's so that +0.430 eV is added to each, and the perfect cell's highest filled level, 1.755 eV, is taken away. The shares are from VASP's projections on the atoms.

| Spin | Band | Level (eV) | Filling | Atoms spanned | Largest shares |
|---|---|---|---|---|---|
| up | 254 | 0.03 | 1.00 | 17.7 | O17 11%, O33 11%, O7 9% |
| up | 255 | 1.12 | 0.00 | 10.8 | Bi68 21%, O22 12%, O20 9% |
| down | 248 | 0.05 | 1.00 | 18.5 | O17 11%, O33 10%, O7 9% |
| down | 249 | 0.38 | 0.00 | 3.3 | O27 49%, O31 25%, O5 5% |
| down | 250 | 0.85 | 0.00 | 1.8 | O5 73%, O27 5%, Cd50 4% |
| down | 251 | 1.14 | 0.00 | 10.9 | Bi68 21%, O22 12%, O20 9% |

VASP's potentials at the atoms were these, in eV.

```
       1 -76.0805       2 -75.8066       3 -76.0150       4 -75.9812       5 -76.8050
       6 -76.0217       7 -75.8263       8 -80.0328       9 -76.2581      10 -79.5396
      11 -75.7617      12 -80.0222      13 -75.8866      14 -76.0131      15 -75.5337
      16 -75.6700      17 -75.8136      18 -79.5534      19 -76.1104      20 -76.2655
      21 -76.5411      22 -76.7165      23 -75.5575      24 -76.0592      25 -76.1983
      26 -79.8915      27 -76.9273      28 -79.5528      29 -75.7577      30 -79.9118
      31 -76.4153      32 -75.9347      33 -75.4512      34 -75.4358      35 -76.4021
      36 -79.5482      37 -80.3624      38 -80.2795      39 -80.4776      40 -80.2139
      41 -80.6001      42 -79.9261      43 -80.3839      44 -80.2263      45 -80.4447
      46 -80.1933      47 -80.3643      48 -81.0096      49 -42.8455      50 -43.2642
      51 -43.0067      52 -42.7317      53 -42.9408      54 -43.0078      55 -43.1576
      56 -43.0992      57 -42.6940      58 -42.6549      59-100.0764      60-100.1819
      61 -69.1893      62 -69.1730      63 -69.2586      64 -69.1842      65 -69.3519
      66 -69.0496      67 -69.3234      68 -69.9320      69 -69.2318      70 -69.2372
      71 -69.2712
```

The point-charge model gives +0.123 eV for the images. Beyond 4.77 Å the 43 far atoms' potentials differ from the model's by +0.473 V, with a scatter of 0.224 V. So E_corr = 0.123 − (+1)(0.473) = −0.350 eV.

E_defect − E_perfect = −1285.5932 − (−1349.2039) = 63.611 eV.

With the second sampling of k the same atoms gave this.

```
   1 F= -.12856138E+04 E0= -.12856138E+04  d E =-.472663E-23  mag=     6.0000
```

There the difference is −1285.6137 − (−1349.2134) = 63.600 eV. The error bar is √(0.011² + 0.224² + 0.002²), which is rounded to 0.23 eV.

Against the pure elements, with E_F = 0, E_f = 63.611 + (−0.350) + (−58.217) + (+1)(1.828) = 6.87 ± 0.23 eV. It becomes 6.87 + (−3.70) = 3.18 eV when fixed by the rival phases.

##### Charge 0

VASP printed this energy after each step of the relaxation, in eV, and then these last iterations.

```
   1 F= -.12781777E+04 E0= -.12781733E+04  d E =-.871604E-02  mag=     8.8014
   1 F= -.12808055E+04 E0= -.12808046E+04  d E =-.128081E+04  mag=     8.9429
   2 F= -.12831093E+04 E0= -.12831093E+04  d E =-.128311E+04  mag=     9.0000
   3 F= -.12833101E+04 E0= -.12833101E+04  d E =-.128331E+04  mag=     9.0000
   4 F= -.12839822E+04 E0= -.12839822E+04  d E =-.128398E+04  mag=     9.0000
   5 F= -.12841061E+04 E0= -.12841061E+04  d E =-.128411E+04  mag=     9.0000
   6 F= -.12842124E+04 E0= -.12842124E+04  d E =-.128421E+04  mag=     9.0000
   7 F= -.12842551E+04 E0= -.12842551E+04  d E =-.128426E+04  mag=     9.0000
   8 F= -.12842711E+04 E0= -.12842711E+04  d E =-.128427E+04  mag=     9.0000
   9 F= -.12842798E+04 E0= -.12842798E+04  d E =-.128428E+04  mag=     9.0000
  10 F= -.12842880E+04 E0= -.12842880E+04  d E =-.128429E+04  mag=     9.0000
  11 F= -.12842942E+04 E0= -.12842942E+04  d E =-.128429E+04  mag=     9.0000
  12 F= -.12843023E+04 E0= -.12843023E+04  d E =-.128430E+04  mag=     9.0000
  13 F= -.12843082E+04 E0= -.12843082E+04  d E =-.128431E+04  mag=     9.0000
  14 F= -.12843171E+04 E0= -.12843171E+04  d E =-.128432E+04  mag=     9.0000
  15 F= -.12843216E+04 E0= -.12843216E+04  d E =-.128432E+04  mag=     9.0000
  16 F= -.12842302E+04 E0= -.12842302E+04  d E =-.128423E+04  mag=     9.0000
  17 F= -.12843366E+04 E0= -.12843366E+04  d E =-.128434E+04  mag=     9.0000
  18 F= -.12843437E+04 E0= -.12843437E+04  d E =-.128434E+04  mag=     9.0000
  19 F= -.12843483E+04 E0= -.12843483E+04  d E =-.128435E+04  mag=     9.0000
  20 F= -.12843512E+04 E0= -.12843512E+04  d E =-.128435E+04  mag=     9.0000
   1 F= -.12843530E+04 E0= -.12843530E+04  d E =-.427192E-17  mag=     9.0000

       N       E                     dE             d eps       ncg     rms          rms(c)
DAV:   1    -0.128435301751E+04   -0.12844E+04   -0.22905E-04   592   0.387E-02    0.169E-02
DAV:   2    -0.128435302415E+04   -0.66420E-05   -0.48259E-05   544   0.231E-02    0.190E-02
DAV:   3    -0.128435302369E+04    0.45344E-06   -0.14457E-05   544   0.131E-02
   1 F= -.12843530E+04 E0= -.12843530E+04  d E =-.427192E-17  mag=     9.0000

  free  energy   TOTEN  =     -1284.35302369 eV
  energy  without entropy=    -1284.35302369  energy(sigma->0) =    -1284.35302369
```

It has 5 holes more than the nominal charges would give. It started from PET-MAD's structure, with the bonds round one or two ions bent to hold the extra charge, slightly shaken. In 22 steps F fell by 6.18 eV, E0 ended at −1284.3530 eV, and the largest force ended at 0.150 eV/Å. The cell's moment is 9.00 μB, against 8.00 without the defect. The relaxation and the second sampling of k took 38 min of wall time on 16 CPU cores.

Its atoms are O 1 to 36, F 37 to 48, Cd 49 to 58, Pb 59 to 60 and Bi 61 to 71. These are the relaxed atoms nearest to the defect, and any others that moved far, with the moments that VASP found in their spheres.

| Atom | From the defect (Å) | Offset x, y, z (Å) | Moved (Å) | Moment (μB) |
|---|---|---|---|---|
| O27 | 2.00 | −0.70 −1.62 0.96 | 0.44 | 0.01 |
| O5 | 2.39 | 1.76 −1.51 −0.59 | 0.27 | 0.74 |
| F42 | 2.42 | −1.36 −0.16 −2.00 | 0.15 | 0.00 |
| F40 | 2.87 | −0.53 2.82 0.09 | 0.30 | 0.00 |
| O22 | 2.99 | 1.16 −0.12 2.76 | 0.76 | 0.00 |
| F39 | 3.05 | −2.13 0.95 1.96 | 0.77 | 0.01 |
| Cd56 | 3.07 | 0.07 −3.01 −0.62 | 0.42 | 0.00 |
| O26 | 3.08 | 1.53 1.60 −2.14 | 0.16 | 0.84 |
| Cd50 | 3.29 | 2.66 −1.34 1.40 | 0.37 | 0.01 |
| Bi69 | 3.29 | −0.37 2.30 2.33 | 0.37 | 0.00 |
| Cd55 | 3.39 | −2.81 −1.44 1.24 | 0.25 | 0.00 |
| Bi65 | 3.54 | −0.04 −2.07 2.87 | 0.15 | 0.00 |
| O36 | 3.56 | 2.36 2.63 0.46 | 0.13 | 0.85 |
| Cd53 | 4.04 | 2.60 −1.67 −2.60 | 0.05 | 0.01 |
| O1 | 4.40 | −1.80 −1.35 3.78 | 0.38 | 0.00 |
| F46 | 5.04 | −0.05 −5.04 0.09 | 0.31 | 0.01 |
| O25 | 5.15 | 1.30 2.37 4.38 | 0.51 | 0.00 |
| O6 | 5.32 | 0.92 −2.21 4.75 | 0.37 | 0.00 |
| O35 | 6.01 | 0.83 0.23 5.94 | 0.38 | 0.00 |
| O3 | 6.05 | 0.49 0.79 −5.98 | 0.34 | 0.01 |

VASP's levels round the last filled one were these, in eV.

```
 spin component 1
 k-point     1 :       0.2300    0.2280   -0.1670
  band No.  band energies     occupation
    251       1.0602      1.00000
    252       1.1194      1.00000
    253       1.1788      1.00000
    254       1.1914      1.00000
    255       1.2589      1.00000
    256       1.4061      1.00000
    257       2.5331      0.00000
    258       3.6822      0.00000
    259       3.9358      0.00000
    260       4.1280      0.00000
    261       4.2813      0.00000
    262       5.3033      0.00000
 spin component 2
 k-point     1 :       0.2300    0.2280   -0.1670
  band No.  band energies     occupation
    242       1.0714      1.00000
    243       1.1145      1.00000
    244       1.1832      1.00000
    245       1.2127      1.00000
    246       1.2616      1.00000
    247       1.4132      1.00000
    248       2.2122      0.00000
    249       2.5337      0.00000
    250       2.9683      0.00000
    251       3.0458      0.00000
    252       3.1337      0.00000
    253       3.1815      0.00000
```

The mean potential at the atoms differs from the perfect cell's so that +0.398 eV is added to each, and the perfect cell's highest filled level, 1.755 eV, is taken away. The shares are from VASP's projections on the atoms.

| Spin | Band | Level (eV) | Filling | Atoms spanned | Largest shares |
|---|---|---|---|---|---|
| up | 256 | 0.05 | 1.00 | 17.9 | O33 11%, O17 11%, O7 10% |
| up | 257 | 1.18 | 0.00 | 10.1 | Bi68 22%, O22 14%, O21 9% |
| down | 247 | 0.06 | 1.00 | 19 | O17 11%, O7 10%, O33 10% |
| down | 248 | 0.85 | 0.00 | 1.6 | O5 79%, Cd53 3%, Cd50 3% |
| down | 249 | 1.18 | 0.00 | 10.2 | Bi68 22%, O22 14%, O21 9% |

E_defect − E_perfect = −1284.3530 − (−1349.2039) = 64.851 eV.

With the second sampling of k the same atoms gave this.

```
   1 F= -.12843734E+04 E0= -.12843734E+04  d E =-.205739E-20  mag=     9.0000
```

There the difference is −1284.3734 − (−1349.2134) = 64.840 eV. The error bar is √(0.011² + 0.009²), which is rounded to 0.02 eV.

Against the pure elements, with E_F = 0, E_f = 64.851 + (−58.217) = 6.63 ± 0.02 eV. It becomes 6.63 + (−3.70) = 2.94 eV when fixed by the rival phases.

##### Charge −1

VASP printed this energy after each step of the relaxation, in eV, and then these last iterations.

```
   1 F= -.12777948E+04 E0= -.12777948E+04  d E =-.361742E-15  mag=    10.0003
   1 F= -.12806272E+04 E0= -.12806272E+04  d E =-.128063E+04  mag=    10.0037
   2 F= -.12815633E+04 E0= -.12815633E+04  d E =-.128156E+04  mag=    10.0001
   3 F= -.12819035E+04 E0= -.12819035E+04  d E =-.128190E+04  mag=    10.0015
   4 F= -.12820762E+04 E0= -.12820762E+04  d E =-.128208E+04  mag=     9.9978
   5 F= -.12821648E+04 E0= -.12821648E+04  d E =-.128216E+04  mag=     9.9999
   6 F= -.12822138E+04 E0= -.12822138E+04  d E =-.128221E+04  mag=     9.9996
   7 F= -.12822348E+04 E0= -.12822348E+04  d E =-.128223E+04  mag=    10.0000
   8 F= -.12822528E+04 E0= -.12822528E+04  d E =-.128225E+04  mag=    10.0008
   9 F= -.12822636E+04 E0= -.12822636E+04  d E =-.128226E+04  mag=     9.9996
  10 F= -.12822685E+04 E0= -.12822685E+04  d E =-.128227E+04  mag=     9.9998
  11 F= -.12822712E+04 E0= -.12822712E+04  d E =-.128227E+04  mag=    10.0004
  12 F= -.12822725E+04 E0= -.12822725E+04  d E =-.128227E+04  mag=     9.9997
  13 F= -.12822737E+04 E0= -.12822737E+04  d E =-.128227E+04  mag=    10.0002
  14 F= -.12822740E+04 E0= -.12822740E+04  d E =-.128227E+04  mag=    10.0008
  15 F= -.12822744E+04 E0= -.12822744E+04  d E =-.128227E+04  mag=    10.0001
  16 F= -.12822751E+04 E0= -.12822751E+04  d E =-.128228E+04  mag=     9.9994
  17 F= -.12822758E+04 E0= -.12822758E+04  d E =-.128228E+04  mag=    10.0000
  18 F= -.12822764E+04 E0= -.12822764E+04  d E =-.128228E+04  mag=    10.0000
   1 F= -.12822758E+04 E0= -.12822758E+04  d E =-.389743E-26  mag=    10.0000

       N       E                     dE             d eps       ncg     rms          rms(c)
...
DAV:   6    -0.128227783608E+04   -0.10968E-02   -0.32910E-02  1344   0.511E-01    0.522E-01
DAV:   7    -0.128227705928E+04    0.77680E-03   -0.97467E-03  1288   0.275E-01    0.386E-01
DAV:   8    -0.128227626624E+04    0.79304E-03   -0.54570E-03  1224   0.258E-01    0.181E-01
DAV:   9    -0.128227600871E+04    0.25753E-03   -0.23840E-03  1288   0.181E-01    0.111E-01
DAV:  10    -0.128227580908E+04    0.19963E-03   -0.12003E-03  1088   0.163E-01    0.528E-02
DAV:  11    -0.128227577365E+04    0.35430E-04   -0.44929E-04   800   0.672E-02
   1 F= -.12822758E+04 E0= -.12822758E+04  d E =-.389743E-26  mag=    10.0000

  free  energy   TOTEN  =     -1282.27577365 eV
  energy  without entropy=    -1282.27577365  energy(sigma->0) =    -1282.27577365
```

It has 4 holes more than the nominal charges would give. It started from the perfect crystal's positions, with the bonds round one or two ions bent to hold the extra charge, slightly shaken. In 20 steps F fell by 4.48 eV, E0 ended at −1282.2758 eV, and the largest force ended at 0.117 eV/Å. The cell's moment is 10.00 μB, against 8.00 without the defect. The relaxation and the second sampling of k took 38 min of wall time on 16 CPU cores.

Its atoms are O 1 to 36, F 37 to 48, Cd 49 to 58, Pb 59 to 60 and Bi 61 to 71. These are the relaxed atoms nearest to the defect, and any others that moved far, with the moments that VASP found in their spheres.

| Atom | From the defect (Å) | Offset x, y, z (Å) | Moved (Å) | Moment (μB) |
|---|---|---|---|---|
| O27 | 2.10 | −0.75 −1.78 0.83 | 0.28 | 0.05 |
| O5 | 2.46 | 1.74 −1.62 −0.63 | 0.25 | 0.74 |
| F42 | 2.48 | −1.39 −0.20 −2.05 | 0.19 | 0.00 |
| O22 | 2.75 | 1.06 −0.20 2.54 | 0.54 | 0.26 |
| F40 | 2.79 | −0.49 2.75 0.05 | 0.26 | 0.01 |
| F39 | 3.00 | −2.12 0.92 1.92 | 0.76 | 0.01 |
| O26 | 3.06 | 1.55 1.54 −2.14 | 0.18 | 0.83 |
| Cd56 | 3.23 | 0.08 −3.15 −0.69 | 0.32 | 0.00 |
| Bi69 | 3.24 | −0.33 2.23 2.33 | 0.36 | 0.00 |
| Cd50 | 3.28 | 2.65 −1.39 1.35 | 0.36 | 0.00 |
| Cd55 | 3.43 | −2.83 −1.51 1.20 | 0.21 | 0.00 |
| Bi65 | 3.46 | −0.06 −2.07 2.78 | 0.09 | −0.01 |
| O36 | 3.58 | 2.40 2.62 0.46 | 0.11 | 0.85 |
| Cd53 | 4.09 | 2.61 −1.73 −2.63 | 0.06 | 0.01 |
| O25 | 5.18 | 1.24 2.45 4.39 | 0.36 | 0.10 |

VASP's levels round the last filled one were these, in eV.

```
 spin component 1
 k-point     1 :       0.2300    0.2280   -0.1670
  band No.  band energies     occupation
    252       1.1610      1.00000
    253       1.1925      1.00000
    254       1.2157      1.00000
    255       1.2714      1.00000
    256       1.4183      1.00000
    257       1.6546      1.00000
    258       3.7606      0.00000
    259       3.9223      0.00000
    260       4.2340      0.00000
    261       4.3536      0.00000
    262       5.2767      0.00000
    263       5.5227      0.00000
 spin component 2
 k-point     1 :       0.2300    0.2280   -0.1670
  band No.  band energies     occupation
    242       1.1252      1.00000
    243       1.1843      1.00000
    244       1.2222      1.00000
    245       1.2731      1.00000
    246       1.3029      1.00000
    247       1.4461      1.00000
    248       2.2091      0.00000
    249       2.2515      0.00000
    250       2.8861      0.00000
    251       2.9908      0.00000
    252       3.0597      0.00000
    253       3.1452      0.00000
```

The mean potential at the atoms differs from the perfect cell's so that +0.356 eV is added to each, and the perfect cell's highest filled level, 1.755 eV, is taken away. The shares are from VASP's projections on the atoms.

| Spin | Band | Level (eV) | Filling | Atoms spanned | Largest shares |
|---|---|---|---|---|---|
| up | 257 | 0.26 | 1.00 | 11 | Bi68 19%, O22 14%, O25 10% |
| up | 258 | 2.36 | 0.00 | 13.5 | Bi70 19%, O34 9%, O19 9% |
| down | 247 | 0.05 | 1.00 | 21.4 | O7 10%, O17 9%, O4 8% |
| down | 248 | 0.81 | 0.00 | 1.6 | O5 78%, Cd53 3%, Cd50 3% |
| down | 249 | 0.85 | 0.00 | 8.7 | O22 22%, Bi68 19%, O21 10% |

VASP's potentials at the atoms were these, in eV.

```
       1 -75.9413       2 -75.6998       3 -75.8999       4 -75.8762       5 -76.7149
       6 -75.9354       7 -75.7960       8 -80.2014       9 -76.1937      10 -79.6190
      11 -75.6311      12 -80.1888      13 -75.7507      14 -76.0458      15 -75.5736
      16 -75.4931      17 -75.7659      18 -79.6204      19 -75.9822      20 -75.8189
      21 -76.3051      22 -76.2266      23 -75.5403      24 -75.9865      25 -75.9616
      26 -80.0799      27 -75.6033      28 -79.7378      29 -75.6402      30 -80.0824
      31 -75.7597      32 -75.9483      33 -75.4465      34 -75.3720      35 -76.0772
      36 -79.7304      37 -80.4786      38 -80.3558      39 -80.4350      40 -80.1638
      41 -80.4848      42 -79.8809      43 -80.4590      44 -80.3530      45 -80.3626
      46 -80.0415      47 -80.4530      48 -80.8930      49 -42.8808      50 -43.1971
      51 -43.1173      52 -42.8542      53 -43.0572      54 -42.8885      55 -43.0345
      56 -43.0310      57 -42.8294      58 -42.7192      59-100.1325      60-100.1356
      61 -69.1663      62 -69.0618      63 -69.0329      64 -69.2067      65 -69.0808
      66 -69.0536      67 -69.2490      68 -69.4599      69 -69.1539      70 -69.1901
      71 -69.2345
```

The point-charge model gives +0.123 eV for the images. Beyond 4.77 Å the 43 far atoms' potentials differ from the model's by +0.313 V, with a scatter of 0.126 V. So E_corr = 0.123 − (−1)(0.313) = +0.437 eV.

E_defect − E_perfect = −1282.2758 − (−1349.2039) = 66.928 eV.

With the second sampling of k the same atoms gave this.

```
   1 F= -.12822926E+04 E0= -.12822926E+04  d E =-.146425E-28  mag=    10.0000
```

There the difference is −1282.2926 − (−1349.2134) = 66.921 eV. The error bar is √(0.007² + 0.126² + 0.003²), which is rounded to 0.13 eV.

Against the pure elements, with E_F = 0, E_f = 66.928 + (0.437) + (−58.217) + (−1)(1.828) = 7.32 ± 0.13 eV. It becomes 7.32 + (−3.70) = 3.62 eV when fixed by the rival phases.

##### Charge −2

VASP printed this energy after each step of the relaxation, in eV, and then these last iterations.

```
   1 F= -.12753527E+04 E0= -.12753504E+04  d E =-.465140E-02  mag=     9.0000
   1 F= -.12790830E+04 E0= -.12790830E+04  d E =-.127908E+04  mag=     9.0000
   2 F= -.12798689E+04 E0= -.12798683E+04  d E =-.127987E+04  mag=     9.0000
   3 F= -.12800976E+04 E0= -.12800976E+04  d E =-.128010E+04  mag=     9.0000
   4 F= -.12802290E+04 E0= -.12802290E+04  d E =-.128023E+04  mag=     9.0000
   5 F= -.12802789E+04 E0= -.12802789E+04  d E =-.128028E+04  mag=     9.0000
   6 F= -.12803088E+04 E0= -.12803088E+04  d E =-.128031E+04  mag=     9.0000
   7 F= -.12803234E+04 E0= -.12803234E+04  d E =-.128032E+04  mag=     9.0000
   8 F= -.12803364E+04 E0= -.12803364E+04  d E =-.128034E+04  mag=     9.0000
   9 F= -.12803386E+04 E0= -.12803386E+04  d E =-.128034E+04  mag=     9.0000
  10 F= -.12803429E+04 E0= -.12803429E+04  d E =-.128034E+04  mag=     9.0000
  11 F= -.12803445E+04 E0= -.12803445E+04  d E =-.128034E+04  mag=     9.0000
  12 F= -.12798569E+04 E0= -.12798569E+04  d E =-.127986E+04  mag=     9.0000
  13 F= -.12803290E+04 E0= -.12803290E+04  d E =-.128033E+04  mag=     9.0000
  14 F= -.12803426E+04 E0= -.12803426E+04  d E =-.128034E+04  mag=     9.0000
  15 F= -.12803482E+04 E0= -.12803482E+04  d E =-.128035E+04  mag=     9.0000
  16 F= -.12803528E+04 E0= -.12803528E+04  d E =-.128035E+04  mag=     9.0000
  17 F= -.12803531E+04 E0= -.12803531E+04  d E =-.128035E+04  mag=     9.0000
  18 F= -.12803532E+04 E0= -.12803532E+04  d E =-.128035E+04  mag=     9.0000
  19 F= -.12798333E+04 E0= -.12798333E+04  d E =-.127983E+04  mag=     9.0000
  20 F= -.12803313E+04 E0= -.12803313E+04  d E =-.128033E+04  mag=     9.0000
  21 F= -.12803532E+04 E0= -.12803532E+04  d E =-.128035E+04  mag=     9.0000
  22 F= -.12803529E+04 E0= -.12803529E+04  d E =-.128035E+04  mag=     9.0000
   1 F= -.12803553E+04 E0= -.12803553E+04  d E =-.619092E-20  mag=     9.0000

       N       E                     dE             d eps       ncg     rms          rms(c)
DAV:   1    -0.128035528129E+04   -0.12804E+04   -0.28727E-04   592   0.413E-02    0.167E-02
DAV:   2    -0.128035528340E+04   -0.21085E-05   -0.56754E-05   592   0.249E-02    0.186E-02
DAV:   3    -0.128035528619E+04   -0.27935E-05   -0.16840E-05   568   0.138E-02
   1 F= -.12803553E+04 E0= -.12803553E+04  d E =-.619092E-20  mag=     9.0000

  free  energy   TOTEN  =     -1280.35528619 eV
  energy  without entropy=    -1280.35528619  energy(sigma->0) =    -1280.35528619
```

It has 3 holes more than the nominal charges would give. It started from the perfect crystal's positions, with the bonds round one or two ions bent to hold the extra charge, slightly shaken. In 24 steps F fell by 5.00 eV, E0 ended at −1280.3553 eV, and the largest force ended at 0.058 eV/Å. The cell's moment is 9.00 μB, against 8.00 without the defect. The relaxation and the second sampling of k took 72 min of wall time on 16 CPU cores.

Its atoms are O 1 to 36, F 37 to 48, Cd 49 to 58, Pb 59 to 60 and Bi 61 to 71. These are the relaxed atoms nearest to the defect, and any others that moved far, with the moments that VASP found in their spheres.

| Atom | From the defect (Å) | Offset x, y, z (Å) | Moved (Å) | Moment (μB) |
|---|---|---|---|---|
| O27 | 2.23 | −0.84 −1.93 0.74 | 0.10 | 0.04 |
| O5 | 2.51 | 1.72 −1.71 −0.65 | 0.27 | 0.73 |
| F42 | 2.52 | −1.42 −0.16 −2.07 | 0.24 | 0.00 |
| O22 | 2.54 | 0.95 −0.22 2.35 | 0.34 | 0.00 |
| F40 | 2.77 | −0.47 2.73 0.06 | 0.24 | 0.00 |
| F39 | 3.02 | −2.12 0.95 1.94 | 0.78 | 0.01 |
| O26 | 3.07 | 1.54 1.54 −2.16 | 0.17 | 0.83 |
| Cd50 | 3.22 | 2.61 −1.35 1.32 | 0.38 | 0.00 |
| Bi69 | 3.27 | −0.28 2.21 2.39 | 0.34 | 0.00 |
| Cd56 | 3.32 | 0.07 −3.24 −0.75 | 0.25 | 0.00 |
| Bi65 | 3.36 | −0.09 −2.01 2.69 | 0.11 | 0.00 |
| Cd55 | 3.46 | −2.88 −1.52 1.17 | 0.18 | 0.00 |
| O36 | 3.60 | 2.41 2.62 0.47 | 0.10 | 0.85 |
| Cd53 | 4.11 | 2.61 −1.75 −2.65 | 0.10 | 0.01 |

VASP's levels round the last filled one were these, in eV.

```
 spin component 1
 k-point     1 :       0.2300    0.2280   -0.1670
  band No.  band energies     occupation
    252       1.2105      1.00000
    253       1.2508      1.00000
    254       1.3321      1.00000
    255       1.3949      1.00000
    256       1.4530      1.00000
    257       1.6682      1.00000
    258       3.7987      0.00000
    259       4.0484      0.00000
    260       4.3232      0.00000
    261       4.5104      0.00000
    262       5.3256      0.00000
    263       5.5194      0.00000
 spin component 2
 k-point     1 :       0.2300    0.2280   -0.1670
  band No.  band energies     occupation
    243       1.2233      1.00000
    244       1.2724      1.00000
    245       1.3249      1.00000
    246       1.4043      1.00000
    247       1.4622      1.00000
    248       1.6750      1.00000
    249       2.1833      0.00000
    250       2.8264      0.00000
    251       2.9383      0.00000
    252       3.0153      0.00000
    253       3.1129      0.00000
    254       3.3196      0.00000
```

The mean potential at the atoms differs from the perfect cell's so that +0.317 eV is added to each, and the perfect cell's highest filled level, 1.755 eV, is taken away. The shares are from VASP's projections on the atoms.

| Spin | Band | Level (eV) | Filling | Atoms spanned | Largest shares |
|---|---|---|---|---|---|
| up | 257 | 0.23 | 1.00 | 8.9 | O22 25%, Bi68 14%, O25 9% |
| up | 258 | 2.36 | 0.00 | 10.7 | Bi70 22%, O34 11%, O19 9% |
| down | 248 | 0.24 | 1.00 | 8.9 | O22 25%, Bi68 14%, O25 9% |
| down | 249 | 0.75 | 0.00 | 1.6 | O5 79%, Cd53 3%, O27 3% |
| down | 250 | 1.39 | 0.00 | 2.6 | O12 45%, O8 43%, O10 3% |

VASP's potentials at the atoms were these, in eV.

```
       1 -75.9433       2 -75.6902       3 -75.8325       4 -75.8458       5 -76.7099
       6 -75.8407       7 -75.7934       8 -80.2587       9 -76.2200      10 -79.7308
      11 -75.4895      12 -80.2486      13 -75.6669      14 -76.0125      15 -75.5369
      16 -75.4118      17 -75.7278      18 -79.7325      19 -75.9787      20 -75.6018
      21 -76.0820      22 -75.4268      23 -75.5486      24 -75.9326      25 -75.6568
      26 -80.1070      27 -75.4143      28 -79.8322      29 -75.5747      30 -80.1142
      31 -75.7171      32 -75.9184      33 -75.4155      34 -75.3619      35 -75.8407
      36 -79.8196      37 -80.5371      38 -80.4325      39 -80.4031      40 -80.0747
      41 -80.4093      42 -79.8667      43 -80.5425      44 -80.3729      45 -80.3766
      46 -80.0958      47 -80.5307      48 -80.8648      49 -42.8674      50 -43.1626
      51 -43.1793      52 -42.8652      53 -43.1012      54 -42.8633      55 -42.9961
      56 -43.0616      57 -42.8874      58 -42.7517      59-100.1163      60-100.0588
      61 -69.1350      62 -69.0382      63 -69.0131      64 -69.2515      65 -68.9551
      66 -69.0320      67 -69.1600      68 -69.1524      69 -69.0894      70 -69.1986
      71 -69.1714
```

The point-charge model gives +0.493 eV for the images. Beyond 4.77 Å the 42 far atoms' potentials differ from the model's by +0.226 V, with a scatter of 0.117 V. So E_corr = 0.493 − (−2)(0.226) = +0.945 eV.

E_defect − E_perfect = −1280.3553 − (−1349.2039) = 68.849 eV.

With the second sampling of k the same atoms gave this.

```
   1 F= -.12803676E+04 E0= -.12803676E+04  d E =-.352041E-12  mag=     9.0000
```

There the difference is −1280.3676 − (−1349.2134) = 68.846 eV. The error bar is √(0.003² + 0.234² + 0.002²), which is rounded to 0.24 eV.

Against the pure elements, with E_F = 0, E_f = 68.849 + (0.945) + (−58.217) + (−2)(1.828) = 7.92 ± 0.24 eV. It becomes 7.92 + (−3.70) = 4.22 eV when fixed by the rival phases.

##### Charge −3

VASP printed this energy after each step of the relaxation, in eV, and then these last iterations.

```
   1 F= -.12731294E+04 E0= -.12731286E+04  d E =-.156831E-02  mag=     8.0000
   1 F= -.12770866E+04 E0= -.12770847E+04  d E =-.127709E+04  mag=     8.0000
   2 F= -.12771541E+04 E0= -.12771541E+04  d E =-.127715E+04  mag=     8.0000
   3 F= -.12776804E+04 E0= -.12776804E+04  d E =-.127768E+04  mag=     8.0000
   4 F= -.12779939E+04 E0= -.12779939E+04  d E =-.127799E+04  mag=     8.0000
   5 F= -.12781169E+04 E0= -.12781169E+04  d E =-.127812E+04  mag=     8.0000
   6 F= -.12782135E+04 E0= -.12782135E+04  d E =-.127821E+04  mag=     8.0000
   7 F= -.12782731E+04 E0= -.12782731E+04  d E =-.127827E+04  mag=     8.0000
   8 F= -.12783140E+04 E0= -.12783140E+04  d E =-.127831E+04  mag=     8.0000
   9 F= -.12783395E+04 E0= -.12783395E+04  d E =-.127834E+04  mag=     8.0000
  10 F= -.12783572E+04 E0= -.12783572E+04  d E =-.127836E+04  mag=     8.0000
  11 F= -.12783684E+04 E0= -.12783684E+04  d E =-.127837E+04  mag=     8.0000
  12 F= -.12783760E+04 E0= -.12783760E+04  d E =-.127838E+04  mag=     8.0000
  13 F= -.12783801E+04 E0= -.12783801E+04  d E =-.127838E+04  mag=     8.0000
  14 F= -.12783816E+04 E0= -.12783816E+04  d E =-.127838E+04  mag=     8.0000
  15 F= -.12783808E+04 E0= -.12783808E+04  d E =-.127838E+04  mag=     8.0000
  16 F= -.12783834E+04 E0= -.12783834E+04  d E =-.127838E+04  mag=     8.0000
  17 F= -.12783836E+04 E0= -.12783836E+04  d E =-.127838E+04  mag=     8.0000
  18 F= -.12783853E+04 E0= -.12783853E+04  d E =-.127839E+04  mag=     8.0000
   1 F= -.12783860E+04 E0= -.12783860E+04  d E =-.323918E-40  mag=     8.0000

       N       E                     dE             d eps       ncg     rms          rms(c)
DAV:   1    -0.127838597453E+04   -0.12784E+04   -0.17581E-04   592   0.302E-02    0.113E-02
DAV:   2    -0.127838597802E+04   -0.34858E-05   -0.27163E-05   544   0.169E-02    0.120E-02
DAV:   3    -0.127838597895E+04   -0.92723E-06   -0.78040E-06   544   0.926E-03
   1 F= -.12783860E+04 E0= -.12783860E+04  d E =-.323918E-40  mag=     8.0000

  free  energy   TOTEN  =     -1278.38597895 eV
  energy  without entropy=    -1278.38597895  energy(sigma->0) =    -1278.38597895
```

It has 2 holes more than the nominal charges would give. It started from the perfect crystal's positions, with the bonds round one or two ions bent to hold the extra charge, slightly shaken. In 20 steps F fell by 5.26 eV, E0 ended at −1278.3860 eV, and the largest force ended at 0.032 eV/Å. The cell's moment is 8.00 μB, against 8.00 without the defect. The relaxation and the second sampling of k took 67 min of wall time on 16 CPU cores.

Its atoms are O 1 to 36, F 37 to 48, Cd 49 to 58, Pb 59 to 60 and Bi 61 to 71. These are the relaxed atoms nearest to the defect, and any others that moved far, with the moments that VASP found in their spheres.

| Atom | From the defect (Å) | Offset x, y, z (Å) | Moved (Å) | Moment (μB) |
|---|---|---|---|---|
| O27 | 2.32 | −0.88 −1.99 0.80 | 0.17 | 0.01 |
| O5 | 2.46 | 1.70 −1.62 −0.74 | 0.22 | 0.04 |
| F42 | 2.55 | −1.49 −0.10 −2.07 | 0.29 | 0.00 |
| O22 | 2.56 | 0.95 −0.22 2.37 | 0.35 | 0.00 |
| F40 | 2.79 | −0.45 2.75 0.07 | 0.23 | 0.00 |
| O26 | 3.00 | 1.53 1.48 −2.11 | 0.24 | 0.84 |
| F39 | 3.06 | −2.14 0.97 1.97 | 0.82 | 0.01 |
| Cd50 | 3.09 | 2.55 −1.32 1.14 | 0.40 | 0.00 |
| Cd56 | 3.23 | 0.23 −3.14 −0.75 | 0.25 | 0.00 |
| Bi69 | 3.30 | −0.28 2.24 2.41 | 0.30 | 0.00 |
| Bi65 | 3.37 | −0.09 −2.01 2.71 | 0.10 | 0.00 |
| Cd55 | 3.51 | −2.90 −1.58 1.19 | 0.11 | 0.00 |
| O36 | 3.63 | 2.43 2.65 0.48 | 0.09 | 0.85 |
| Cd53 | 4.08 | 2.63 −1.75 −2.59 | 0.08 | 0.00 |

VASP's levels round the last filled one were these, in eV.

```
 spin component 1
 k-point     1 :       0.2300    0.2280   -0.1670
  band No.  band energies     occupation
    252       1.3351      1.00000
    253       1.3862      1.00000
    254       1.5568      1.00000
    255       1.6675      1.00000
    256       1.7520      1.00000
    257       1.9722      1.00000
    258       3.7411      0.00000
    259       4.0184      0.00000
    260       4.3059      0.00000
    261       4.4970      0.00000
    262       5.2895      0.00000
    263       5.4463      0.00000
 spin component 2
 k-point     1 :       0.2300    0.2280   -0.1670
  band No.  band energies     occupation
    244       1.3355      1.00000
    245       1.3913      1.00000
    246       1.5662      1.00000
    247       1.6847      1.00000
    248       1.7690      1.00000
    249       2.0402      1.00000
    250       2.8142      0.00000
    251       2.9317      0.00000
    252       2.9972      0.00000
    253       3.1000      0.00000
    254       3.2887      0.00000
    255       3.4096      0.00000
```

The mean potential at the atoms differs from the perfect cell's so that +0.297 eV is added to each, and the perfect cell's highest filled level, 1.755 eV, is taken away. The shares are from VASP's projections on the atoms.

| Spin | Band | Level (eV) | Filling | Atoms spanned | Largest shares |
|---|---|---|---|---|---|
| up | 255 | 0.21 | 1.00 | 8.5 | O5 28%, O27 13%, O22 10% |
| up | 256 | 0.29 | 1.00 | 9.3 | O5 26%, O22 13%, Cd53 9% |
| up | 257 | 0.51 | 1.00 | 1.7 | O5 75%, Cd53 5%, Cd50 4% |
| up | 258 | 2.28 | 0.00 | 10.1 | Bi70 23%, O34 11%, O19 9% |
| down | 246 | 0.11 | 1.00 | 11.6 | O5 22%, O22 12%, O27 7% |
| down | 247 | 0.23 | 1.00 | 8.5 | O5 27%, O27 13%, O22 11% |
| down | 248 | 0.31 | 1.00 | 8.6 | O5 28%, O22 12%, Cd53 10% |
| down | 249 | 0.58 | 1.00 | 1.7 | O5 75%, Cd53 5%, Cd50 4% |
| down | 250 | 1.36 | 0.00 | 2.6 | O12 45%, O8 43%, O10 3% |
| down | 251 | 1.47 | 0.00 | 4.5 | O12 29%, O8 28%, O26 17% |

VASP's potentials at the atoms were these, in eV.

```
       1 -75.9608       2 -75.7595       3 -75.8316       4 -75.9255       5 -74.2222
       6 -75.9162       7 -75.8522       8 -80.2604       9 -76.2098      10 -79.6380
      11 -75.5741      12 -80.2634      13 -75.7649      14 -76.0634      15 -75.6199
      16 -75.4269      17 -75.7699      18 -79.6333      19 -76.0746      20 -75.5821
      21 -76.1237      22 -75.4361      23 -75.6137      24 -76.0315      25 -75.6967
      26 -80.1165      27 -75.2749      28 -79.8785      29 -75.5322      30 -80.1050
      31 -75.7103      32 -76.0042      33 -75.4520      34 -75.4503      35 -75.8732
      36 -79.8653      37 -80.5253      38 -80.0804      39 -80.4412      40 -80.1305
      41 -80.4968      42 -79.9181      43 -80.4733      44 -80.4535      45 -80.4087
      46 -79.9523      47 -80.6172      48 -80.9156      49 -42.9590      50 -42.7944
      51 -43.2865      52 -42.9731      53 -42.5991      54 -42.9699      55 -43.0591
      56 -42.5835      57 -42.8632      58 -42.8462      59-100.2023      60-100.1294
      61 -69.2215      62 -69.1056      63 -69.0441      64 -69.3458      65 -68.9965
      66 -69.0879      67 -69.2371      68 -69.2069      69 -69.1748      70 -69.3076
      71 -69.2680
```

The point-charge model gives +1.110 eV for the images. Beyond 4.77 Å the 43 far atoms' potentials differ from the model's by +0.229 V, with a scatter of 0.125 V. So E_corr = 1.110 − (−3)(0.229) = +1.796 eV.

E_defect − E_perfect = −1278.3860 − (−1349.2039) = 70.818 eV.

With the second sampling of k the same atoms gave this.

```
   1 F= -.12783966E+04 E0= -.12783966E+04  d E =-.266634E-12  mag=     8.0000
```

There the difference is −1278.3966 − (−1349.2134) = 70.817 eV. The error bar is √(0.001² + 0.374² + 0.001²), which is rounded to 0.38 eV.

Against the pure elements, with E_F = 0, E_f = 70.818 + (1.796) + (−58.217) + (−3)(1.828) = 8.91 ± 0.38 eV. It becomes 8.91 + (−3.70) = 5.22 eV when fixed by the rival phases.

##### Charge −4

VASP printed this energy after each step of the relaxation, in eV, and then these last iterations.

```
   1 F= -.12706993E+04 E0= -.12706943E+04  d E =-.998057E-02  mag=     7.0000
   1 F= -.12741917E+04 E0= -.12741882E+04  d E =-.127419E+04  mag=     7.0000
   2 F= -.12744248E+04 E0= -.12744218E+04  d E =-.127442E+04  mag=     7.0000
   3 F= -.12748946E+04 E0= -.12748929E+04  d E =-.127489E+04  mag=     7.0000
   4 F= -.12750740E+04 E0= -.12750729E+04  d E =-.127507E+04  mag=     7.0000
   5 F= -.12752305E+04 E0= -.12752300E+04  d E =-.127523E+04  mag=     7.0000
   6 F= -.12752873E+04 E0= -.12752869E+04  d E =-.127529E+04  mag=     7.0000
   7 F= -.12753413E+04 E0= -.12753412E+04  d E =-.127534E+04  mag=     7.0000
   8 F= -.12753718E+04 E0= -.12753718E+04  d E =-.127537E+04  mag=     7.0000
   9 F= -.12754059E+04 E0= -.12754059E+04  d E =-.127541E+04  mag=     7.0000
  10 F= -.12754259E+04 E0= -.12754259E+04  d E =-.127543E+04  mag=     7.0000
  11 F= -.12754397E+04 E0= -.12754397E+04  d E =-.127544E+04  mag=     7.0000
  12 F= -.12754430E+04 E0= -.12754430E+04  d E =-.127544E+04  mag=     7.0000
  13 F= -.12754576E+04 E0= -.12754576E+04  d E =-.127546E+04  mag=     7.0000
  14 F= -.12754664E+04 E0= -.12754664E+04  d E =-.127547E+04  mag=     7.0000
  15 F= -.12754562E+04 E0= -.12754562E+04  d E =-.127546E+04  mag=     7.0000
  16 F= -.12754824E+04 E0= -.12754824E+04  d E =-.127548E+04  mag=     7.0000
  17 F= -.12751047E+04 E0= -.12751047E+04  d E =-.127510E+04  mag=     7.0000
  18 F= -.12754869E+04 E0= -.12754869E+04  d E =-.127549E+04  mag=     7.0000
  19 F= -.12754920E+04 E0= -.12754920E+04  d E =-.127549E+04  mag=     7.0000
  20 F= -.12754972E+04 E0= -.12754972E+04  d E =-.127550E+04  mag=     7.0000
  21 F= -.12754952E+04 E0= -.12754952E+04  d E =-.127550E+04  mag=     7.0000
  22 F= -.12755044E+04 E0= -.12755044E+04  d E =-.127550E+04  mag=     7.0000
  23 F= -.12755064E+04 E0= -.12755064E+04  d E =-.127551E+04  mag=     7.0000
  24 F= -.12754773E+04 E0= -.12754773E+04  d E =-.127548E+04  mag=     7.0000
  25 F= -.12755087E+04 E0= -.12755087E+04  d E =-.127551E+04  mag=     7.0000
  26 F= -.12754998E+04 E0= -.12754998E+04  d E =-.127550E+04  mag=     7.0000
  27 F= -.12755100E+04 E0= -.12755100E+04  d E =-.127551E+04  mag=     7.0000
  28 F= -.12755106E+04 E0= -.12755106E+04  d E =-.127551E+04  mag=     7.0000
  29 F= -.12755109E+04 E0= -.12755109E+04  d E =-.127551E+04  mag=     7.0000
  30 F= -.12754924E+04 E0= -.12754924E+04  d E =-.127549E+04  mag=     7.0000
   1 F= -.12754939E+04 E0= -.12754939E+04  d E =-.228021E-11  mag=     7.0000
   1 F= -.12755138E+04 E0= -.12755138E+04  d E =-.497669E-09  mag=     7.0000

       N       E                     dE             d eps       ncg     rms          rms(c)
DAV:   1    -0.127551333310E+04   -0.12755E+04   -0.18808E-02   648   0.102E-01    0.886E-01
DAV:   2    -0.127551444701E+04   -0.11139E-02   -0.42238E-03   648   0.899E-02    0.128E+00
DAV:   3    -0.127551382219E+04    0.62482E-03   -0.42964E-04   584   0.582E-02
   1 F= -.12755138E+04 E0= -.12755138E+04  d E =-.497669E-09  mag=     7.0000

  free  energy   TOTEN  =     -1275.51382219 eV
  energy  without entropy=    -1275.51382219  energy(sigma->0) =    -1275.51382219
```

It started from the perfect crystal's positions, with the bonds round one or two ions bent to hold the extra charge, slightly shaken. In 33 steps F fell by 4.81 eV, E0 ended at −1275.5138 eV, and the largest force ended at 0.193 eV/Å. The cell's moment is 7.00 μB, against 8.00 without the defect. The relaxation and the second sampling of k took 114 min of wall time on 16 CPU cores.

Its atoms are O 1 to 36, F 37 to 48, Cd 49 to 58, Pb 59 to 60 and Bi 61 to 71. These are the relaxed atoms nearest to the defect, and any others that moved far, with the moments that VASP found in their spheres.

| Atom | From the defect (Å) | Offset x, y, z (Å) | Moved (Å) | Moment (μB) |
|---|---|---|---|---|
| O27 | 2.29 | −0.86 −1.95 0.85 | 0.20 | 0.01 |
| F42 | 2.43 | −1.37 −0.18 −2.00 | 0.17 | 0.00 |
| O5 | 2.46 | 1.73 −1.61 −0.69 | 0.22 | 0.03 |
| O22 | 2.63 | 0.96 −0.21 2.44 | 0.41 | 0.00 |
| F40 | 2.85 | −0.50 2.80 0.09 | 0.31 | 0.00 |
| F39 | 3.02 | −2.12 0.97 1.93 | 0.77 | 0.01 |
| Cd50 | 3.12 | 2.57 −1.30 1.20 | 0.42 | 0.00 |
| Cd56 | 3.19 | 0.22 −3.10 −0.73 | 0.29 | 0.00 |
| O26 | 3.23 | 1.46 1.64 −2.36 | 0.21 | 0.71 |
| Bi69 | 3.29 | −0.29 2.23 2.40 | 0.32 | 0.00 |
| Bi65 | 3.42 | −0.07 −2.02 2.76 | 0.10 | 0.00 |
| Cd55 | 3.46 | −2.86 −1.49 1.24 | 0.21 | 0.00 |
| O36 | 3.46 | 2.33 2.54 0.33 | 0.24 | 0.84 |
| Cd53 | 4.04 | 2.61 −1.71 −2.56 | 0.03 | 0.00 |
| O18 | 4.08 | −3.31 2.37 0.06 | 0.52 | 0.81 |
| O10 | 4.73 | −3.21 3.43 −0.56 | 0.42 | 0.81 |
| F46 | 5.10 | −0.07 −5.10 0.09 | 0.31 | 0.00 |
| O12 | 5.13 | −3.38 1.75 −3.44 | 0.77 | 0.56 |
| O8 | 5.20 | −4.29 1.41 −2.57 | 0.51 | 0.57 |

VASP's levels round the last filled one were these, in eV.

```
 spin component 1
 k-point     1 :       0.2300    0.2280   -0.1670
  band No.  band energies     occupation
    252       1.3997      1.00000
    253       1.5388      1.00000
    254       1.6354      1.00000
    255       1.7031      1.00000
    256       1.9483      1.00000
    257       1.9708      1.00000
    258       3.6842      0.00000
    259       3.9837      0.00000
    260       4.1794      0.00000
    261       4.3654      0.00000
    262       5.2853      0.00000
    263       5.4399      0.00000
 spin component 2
 k-point     1 :       0.2300    0.2280   -0.1670
  band No.  band energies     occupation
    245       1.3724      1.00000
    246       1.5437      1.00000
    247       1.6435      1.00000
    248       1.7145      1.00000
    249       1.9989      1.00000
    250       2.8493      1.00000
    251       3.0139      0.00000
    252       3.2682      0.00000
    253       3.3411      0.00000
    254       3.4128      0.00000
    255       3.5444      0.00000
    256       3.5876      0.00000
```

The mean potential at the atoms differs from the perfect cell's so that +0.248 eV is added to each, and the perfect cell's highest filled level, 1.755 eV, is taken away. The shares are from VASP's projections on the atoms.

| Spin | Band | Level (eV) | Filling | Atoms spanned | Largest shares |
|---|---|---|---|---|---|
| up | 254 | 0.13 | 1.00 | 9 | O5 28%, O27 12%, O22 9% |
| up | 255 | 0.20 | 1.00 | 11.4 | O5 22%, O22 14%, Cd53 8% |
| up | 256 | 0.44 | 1.00 | 4.8 | O12 28%, O8 27%, O5 22% |
| up | 257 | 0.46 | 1.00 | 3.3 | O5 52%, O8 12%, O12 12% |
| up | 258 | 2.18 | 0.00 | 10.4 | Bi70 22%, O34 11%, O19 9% |
| down | 247 | 0.14 | 1.00 | 9.3 | O5 26%, O27 12%, O22 10% |
| down | 248 | 0.21 | 1.00 | 9.8 | O5 25%, O22 12%, Cd53 9% |
| down | 249 | 0.49 | 1.00 | 1.7 | O5 77%, Cd53 4%, Cd50 4% |
| down | 250 | 1.34 | 1.00 | 5.3 | O12 27%, O8 26%, O26 16% |
| down | 251 | 1.51 | 0.00 | 5.5 | O26 27%, O30 25%, O12 15% |

The defect, or an ion beside it, has given up one or more of the electrons that its nominal charge would keep. The orbital that holds the electron, or part of it, spans 5.3 atoms and lies near the conduction band's edge, so the electron has gone to the band. From this start the defect doesn't localise that carrier, so this isn't counted as a charge state of its own. The carrier is taken as free, which leaves out any weaker binding.

##### Charge −5

VASP printed this energy after each step of the relaxation, in eV, and then these last iterations.

```
   1 F= -.12684298E+04 E0= -.12684295E+04  d E =-.600410E-03  mag=     6.0000
   1 F= -.12710812E+04 E0= -.12710789E+04  d E =-.127108E+04  mag=     6.0000
   2 F= -.12716410E+04 E0= -.12716394E+04  d E =-.127164E+04  mag=     6.0000
   3 F= -.12719491E+04 E0= -.12719461E+04  d E =-.127195E+04  mag=     6.2616
   4 F= -.12720030E+04 E0= -.12720000E+04  d E =-.127200E+04  mag=     6.2484
   5 F= -.12718478E+04 E0= -.12718446E+04  d E =-.127185E+04  mag=     6.2873
   6 F= -.12720511E+04 E0= -.12720484E+04  d E =-.127205E+04  mag=     6.2133
   7 F= -.12720194E+04 E0= -.12720164E+04  d E =-.127202E+04  mag=     6.2626
   8 F= -.12715926E+04 E0= -.12715900E+04  d E =-.127159E+04  mag=     6.2141
   9 F= -.12705786E+04 E0= -.12705783E+04  d E =-.127058E+04  mag=     6.0000
  10 F= -.12716866E+04 E0= -.12716863E+04  d E =-.127169E+04  mag=     6.0018
  11 F= -.12718298E+04 E0= -.12718295E+04  d E =-.127183E+04  mag=     6.0000
  12 F= -.12719921E+04 E0= -.12719919E+04  d E =-.127199E+04  mag=     6.0000
  13 F= -.12721164E+04 E0= -.12721162E+04  d E =-.127212E+04  mag=     6.0000
  14 F= -.12721800E+04 E0= -.12721799E+04  d E =-.127218E+04  mag=     6.0000
  15 F= -.12718230E+04 E0= -.12718230E+04  d E =-.127182E+04  mag=     6.0000
  16 F= -.12722272E+04 E0= -.12722272E+04  d E =-.127223E+04  mag=     6.0000
  17 F= -.12720864E+04 E0= -.12720864E+04  d E =-.127209E+04  mag=     6.0000
  18 F= -.12722444E+04 E0= -.12722444E+04  d E =-.127224E+04  mag=     6.0000
  19 F= -.12722556E+04 E0= -.12722556E+04  d E =-.127226E+04  mag=     6.0000
  20 F= -.12722722E+04 E0= -.12722722E+04  d E =-.127227E+04  mag=     6.0000
  21 F= -.12718781E+04 E0= -.12718781E+04  d E =-.127188E+04  mag=     6.0000
  22 F= -.12722809E+04 E0= -.12722809E+04  d E =-.127228E+04  mag=     6.0000
  23 F= -.12722842E+04 E0= -.12722842E+04  d E =-.127228E+04  mag=     6.0000
  24 F= -.12722960E+04 E0= -.12722960E+04  d E =-.127230E+04  mag=     6.0000
  25 F= -.12723001E+04 E0= -.12723001E+04  d E =-.127230E+04  mag=     6.0000
  26 F= -.12718436E+04 E0= -.12718436E+04  d E =-.127184E+04  mag=     6.0000
  27 F= -.12722986E+04 E0= -.12722986E+04  d E =-.127230E+04  mag=     6.0000
  28 F= -.12721970E+04 E0= -.12721970E+04  d E =-.127220E+04  mag=     6.0000
  29 F= -.12722987E+04 E0= -.12722987E+04  d E =-.127230E+04  mag=     6.0000
  30 F= -.12722679E+04 E0= -.12722679E+04  d E =-.127227E+04  mag=     6.0000
  31 F= -.12722996E+04 E0= -.12722996E+04  d E =-.127230E+04  mag=     6.0000
   1 F= -.12723025E+04 E0= -.12723025E+04  d E =-.730471E-08  mag=     6.0000

       N       E                     dE             d eps       ncg     rms          rms(c)
DAV:   1    -0.127230247131E+04   -0.12723E+04   -0.44636E-04   600   0.386E-02    0.875E-02
DAV:   2    -0.127230249854E+04   -0.27230E-04   -0.11713E-04   584   0.233E-02    0.121E-01
DAV:   3    -0.127230249773E+04    0.80455E-06   -0.24174E-05   544   0.143E-02
   1 F= -.12723025E+04 E0= -.12723025E+04  d E =-.730471E-08  mag=     6.0000

  free  energy   TOTEN  =     -1272.30249773 eV
  energy  without entropy=    -1272.30249772  energy(sigma->0) =    -1272.30249773
```

It started from the perfect crystal's positions, slightly shaken. In 33 steps F fell by 3.87 eV, E0 ended at −1272.3025 eV, and the largest force ended at 0.350 eV/Å. The cell's moment is 6.00 μB, against 8.00 without the defect. The relaxation and the second sampling of k took 133 min of wall time on 16 CPU cores.

Its atoms are O 1 to 36, F 37 to 48, Cd 49 to 58, Pb 59 to 60 and Bi 61 to 71. These are the relaxed atoms nearest to the defect, and any others that moved far, with the moments that VASP found in their spheres.

| Atom | From the defect (Å) | Offset x, y, z (Å) | Moved (Å) | Moment (μB) |
|---|---|---|---|---|
| O27 | 2.30 | −0.86 −1.97 0.82 | 0.18 | 0.01 |
| F42 | 2.43 | −1.40 −0.12 −1.98 | 0.18 | 0.00 |
| O5 | 2.49 | 1.75 −1.63 −0.70 | 0.27 | 0.03 |
| O22 | 2.59 | 0.97 −0.24 2.39 | 0.36 | 0.00 |
| F40 | 2.82 | −0.44 2.78 0.08 | 0.24 | 0.01 |
| F39 | 3.01 | −2.06 0.99 1.96 | 0.78 | 0.01 |
| O26 | 3.11 | 1.53 1.54 −2.23 | 0.14 | 0.74 |
| Cd50 | 3.16 | 2.61 −1.32 1.19 | 0.38 | 0.00 |
| Cd56 | 3.22 | 0.26 −3.13 −0.71 | 0.26 | 0.00 |
| Bi69 | 3.36 | −0.27 2.29 2.44 | 0.25 | 0.00 |
| Bi65 | 3.40 | −0.06 −2.03 2.73 | 0.09 | 0.00 |
| O36 | 3.52 | 2.36 2.60 0.32 | 0.20 | 0.84 |
| Cd55 | 3.53 | −2.88 −1.62 1.24 | 0.09 | 0.00 |
| O18 | 4.05 | −3.29 2.36 0.09 | 0.49 | 0.81 |
| O10 | 4.69 | −3.18 3.41 −0.52 | 0.38 | 0.80 |
| O12 | 5.13 | −3.40 1.81 −3.38 | 0.70 | 0.54 |
| O8 | 5.22 | −4.33 1.42 −2.55 | 0.51 | 0.54 |

VASP's levels round the last filled one were these, in eV.

```
 spin component 1
 k-point     1 :       0.2300    0.2280   -0.1670
  band No.  band energies     occupation
    252       1.4610      1.00000
    253       1.5674      1.00000
    254       1.6355      1.00000
    255       1.7318      1.00000
    256       1.8808      1.00000
    257       1.9396      1.00000
    258       3.3127      0.00000
    259       3.9738      0.00000
    260       4.1877      0.00000
    261       4.4022      0.00000
    262       5.3232      0.00000
    263       5.4569      0.00000
 spin component 2
 k-point     1 :       0.2300    0.2280   -0.1670
  band No.  band energies     occupation
    246       1.5552      1.00000
    247       1.6237      1.00000
    248       1.7220      1.00000
    249       1.9619      1.00000
    250       2.7052      1.00000
    251       2.8301      1.00000
    252       2.9811      0.00000
    253       3.2893      0.00000
    254       3.3762      0.00000
    255       3.4008      0.00000
    256       3.4461      0.00000
    257       3.4899      0.00000
```

The mean potential at the atoms differs from the perfect cell's so that +0.208 eV is added to each, and the perfect cell's highest filled level, 1.755 eV, is taken away. The shares are from VASP's projections on the atoms.

| Spin | Band | Level (eV) | Filling | Atoms spanned | Largest shares |
|---|---|---|---|---|---|
| up | 255 | 0.18 | 1.00 | 13.3 | O5 18%, O22 15%, Bi68 7% |
| up | 256 | 0.33 | 1.00 | 3.9 | O12 36%, O8 35%, O5 6% |
| up | 257 | 0.39 | 1.00 | 2.1 | O5 68%, Cd50 4%, O9 4% |
| up | 258 | 1.77 | 0.00 | 8.1 | Bi70 23%, O34 13%, O19 12% |
| down | 248 | 0.17 | 1.00 | 10.5 | O5 24%, O22 14%, Cd53 8% |
| down | 249 | 0.41 | 1.00 | 1.8 | O5 74%, Cd50 4%, Cd53 4% |
| down | 250 | 1.16 | 1.00 | 8.1 | Bi70 23%, O19 12%, O34 12% |
| down | 251 | 1.28 | 1.00 | 4.8 | O12 31%, O8 29%, O26 11% |
| down | 252 | 1.43 | 0.00 | 5.6 | O26 27%, O30 26%, O12 11% |

The defect, or an ion beside it, has given up one or more of the electrons that its nominal charge would keep. The orbital that holds the electron, or part of it, spans 4.8 atoms and lies near the conduction band's edge, so the electron has gone to the band. From this start the defect doesn't localise that carrier, so this isn't counted as a charge state of its own. The carrier is taken as free, which leaves out any weaker binding.

##### Its transition levels

Its lowest states cross where E_F = (7.92 − (6.63))/2 = 0.64 eV, from 0 to −2 and E_F = (8.91 − (7.92))/1 = 0.99 eV, from −2 to −3.

#### The Bi interstitial, from void 1

##### Charge +5

VASP printed this energy after each step of the relaxation, in eV, and then these last iterations.

```
   1 F= -.14176926E+04 E0= -.14176926E+04  d E =-.457760E-06  mag=     6.0000
   1 F= -.14197458E+04 E0= -.14197458E+04  d E =-.141975E+04  mag=     6.0000
   2 F= -.14209637E+04 E0= -.14209637E+04  d E =-.142096E+04  mag=     6.0000
   3 F= -.14216146E+04 E0= -.14216146E+04  d E =-.142161E+04  mag=     6.0000
   4 F= -.14219846E+04 E0= -.14219846E+04  d E =-.142198E+04  mag=     6.0000
   5 F= -.14221154E+04 E0= -.14221154E+04  d E =-.142212E+04  mag=     6.0000
   6 F= -.14221730E+04 E0= -.14221730E+04  d E =-.142217E+04  mag=     6.0000
   7 F= -.14222094E+04 E0= -.14222094E+04  d E =-.142221E+04  mag=     6.0000
   8 F= -.14222328E+04 E0= -.14222328E+04  d E =-.142223E+04  mag=     6.0000
   9 F= -.14222433E+04 E0= -.14222433E+04  d E =-.142224E+04  mag=     6.0000
  10 F= -.14222532E+04 E0= -.14222532E+04  d E =-.142225E+04  mag=     6.0000
  11 F= -.14222615E+04 E0= -.14222615E+04  d E =-.142226E+04  mag=     6.0000
  12 F= -.14222202E+04 E0= -.14222202E+04  d E =-.142222E+04  mag=     6.0000
  13 F= -.14222823E+04 E0= -.14222823E+04  d E =-.142228E+04  mag=     6.0000
  14 F= -.14222708E+04 E0= -.14222708E+04  d E =-.142227E+04  mag=     6.0000
  15 F= -.14222986E+04 E0= -.14222986E+04  d E =-.142230E+04  mag=     6.0000
  16 F= -.14223125E+04 E0= -.14223125E+04  d E =-.142231E+04  mag=     6.0000
  17 F= -.14223295E+04 E0= -.14223295E+04  d E =-.142233E+04  mag=     6.0000
  18 F= -.14223383E+04 E0= -.14223383E+04  d E =-.142234E+04  mag=     6.0000
  19 F= -.14223479E+04 E0= -.14223479E+04  d E =-.142235E+04  mag=     6.0000
  20 F= -.14223604E+04 E0= -.14223604E+04  d E =-.142236E+04  mag=     6.0000
  21 F= -.14223713E+04 E0= -.14223713E+04  d E =-.142237E+04  mag=     6.0000
  22 F= -.14223758E+04 E0= -.14223758E+04  d E =-.142238E+04  mag=     6.0000
  23 F= -.14223829E+04 E0= -.14223829E+04  d E =-.142238E+04  mag=     6.0000
  24 F= -.14223863E+04 E0= -.14223863E+04  d E =-.142239E+04  mag=     6.0000
  25 F= -.14223895E+04 E0= -.14223895E+04  d E =-.142239E+04  mag=     6.0000
  26 F= -.14223936E+04 E0= -.14223936E+04  d E =-.142239E+04  mag=     6.0000
  27 F= -.14223178E+04 E0= -.14223178E+04  d E =-.142232E+04  mag=     6.0000
  28 F= -.14224086E+04 E0= -.14224086E+04  d E =-.142241E+04  mag=     6.0000
  29 F= -.14224154E+04 E0= -.14224154E+04  d E =-.142242E+04  mag=     6.0000
  30 F= -.14224217E+04 E0= -.14224217E+04  d E =-.142242E+04  mag=     6.0000
  31 F= -.14223709E+04 E0= -.14223709E+04  d E =-.142237E+04  mag=     6.0000
  32 F= -.14224317E+04 E0= -.14224317E+04  d E =-.142243E+04  mag=     6.0000
  33 F= -.14224355E+04 E0= -.14224355E+04  d E =-.142244E+04  mag=     6.0000
  34 F= -.14224472E+04 E0= -.14224472E+04  d E =-.142245E+04  mag=     6.0000
  35 F= -.14224643E+04 E0= -.14224643E+04  d E =-.142246E+04  mag=     6.0000
  36 F= -.14224738E+04 E0= -.14224738E+04  d E =-.142247E+04  mag=     6.0000
  37 F= -.14224926E+04 E0= -.14224926E+04  d E =-.142249E+04  mag=     6.0000
  38 F= -.14225044E+04 E0= -.14225044E+04  d E =-.142250E+04  mag=     6.0000
  39 F= -.14225136E+04 E0= -.14225136E+04  d E =-.142251E+04  mag=     6.0000
  40 F= -.14225208E+04 E0= -.14225208E+04  d E =-.142252E+04  mag=     6.0000
  41 F= -.14225287E+04 E0= -.14225287E+04  d E =-.142253E+04  mag=     6.0000
  42 F= -.14225321E+04 E0= -.14225321E+04  d E =-.142253E+04  mag=     6.0000
  43 F= -.14222631E+04 E0= -.14222631E+04  d E =-.142226E+04  mag=     6.0000
  44 F= -.14225286E+04 E0= -.14225286E+04  d E =-.142253E+04  mag=     6.0000
  45 F= -.14225411E+04 E0= -.14225411E+04  d E =-.142254E+04  mag=     6.0000
  46 F= -.14225475E+04 E0= -.14225475E+04  d E =-.142255E+04  mag=     6.0000
  47 F= -.14225495E+04 E0= -.14225495E+04  d E =-.142255E+04  mag=     6.0000
   1 F= -.14225512E+04 E0= -.14225512E+04  d E =-.294464E-31  mag=     6.0000

       N       E                     dE             d eps       ncg     rms          rms(c)
DAV:   1    -0.142255123779E+04   -0.14226E+04   -0.19193E-04   592   0.319E-02    0.153E-02
DAV:   2    -0.142255124254E+04   -0.47445E-05   -0.36780E-05   592   0.205E-02    0.162E-02
DAV:   3    -0.142255124487E+04   -0.23263E-05   -0.11351E-05   592   0.117E-02
   1 F= -.14225512E+04 E0= -.14225512E+04  d E =-.294464E-31  mag=     6.0000

  free  energy   TOTEN  =     -1422.55124487 eV
  energy  without entropy=    -1422.55124487  energy(sigma->0) =    -1422.55124487
```

At this charge every ion could keep its nominal one. It started from PET-MAD's structure, slightly shaken. In 49 steps F fell by 4.86 eV, E0 ended at −1422.5512 eV, and the largest force ended at 0.093 eV/Å. The cell's moment is 6.00 μB, against 8.00 without the defect. The relaxation and the second sampling of k took 95 min of wall time on 16 CPU cores.

Its atoms are O 1 to 36, F 37 to 48, Cd 49 to 58, Pb 59 to 60 and Bi 61 to 73. These are the relaxed atoms nearest to the defect, and any others that moved far, with the moments that VASP found in their spheres.

| Atom | From the defect (Å) | Offset x, y, z (Å) | Moved (Å) | Moment (μB) |
|---|---|---|---|---|
| Bi73 (the defect's) | 0.00 | 0.00 0.00 0.00 |  | 0.01 |
| F43 | 2.10 | 0.37 2.02 0.45 | 0.65 | 0.00 |
| F38 | 2.20 | 2.03 0.46 −0.70 | 1.16 | 0.00 |
| F47 | 2.25 | −0.12 0.44 −2.20 | 0.99 | 0.01 |
| F46 | 2.29 | 1.33 −0.37 1.82 | 0.54 | 0.00 |
| F44 | 2.36 | −2.08 1.10 −0.24 | 0.70 | 0.01 |
| O28 | 2.72 | −1.24 0.36 2.39 | 0.34 | 0.74 |
| O26 | 2.81 | −2.25 −1.65 0.37 | 0.41 | 0.76 |
| O30 | 2.83 | −2.10 −1.68 −0.87 | 1.25 | 0.76 |
| F48 | 3.21 | 0.69 −3.09 0.52 | 0.33 | 0.00 |
| Cd57 | 3.36 | 1.44 2.05 −2.24 | 0.22 | 0.00 |
| Cd56 | 3.40 | 2.27 1.56 2.00 | 0.70 | 0.01 |
| O36 | 3.44 | −1.29 −0.62 3.13 | 0.38 | 0.86 |
| Bi72 | 3.57 | 1.31 −2.67 −1.96 | 0.15 | 0.00 |
| O2 | 6.53 | −2.87 −0.75 −5.81 | 0.36 | −0.14 |

VASP's levels round the last filled one were these, in eV.

```
 spin component 1
 k-point     1 :       0.2300    0.2280   -0.1670
  band No.  band energies     occupation
    252       1.7544      1.00000
    253       1.7855      1.00000
    254       1.8319      1.00000
    255       1.8825      1.00000
    256       1.9231      1.00000
    257       2.0440      1.00000
    258       2.5421      0.00000
    259       2.6046      0.00000
    260       4.3824      0.00000
    261       4.4814      0.00000
    262       4.7398      0.00000
    263       4.8453      0.00000
 spin component 2
 k-point     1 :       0.2300    0.2280   -0.1670
  band No.  band energies     occupation
    246       1.7736      1.00000
    247       1.8016      1.00000
    248       1.8566      1.00000
    249       1.9276      1.00000
    250       2.1002      1.00000
    251       2.1518      1.00000
    252       2.7628      0.00000
    253       3.2040      0.00000
    254       3.5235      0.00000
    255       3.6706      0.00000
    256       3.9080      0.00000
    257       3.9746      0.00000
```

The mean potential at the atoms differs from the perfect cell's so that −0.191 eV is added to each, and the perfect cell's highest filled level, 1.755 eV, is taken away. The shares are from VASP's projections on the atoms.

| Spin | Band | Level (eV) | Filling | Atoms spanned | Largest shares |
|---|---|---|---|---|---|
| up | 257 | 0.10 | 1.00 | 16.8 | Bi69 11%, O2 10%, O15 9% |
| up | 258 | 0.60 | 0.00 | 15.3 | Bi62 15%, O4 11%, O17 10% |
| up | 259 | 0.66 | 0.00 | 15.3 | Bi68 14%, O22 12%, O35 10% |
| down | 250 | 0.15 | 1.00 | 15.8 | Bi62 15%, O4 10%, O2 9% |
| down | 251 | 0.21 | 1.00 | 18 | Bi68 12%, O22 10%, O35 8% |
| down | 252 | 0.82 | 0.00 | 3.2 | O26 40%, O30 39%, O29 3% |
| down | 253 | 1.26 | 0.00 | 2.8 | O30 42%, O26 42%, O36 3% |

VASP's potentials at the atoms were these, in eV.

```
       1 -75.4135       2 -75.2336       3 -75.6020       4 -75.6148       5 -74.9426
       6 -75.6366       7 -75.3795       8 -79.1882       9 -75.5599      10 -79.0159
      11 -75.2633      12 -79.1666      13 -75.1580      14 -75.5164      15 -75.0452
      16 -74.8932      17 -75.4871      18 -79.0091      19 -75.3617      20 -75.2534
      21 -75.6110      22 -75.5306      23 -74.9405      24 -75.5530      25 -75.1514
      26 -79.7040      27 -75.4914      28 -79.4800      29 -75.0854      30 -79.8444
      31 -75.1583      32 -75.4931      33 -74.9874      34 -74.8747      35 -75.3951
      36 -79.4522      37 -79.8293      38 -80.4253      39 -79.4913      40 -79.5736
      41 -79.7712      42 -80.3706      43 -81.1408      44 -80.0688      45 -79.6520
      46 -80.5950      47 -80.8703      48 -80.3478      49 -42.1048      50 -42.1484
      51 -42.2506      52 -42.2346      53 -42.4198      54 -42.0544      55 -42.2118
      56 -42.6145      57 -42.4523      58 -42.1519      59 -99.4150      60 -99.3945
      61 -68.4473      62 -68.6000      63 -68.2299      64 -68.4827      65 -68.4487
      66 -68.4401      67 -68.3597      68 -68.5946      69 -68.1557      70 -68.4868
      71 -68.4340      72 -68.4405      73 -69.4783
```

The point-charge model gives +3.083 eV for the images. Beyond 4.77 Å the 46 far atoms' potentials differ from the model's by −0.064 V, with a scatter of 0.178 V. So E_corr = 3.083 − (+5)(−0.064) = +3.405 eV.

E_defect − E_perfect = −1422.5512 − (−1349.2039) = −73.347 eV.

With the second sampling of k the same atoms gave this.

```
   1 F= -.14225522E+04 E0= -.14225522E+04  d E =-.986653E-21  mag=     6.0000
```

There the difference is −1422.5522 − (−1349.2134) = −73.339 eV. The error bar is √(0.008² + 0.888² + 0.010²), which is rounded to 0.89 eV.

Against the pure elements, with E_F = 0, E_f = −73.347 + (3.405) − (−58.217) + (+5)(1.828) = −2.59 ± 0.89 eV. It becomes −2.59 − (−3.70) = 1.11 eV when fixed by the rival phases.

##### Charge +4

VASP printed this energy after each step of the relaxation, in eV, and then these last iterations.

```
   1 F= -.14152403E+04 E0= -.14152384E+04  d E =-.390813E-02  mag=     7.0000
   1 F= -.14173100E+04 E0= -.14173099E+04  d E =-.141731E+04  mag=     7.0000
   2 F= -.14185692E+04 E0= -.14185692E+04  d E =-.141857E+04  mag=     7.0000
   3 F= -.14193506E+04 E0= -.14193506E+04  d E =-.141935E+04  mag=     7.0000
   4 F= -.14197846E+04 E0= -.14197846E+04  d E =-.141978E+04  mag=     7.0000
   5 F= -.14199158E+04 E0= -.14199158E+04  d E =-.141992E+04  mag=     7.0000
   6 F= -.14199828E+04 E0= -.14199828E+04  d E =-.141998E+04  mag=     7.0000
   7 F= -.14200209E+04 E0= -.14200209E+04  d E =-.142002E+04  mag=     7.0000
   8 F= -.14200439E+04 E0= -.14200439E+04  d E =-.142004E+04  mag=     7.0000
   9 F= -.14200570E+04 E0= -.14200570E+04  d E =-.142006E+04  mag=     7.0000
  10 F= -.14200643E+04 E0= -.14200643E+04  d E =-.142006E+04  mag=     7.0000
  11 F= -.14200686E+04 E0= -.14200686E+04  d E =-.142007E+04  mag=     7.0000
  12 F= -.14200760E+04 E0= -.14200760E+04  d E =-.142008E+04  mag=     7.0000
  13 F= -.14200785E+04 E0= -.14200785E+04  d E =-.142008E+04  mag=     7.0000
  14 F= -.14200845E+04 E0= -.14200845E+04  d E =-.142008E+04  mag=     7.0000
  15 F= -.14200930E+04 E0= -.14200930E+04  d E =-.142009E+04  mag=     7.0000
  16 F= -.14201026E+04 E0= -.14201026E+04  d E =-.142010E+04  mag=     7.0000
  17 F= -.14201069E+04 E0= -.14201069E+04  d E =-.142011E+04  mag=     7.0000
  18 F= -.14201080E+04 E0= -.14201080E+04  d E =-.142011E+04  mag=     7.0000
  19 F= -.14201114E+04 E0= -.14201114E+04  d E =-.142011E+04  mag=     7.0000
  20 F= -.14201167E+04 E0= -.14201167E+04  d E =-.142012E+04  mag=     7.0000
  21 F= -.14201277E+04 E0= -.14201277E+04  d E =-.142013E+04  mag=     7.0000
  22 F= -.14201341E+04 E0= -.14201341E+04  d E =-.142013E+04  mag=     7.0000
  23 F= -.14201439E+04 E0= -.14201439E+04  d E =-.142014E+04  mag=     7.0000
  24 F= -.14201498E+04 E0= -.14201498E+04  d E =-.142015E+04  mag=     7.0000
  25 F= -.14201605E+04 E0= -.14201605E+04  d E =-.142016E+04  mag=     7.0000
  26 F= -.14201692E+04 E0= -.14201692E+04  d E =-.142017E+04  mag=     7.0000
  27 F= -.14201835E+04 E0= -.14201835E+04  d E =-.142018E+04  mag=     7.0000
  28 F= -.14201892E+04 E0= -.14201892E+04  d E =-.142019E+04  mag=     7.0000
  29 F= -.14201943E+04 E0= -.14201943E+04  d E =-.142019E+04  mag=     7.0000
  30 F= -.14202008E+04 E0= -.14202008E+04  d E =-.142020E+04  mag=     7.0000
  31 F= -.14202083E+04 E0= -.14202083E+04  d E =-.142021E+04  mag=     7.0000
  32 F= -.14202147E+04 E0= -.14202147E+04  d E =-.142021E+04  mag=     7.0000
  33 F= -.14202250E+04 E0= -.14202250E+04  d E =-.142023E+04  mag=     7.0000
  34 F= -.14202264E+04 E0= -.14202264E+04  d E =-.142023E+04  mag=     7.0000
  35 F= -.14193594E+04 E0= -.14193594E+04  d E =-.141936E+04  mag=     7.0000
  36 F= -.14201975E+04 E0= -.14201975E+04  d E =-.142020E+04  mag=     7.0000
  37 F= -.14202299E+04 E0= -.14202299E+04  d E =-.142023E+04  mag=     7.0000
  38 F= -.14202345E+04 E0= -.14202345E+04  d E =-.142023E+04  mag=     7.0000
  39 F= -.14202423E+04 E0= -.14202423E+04  d E =-.142024E+04  mag=     7.0000
  40 F= -.14202429E+04 E0= -.14202429E+04  d E =-.142024E+04  mag=     7.0000
  41 F= -.14197577E+04 E0= -.14197577E+04  d E =-.141976E+04  mag=     7.0000
  42 F= -.14201975E+04 E0= -.14201975E+04  d E =-.142020E+04  mag=     7.0000
  43 F= -.14202369E+04 E0= -.14202369E+04  d E =-.142024E+04  mag=     7.0000
  44 F= -.14202418E+04 E0= -.14202418E+04  d E =-.142024E+04  mag=     7.0000
  45 F= -.14202502E+04 E0= -.14202502E+04  d E =-.142025E+04  mag=     7.0000
  46 F= -.14202535E+04 E0= -.14202535E+04  d E =-.142025E+04  mag=     7.0000
  47 F= -.14202559E+04 E0= -.14202559E+04  d E =-.142026E+04  mag=     7.0000
   1 F= -.14202579E+04 E0= -.14202579E+04  d E =-.320650E-15  mag=     7.0000

       N       E                     dE             d eps       ncg     rms          rms(c)
DAV:   1    -0.142025787694E+04   -0.14203E+04   -0.26554E-04   592   0.359E-02    0.177E-02
DAV:   2    -0.142025788219E+04   -0.52503E-05   -0.53672E-05   544   0.239E-02    0.190E-02
DAV:   3    -0.142025788355E+04   -0.13611E-05   -0.16690E-05   544   0.135E-02
   1 F= -.14202579E+04 E0= -.14202579E+04  d E =-.320650E-15  mag=     7.0000

  free  energy   TOTEN  =     -1420.25788355 eV
  energy  without entropy=    -1420.25788355  energy(sigma->0) =    -1420.25788355
```

It has 1 electron more than the nominal charges would give. It started from PET-MAD's structure, with the bonds round one or two ions bent to hold the extra charge, slightly shaken. In 49 steps F fell by 5.02 eV, E0 ended at −1420.2579 eV, and the largest force ended at 0.219 eV/Å. The cell's moment is 7.00 μB, against 8.00 without the defect. The relaxation and the second sampling of k took 85 min of wall time on 16 CPU cores.

Its atoms are O 1 to 36, F 37 to 48, Cd 49 to 58, Pb 59 to 60 and Bi 61 to 73. These are the relaxed atoms nearest to the defect, and any others that moved far, with the moments that VASP found in their spheres.

| Atom | From the defect (Å) | Offset x, y, z (Å) | Moved (Å) | Moment (μB) |
|---|---|---|---|---|
| Bi73 (the defect's) | 0.00 | 0.00 0.00 0.00 |  | 0.01 |
| F43 | 2.13 | 0.24 2.08 0.41 | 0.64 | 0.00 |
| F38 | 2.18 | 2.01 0.56 −0.62 | 1.14 | 0.00 |
| F46 | 2.24 | 1.27 −0.23 1.83 | 0.49 | 0.00 |
| F47 | 2.26 | −0.06 0.48 −2.21 | 0.94 | 0.01 |
| F48 | 2.63 | 0.36 −2.58 0.31 | 0.72 | 0.00 |
| O28 | 2.71 | −1.37 0.42 2.29 | 0.39 | 0.74 |
| F44 | 2.72 | −2.37 1.25 −0.46 | 0.42 | 0.01 |
| O30 | 2.82 | −2.16 −1.50 −1.02 | 1.24 | 0.78 |
| O26 | 2.88 | −2.49 −1.43 0.17 | 0.47 | 0.77 |
| O36 | 3.35 | −1.41 −0.59 2.98 | 0.39 | 0.85 |
| Cd56 | 3.38 | 2.21 1.72 1.89 | 0.69 | 0.01 |
| Cd57 | 3.42 | 1.41 2.16 −2.25 | 0.15 | 0.00 |
| Bi72 | 3.54 | 1.26 −2.53 −2.12 | 0.17 | 0.00 |
| O8 | 4.10 | 3.78 −1.58 −0.15 | 0.33 | 0.80 |
| Cd53 | 4.54 | −1.00 −4.42 −0.30 | 0.32 | 0.00 |

VASP's levels round the last filled one were these, in eV.

```
 spin component 1
 k-point     1 :       0.2300    0.2280   -0.1670
  band No.  band energies     occupation
    253       1.8156      1.00000
    254       1.8400      1.00000
    255       1.9139      1.00000
    256       1.9537      1.00000
    257       2.0415      1.00000
    258       2.1139      1.00000
    259       2.5905      0.00000
    260       4.3995      0.00000
    261       4.4912      0.00000
    262       4.7702      0.00000
    263       5.0063      0.00000
    264       5.7578      0.00000
 spin component 2
 k-point     1 :       0.2300    0.2280   -0.1670
  band No.  band energies     occupation
    246       1.8193      1.00000
    247       1.8612      1.00000
    248       1.9212      1.00000
    249       1.9647      1.00000
    250       2.0798      1.00000
    251       2.1708      1.00000
    252       2.7654      0.00000
    253       3.1487      0.00000
    254       3.3489      0.00000
    255       3.5223      0.00000
    256       3.8341      0.00000
    257       3.9289      0.00000
```

The mean potential at the atoms differs from the perfect cell's so that −0.231 eV is added to each, and the perfect cell's highest filled level, 1.755 eV, is taken away. The shares are from VASP's projections on the atoms.

| Spin | Band | Level (eV) | Filling | Atoms spanned | Largest shares |
|---|---|---|---|---|---|
| up | 258 | 0.13 | 1.00 | 25.5 | O2 8%, O15 8%, Bi67 6% |
| up | 259 | 0.60 | 0.00 | 11.7 | Bi68 16%, O22 15%, O35 12% |
| down | 251 | 0.19 | 1.00 | 20 | Bi68 11%, O22 9%, O25 8% |
| down | 252 | 0.78 | 0.00 | 2.9 | O26 42%, O30 41% |
| down | 253 | 1.16 | 0.00 | 3.3 | O30 39%, O26 38%, O36 6% |
| down | 254 | 1.36 | 0.00 | 3.3 | O36 42%, O28 35%, O30 5% |

VASP's potentials at the atoms were these, in eV.

```
       1 -75.3046       2 -74.9998       3 -75.4358       4 -75.3756       5 -74.9512
       6 -75.5670       7 -75.2125       8 -79.2164       9 -75.5004      10 -79.1014
      11 -75.1364      12 -79.1971      13 -75.1470      14 -75.4032      15 -74.9738
      16 -74.9030      17 -75.1472      18 -79.0878      19 -75.3548      20 -75.1948
      21 -75.5384      22 -75.5092      23 -74.8463      24 -75.4002      25 -75.1360
      26 -79.7582      27 -75.5142      28 -79.6158      29 -74.9725      30 -79.9201
      31 -75.0884      32 -75.3941      33 -74.9445      34 -74.8824      35 -75.3591
      36 -79.5735      37 -79.8729      38 -80.6988      39 -79.4684      40 -79.5909
      41 -79.8316      42 -80.2720      43 -81.0492      44 -79.7880      45 -79.6377
      46 -80.8039      47 -80.8746      48 -80.1982      49 -42.1053      50 -42.1625
      51 -42.2552      52 -42.1910      53 -42.3643      54 -42.0268      55 -42.2232
      56 -42.6973      57 -42.5228      58 -42.0937      59 -99.3009      60 -99.3877
      61 -68.4040      62 -68.2428      63 -68.2055      64 -68.3713      65 -68.4374
      66 -68.3228      67 -68.2833      68 -68.5802      69 -68.1179      70 -68.4971
      71 -68.4352      72 -68.3541      73 -69.6367
```

The point-charge model gives +1.973 eV for the images. Beyond 4.77 Å the 46 far atoms' potentials differ from the model's by −0.169 V, with a scatter of 0.129 V. So E_corr = 1.973 − (+4)(−0.169) = +2.648 eV.

E_defect − E_perfect = −1420.2579 − (−1349.2039) = −71.054 eV.

With the second sampling of k the same atoms gave this.

```
   1 F= -.14202635E+04 E0= -.14202635E+04  d E =-.234934E-17  mag=     7.0000
```

There the difference is −1420.2635 − (−1349.2134) = −71.050 eV. The error bar is √(0.004² + 0.515² + 0.008²), which is rounded to 0.52 eV.

Against the pure elements, with E_F = 0, E_f = −71.054 + (2.648) − (−58.217) + (+4)(1.828) = −2.88 ± 0.52 eV. It becomes −2.88 − (−3.70) = 0.82 eV when fixed by the rival phases.

##### Charge +3, started with one Bi reduced by two

VASP printed this energy after each step of the relaxation, in eV, and then these last iterations.

```
   1 F= -.14155352E+04 E0= -.14155352E+04  d E =-.233588E-05  mag=     8.0000
   1 F= -.14172395E+04 E0= -.14172395E+04  d E =-.141724E+04  mag=     8.0000
   2 F= -.14171602E+04 E0= -.14171602E+04  d E =-.141716E+04  mag=     8.0000
   3 F= -.14176393E+04 E0= -.14176393E+04  d E =-.141764E+04  mag=     8.0000
   4 F= -.14175115E+04 E0= -.14175115E+04  d E =-.141751E+04  mag=     8.0000
   5 F= -.14178738E+04 E0= -.14178738E+04  d E =-.141787E+04  mag=     8.0000
   6 F= -.14178987E+04 E0= -.14178987E+04  d E =-.141790E+04  mag=     8.0000
   7 F= -.14179188E+04 E0= -.14179188E+04  d E =-.141792E+04  mag=     8.0000
   8 F= -.14179259E+04 E0= -.14179259E+04  d E =-.141793E+04  mag=     8.0000
   9 F= -.14179329E+04 E0= -.14179329E+04  d E =-.141793E+04  mag=     8.0000
  10 F= -.14179364E+04 E0= -.14179364E+04  d E =-.141794E+04  mag=     8.0000
  11 F= -.14179383E+04 E0= -.14179383E+04  d E =-.141794E+04  mag=     8.0000
  12 F= -.14177083E+04 E0= -.14177083E+04  d E =-.141771E+04  mag=     8.0000
  13 F= -.14179363E+04 E0= -.14179363E+04  d E =-.141794E+04  mag=     8.0000
  14 F= -.14179221E+04 E0= -.14179221E+04  d E =-.141792E+04  mag=     8.0000
  15 F= -.14179392E+04 E0= -.14179392E+04  d E =-.141794E+04  mag=     8.0000
  16 F= -.14179432E+04 E0= -.14179432E+04  d E =-.141794E+04  mag=     8.0000
  17 F= -.14179463E+04 E0= -.14179463E+04  d E =-.141795E+04  mag=     8.0000
  18 F= -.14179475E+04 E0= -.14179475E+04  d E =-.141795E+04  mag=     8.0000
   1 F= -.14179492E+04 E0= -.14179492E+04  d E =-.170584E-41  mag=     8.0000

       N       E                     dE             d eps       ncg     rms          rms(c)
DAV:   1    -0.141794915024E+04   -0.14179E+04   -0.29857E-04   592   0.417E-02    0.212E-02
DAV:   2    -0.141794915699E+04   -0.67576E-05   -0.61401E-05   592   0.250E-02    0.223E-02
DAV:   3    -0.141794915862E+04   -0.16306E-05   -0.17543E-05   584   0.147E-02
   1 F= -.14179492E+04 E0= -.14179492E+04  d E =-.170584E-41  mag=     8.0000

  free  energy   TOTEN  =     -1417.94915862 eV
  energy  without entropy=    -1417.94915862  energy(sigma->0) =    -1417.94915862
```

It has 2 electrons more than the nominal charges would give. It started from the atoms of charge +4, with that cation's neighbours pushed out. In 20 steps F fell by 2.41 eV, E0 ended at −1417.9492 eV, and the largest force ended at 0.111 eV/Å. The cell's moment is 8.00 μB, against 8.00 without the defect. The relaxation and the second sampling of k took 56 min of wall time on 16 CPU cores.

Its atoms are O 1 to 36, F 37 to 48, Cd 49 to 58, Pb 59 to 60 and Bi 61 to 73. These are the relaxed atoms nearest to the defect, and any others that moved far, with the moments that VASP found in their spheres.

| Atom | From the defect (Å) | Offset x, y, z (Å) | Moved (Å) | Moment (μB) |
|---|---|---|---|---|
| Bi73 (the defect's) | 0.00 | 0.00 0.00 0.00 |  | 0.01 |
| F43 | 2.12 | 0.34 2.05 0.39 | 0.58 | 0.00 |
| F38 | 2.21 | 2.05 0.50 −0.64 | 1.17 | 0.00 |
| F47 | 2.24 | −0.04 0.48 −2.19 | 0.93 | 0.01 |
| F46 | 2.28 | 1.31 −0.29 1.84 | 0.53 | 0.00 |
| F44 | 2.42 | −2.12 1.14 −0.30 | 0.65 | 0.01 |
| O28 | 2.72 | −1.26 0.39 2.38 | 0.37 | 0.74 |
| O30 | 2.82 | −2.17 −1.61 −0.83 | 1.30 | 0.75 |
| O26 | 2.83 | −2.38 −1.49 0.39 | 0.51 | 0.75 |
| F48 | 2.84 | 0.42 −2.77 0.43 | 0.57 | 0.00 |
| Cd57 | 3.39 | 1.47 2.14 −2.19 | 0.17 | 0.00 |
| Cd56 | 3.40 | 2.26 1.63 1.95 | 0.67 | 0.01 |
| O36 | 3.41 | −1.34 −0.62 3.07 | 0.39 | 0.85 |
| Bi72 | 3.52 | 1.26 −2.58 −2.03 | 0.13 | 0.00 |

VASP's levels round the last filled one were these, in eV.

```
 spin component 1
 k-point     1 :       0.2300    0.2280   -0.1670
  band No.  band energies     occupation
    254       1.8777      1.00000
    255       1.9135      1.00000
    256       1.9729      1.00000
    257       2.0329      1.00000
    258       2.1159      1.00000
    259       2.2423      1.00000
    260       4.4297      0.00000
    261       4.5284      0.00000
    262       4.8854      0.00000
    263       5.0537      0.00000
    264       5.7644      0.00000
    265       5.9177      0.00000
 spin component 2
 k-point     1 :       0.2300    0.2280   -0.1670
  band No.  band energies     occupation
    246       1.8821      1.00000
    247       1.9071      1.00000
    248       1.9660      1.00000
    249       2.0378      1.00000
    250       2.1209      1.00000
    251       2.2320      1.00000
    252       2.8419      0.00000
    253       3.2210      0.00000
    254       3.3862      0.00000
    255       3.5831      0.00000
    256       3.7682      0.00000
    257       3.8511      0.00000
```

The mean potential at the atoms differs from the perfect cell's so that −0.269 eV is added to each, and the perfect cell's highest filled level, 1.755 eV, is taken away. The shares are from VASP's projections on the atoms.

| Spin | Band | Level (eV) | Filling | Atoms spanned | Largest shares |
|---|---|---|---|---|---|
| up | 259 | 0.22 | 1.00 | 19.8 | O25 10%, O35 9%, O22 9% |
| up | 260 | 2.41 | 0.00 | 18.4 | Bi71 14%, Bi65 9%, O34 6% |
| down | 251 | 0.21 | 1.00 | 21.5 | O22 10%, O25 9%, O35 9% |
| down | 252 | 0.82 | 0.00 | 3.4 | O26 39%, O30 38% |
| down | 253 | 1.20 | 0.00 | 4.1 | O30 34%, O26 33%, O36 11% |
| down | 254 | 1.36 | 0.00 | 3.8 | O36 38%, O28 32%, O30 8% |

VASP's potentials at the atoms were these, in eV.

```
       1 -75.2981       2 -74.9270       3 -75.3719       4 -75.3109       5 -74.8743
       6 -75.4657       7 -75.1867       8 -79.2726       9 -75.5105      10 -79.2000
      11 -75.0462      12 -79.2508      13 -75.0887      14 -75.4074      15 -74.9328
      16 -74.8903      17 -75.1224      18 -79.1855      19 -75.3065      20 -75.0044
      21 -75.4435      22 -75.1250      23 -74.8719      24 -75.3557      25 -74.9148
      26 -79.5543      27 -75.3947      28 -79.5901      29 -74.9126      30 -79.7103
      31 -75.0894      32 -75.3380      33 -74.9154      34 -74.8869      35 -74.9841
      36 -79.5575      37 -79.9489      38 -80.5477      39 -79.4442      40 -79.5702
      41 -79.8296      42 -80.0796      43 -81.1514      44 -80.1055      45 -79.6239
      46 -80.7096      47 -81.0099      48 -80.1185      49 -42.0862      50 -42.1663
      51 -42.3898      52 -42.3040      53 -42.4058      54 -42.0411      55 -42.1785
      56 -42.7198      57 -42.5130      58 -42.1194      59 -99.2884      60 -99.3093
      61 -68.3691      62 -68.2218      63 -68.2051      64 -68.4058      65 -68.4040
      66 -68.3056      67 -68.1995      68 -68.3132      69 -68.0797      70 -68.3488
      71 -68.4362      72 -68.3330      73 -69.6492
```

The point-charge model gives +1.110 eV for the images. Beyond 4.77 Å the 46 far atoms' potentials differ from the model's by −0.259 V, with a scatter of 0.116 V. So E_corr = 1.110 − (+3)(−0.259) = +1.887 eV.

E_defect − E_perfect = −1417.9492 − (−1349.2039) = −68.745 eV.

With the second sampling of k the same atoms gave this.

```
   1 F= -.14179539E+04 E0= -.14179539E+04  d E =-.269220E-20  mag=     8.0000
```

There the difference is −1417.9539 − (−1349.2134) = −68.740 eV. The error bar is √(0.005² + 0.349² + 0.006²), which is rounded to 0.35 eV.

Against the pure elements, with E_F = 0, E_f = −68.745 + (1.887) − (−58.217) + (+3)(1.828) = −3.16 ± 0.35 eV. It becomes −3.16 − (−3.70) = 0.54 eV when fixed by the rival phases.

Another start ended at nearly the same energy, in 86 min of wall time on 16 CPU cores.

```
1 F= -.14179435E+04 E0= -.14179435E+04  d E =-.847722E-40  mag=     8.0000
```

##### Its transition levels

Of these states, that at +3 is lowest for every Fermi level in the gap.

#### The Bi-on-Cd antisite, on site Cd4

##### Charge +3

VASP printed this energy after each step of the relaxation, in eV, and then these last iterations.

```
   1 F= -.13944807E+04 E0= -.13944777E+04  d E =-.587986E-02  mag=     8.2567
   1 F= -.13949127E+04 E0= -.13949123E+04  d E =-.139491E+04  mag=     5.9956
   2 F= -.13951859E+04 E0= -.13951848E+04  d E =-.139519E+04  mag=     6.0094
   3 F= -.13953327E+04 E0= -.13953322E+04  d E =-.139533E+04  mag=     6.0103
   4 F= -.13953582E+04 E0= -.13953528E+04  d E =-.139536E+04  mag=     6.6309
   5 F= -.13956121E+04 E0= -.13956121E+04  d E =-.139561E+04  mag=     7.1722
   6 F= -.13954871E+04 E0= -.13954871E+04  d E =-.139549E+04  mag=     7.9133
   7 F= -.13957767E+04 E0= -.13957767E+04  d E =-.139578E+04  mag=     8.0008
   8 F= -.13957370E+04 E0= -.13957370E+04  d E =-.139574E+04  mag=     7.9981
   9 F= -.13958834E+04 E0= -.13958834E+04  d E =-.139588E+04  mag=     8.0021
  10 F= -.13959000E+04 E0= -.13959000E+04  d E =-.139590E+04  mag=     8.0013
  11 F= -.13959202E+04 E0= -.13959202E+04  d E =-.139592E+04  mag=     7.9996
  12 F= -.13959277E+04 E0= -.13959277E+04  d E =-.139593E+04  mag=     8.0013
  13 F= -.13959343E+04 E0= -.13959343E+04  d E =-.139593E+04  mag=     7.9985
  14 F= -.13959354E+04 E0= -.13959354E+04  d E =-.139594E+04  mag=     8.0018
  15 F= -.13959367E+04 E0= -.13959367E+04  d E =-.139594E+04  mag=     8.0006
  16 F= -.13959375E+04 E0= -.13959375E+04  d E =-.139594E+04  mag=     8.0007
  17 F= -.13959383E+04 E0= -.13959383E+04  d E =-.139594E+04  mag=     8.0004
  18 F= -.13959384E+04 E0= -.13959384E+04  d E =-.139594E+04  mag=     8.0005
   1 F= -.13959389E+04 E0= -.13959389E+04  d E =-.324072E-11  mag=     8.0000
   1 F= -.13955328E+04 E0= -.13955328E+04  d E =-.193259E-18  mag=     8.0000
   1 F= -.13959388E+04 E0= -.13959388E+04  d E =-.195717E-11  mag=     8.0003

       N       E                     dE             d eps       ncg     rms          rms(c)
...
DAV:   8    -0.139593737781E+04    0.24485E-01   -0.25611E-01  1408   0.172E+00    0.134E+00
DAV:   9    -0.139593749704E+04   -0.11922E-03   -0.65872E-02  1368   0.797E-01    0.603E-01
DAV:  10    -0.139593821622E+04   -0.71918E-03   -0.31236E-02  1384   0.537E-01    0.365E-01
DAV:  11    -0.139593871378E+04   -0.49756E-03   -0.53167E-03  1272   0.240E-01    0.228E-01
DAV:  12    -0.139593879163E+04   -0.77850E-04   -0.46168E-03  1248   0.204E-01    0.129E-01
DAV:  13    -0.139593880303E+04   -0.11398E-04   -0.11106E-03  1072   0.108E-01
   1 F= -.13959388E+04 E0= -.13959388E+04  d E =-.195717E-11  mag=     8.0003

  free  energy   TOTEN  =     -1395.93880303 eV
  energy  without entropy=    -1395.93880303  energy(sigma->0) =    -1395.93880303
```

At this charge every ion could keep its nominal one. It started from the perfect crystal's positions, slightly shaken. In 22 steps F fell by 1.46 eV, E0 ended at −1395.9388 eV, and the largest force ended at 0.028 eV/Å. The cell's moment is 8.00 μB, against 8.00 without the defect. The relaxation and the second sampling of k took 26 min of wall time on 16 CPU cores.

Its atoms are O 1 to 36, F 37 to 48, Cd 49 to 57, Pb 58 to 59 and Bi 60 to 72. These are the relaxed atoms nearest to the defect, and any others that moved far, with the moments that VASP found in their spheres.

| Atom | From the defect (Å) | Offset x, y, z (Å) | Moved (Å) | Moment (μB) |
|---|---|---|---|---|
| Bi66 (the defect's) | 0.00 | 0.00 0.00 0.00 | 0.26 | 0.00 |
| F47 | 2.08 | −0.83 −1.82 −0.57 | 0.40 | 0.00 |
| O29 | 2.08 | 1.09 1.72 0.44 | 0.12 | 0.00 |
| O33 | 2.08 | 1.03 0.00 −1.81 | 0.28 | 0.00 |
| O32 | 2.09 | −1.66 1.24 −0.27 | 0.06 | 0.00 |
| F38 | 2.10 | 1.47 −1.04 1.08 | 0.37 | 0.00 |
| F43 | 2.13 | −0.95 −0.41 1.86 | 0.29 | 0.00 |
| Pb59 | 3.36 | 2.27 1.87 −1.62 | 0.17 | 0.00 |
| Bi65 | 3.47 | −0.74 3.39 −0.02 | 0.29 | 0.00 |
| Cd53 | 3.50 | 2.86 0.94 1.78 | 0.15 | 0.00 |
| Cd57 | 3.56 | −2.94 0.99 1.74 | 0.13 | 0.00 |
| F42 | 3.61 | −1.27 2.39 2.38 | 0.10 | 0.00 |
| O3 | 3.68 | 0.49 3.19 −1.78 | 0.12 | 0.01 |
| Cd54 | 3.75 | −0.33 −0.18 −3.73 | 0.11 | 0.00 |

VASP's levels round the last filled one were these, in eV.

```
 spin component 1
 k-point     1 :       0.2300    0.2280   -0.1670
  band No.  band energies     occupation
    248       1.6218      1.00000
    249       1.6467      1.00000
    250       1.7426      1.00000
    251       1.8105      1.00000
    252       1.9135      1.00000
    253       1.9721      1.00000
    254       3.0419      0.00000
    255       4.1638      0.00000
    256       4.3288      0.00000
    257       4.5237      0.00000
    258       4.7810      0.00000
    259       5.7443      0.00000
 spin component 2
 k-point     1 :       0.2300    0.2280   -0.1670
  band No.  band energies     occupation
    240       1.6153      1.00000
    241       1.6456      1.00000
    242       1.7405      1.00000
    243       1.8094      1.00000
    244       1.9165      1.00000
    245       1.9731      1.00000
    246       3.0325      0.00000
    247       3.5930      0.00000
    248       3.6170      0.00000
    249       3.7455      0.00000
    250       3.8436      0.00000
    251       4.0439      0.00000
```

The mean potential at the atoms differs from the perfect cell's so that −0.093 eV is added to each, and the perfect cell's highest filled level, 1.755 eV, is taken away. The shares are from VASP's projections on the atoms.

| Spin | Band | Level (eV) | Filling | Atoms spanned | Largest shares |
|---|---|---|---|---|---|
| up | 253 | 0.12 | 1.00 | 20.4 | O25 11%, O22 8%, O35 8% |
| up | 254 | 1.19 | 0.00 | 7.4 | Bi66 28%, O32 12%, O33 12% |
| down | 245 | 0.13 | 1.00 | 20.7 | O25 10%, O22 8%, O35 8% |
| down | 246 | 1.18 | 0.00 | 7.7 | Bi66 27%, O32 12%, O33 12% |

VASP's potentials at the atoms were these, in eV.

```
       1 -75.6034       2 -75.1886       3 -75.8729       4 -75.3438       5 -74.9801
       6 -75.6846       7 -75.2973       8 -79.5349       9 -75.6336      10 -79.0463
      11 -75.2293      12 -79.5380      13 -75.2396      14 -75.6768      15 -75.1017
      16 -75.0580      17 -75.8008      18 -79.0443      19 -75.4875      20 -75.2889
      21 -75.6113      22 -75.3364      23 -74.8648      24 -75.5953      25 -75.1299
      26 -79.3889      27 -75.6269      28 -78.9675      29 -76.0202      30 -79.3940
      31 -75.3077      32 -76.3756      33 -76.2671      34 -75.0808      35 -75.3089
      36 -78.9747      37 -79.9195      38 -81.2001      39 -79.5215      40 -79.5525
      41 -80.3303      42 -80.1519      43 -81.3681      44 -79.6554      45 -79.4358
      46 -79.7214      47 -81.3620      48 -80.3654      49 -42.1617      50 -42.3723
      51 -42.3106      52 -42.2555      53 -42.3907      54 -42.2831      55 -42.3316
      56 -42.7481      57 -42.3159      58 -99.6637      59 -99.9354      60 -68.7402
      61 -68.5895      62 -68.3567      63 -68.4087      64 -68.6007      65 -69.0639
      66 -69.7105      67 -68.4596      68 -68.5108      69 -68.2809      70 -68.5248
      71 -68.5895      72 -68.5743
```

The point-charge model gives +1.110 eV for the images. Beyond 4.77 Å the 45 far atoms' potentials differ from the model's by −0.127 V, with a scatter of 0.132 V. So E_corr = 1.110 − (+3)(−0.127) = +1.491 eV.

E_defect − E_perfect = −1395.9388 − (−1349.2039) = −46.735 eV.

With the second sampling of k the same atoms gave this.

```
   1 F= -.13959433E+04 E0= -.13959433E+04  d E =-.240803E-38  mag=     8.0004
```

There the difference is −1395.9433 − (−1349.2134) = −46.730 eV. The error bar is √(0.005² + 0.397² + 0.001²), which is rounded to 0.40 eV.

Against the pure elements, with E_F = 0, E_f = −46.735 + (1.491) + (−19.718) − (−58.217) + (+3)(1.828) = −1.26 ± 0.40 eV. It becomes −1.26 + (−2.63) − (−3.70) = −0.20 eV when fixed by the rival phases.

##### Charge +2

VASP printed this energy after each step of the relaxation, in eV, and then these last iterations.

```
   1 F= -.13920806E+04 E0= -.13920782E+04  d E =-.474240E-02  mag=     6.9995
   1 F= -.13928330E+04 E0= -.13928330E+04  d E =-.139283E+04  mag=     7.0005
   2 F= -.13932280E+04 E0= -.13932280E+04  d E =-.139323E+04  mag=     6.9994
   3 F= -.13933583E+04 E0= -.13933583E+04  d E =-.139336E+04  mag=     7.0005
   4 F= -.13934261E+04 E0= -.13934261E+04  d E =-.139343E+04  mag=     7.0000
   5 F= -.13934405E+04 E0= -.13934405E+04  d E =-.139344E+04  mag=     7.0000
   6 F= -.13934494E+04 E0= -.13934494E+04  d E =-.139345E+04  mag=     7.0001
   7 F= -.13934551E+04 E0= -.13934551E+04  d E =-.139346E+04  mag=     6.9999
   8 F= -.13934564E+04 E0= -.13934564E+04  d E =-.139346E+04  mag=     6.9999
   9 F= -.13934573E+04 E0= -.13934573E+04  d E =-.139346E+04  mag=     6.9998
  10 F= -.13934572E+04 E0= -.13934572E+04  d E =-.139346E+04  mag=     7.0001
  11 F= -.13934580E+04 E0= -.13934580E+04  d E =-.139346E+04  mag=     7.0000
  12 F= -.13934580E+04 E0= -.13934580E+04  d E =-.139346E+04  mag=     7.0000
  13 F= -.13934586E+04 E0= -.13934586E+04  d E =-.139346E+04  mag=     7.0000
   1 F= -.13934589E+04 E0= -.13934589E+04  d E =-.161323E-31  mag=     7.0000

       N       E                     dE             d eps       ncg     rms          rms(c)
...
DAV:   5    -0.139346067798E+04    0.55461E-03   -0.26198E-02  1264   0.411E-01    0.226E-01
DAV:   6    -0.139345962695E+04    0.10510E-02   -0.38466E-03  1384   0.204E-01    0.118E-01
DAV:   7    -0.139345939441E+04    0.23254E-03   -0.10984E-03  1104   0.910E-02    0.880E-02
DAV:   8    -0.139345910918E+04    0.28523E-03   -0.15494E-04   656   0.978E-02    0.477E-02
DAV:   9    -0.139345890801E+04    0.20116E-03   -0.75489E-04  1040   0.140E-01    0.402E-02
DAV:  10    -0.139345892808E+04   -0.20067E-04   -0.43245E-04   664   0.617E-02
   1 F= -.13934589E+04 E0= -.13934589E+04  d E =-.161323E-31  mag=     7.0000

  free  energy   TOTEN  =     -1393.45892808 eV
  energy  without entropy=    -1393.45892808  energy(sigma->0) =    -1393.45892808
```

It has 1 electron more than the nominal charges would give. It started from the perfect crystal's positions, with the bonds round one or two ions bent to hold the extra charge, slightly shaken. In 15 steps F fell by 1.38 eV, E0 ended at −1393.4589 eV, and the largest force ended at 0.053 eV/Å. The cell's moment is 7.00 μB, against 8.00 without the defect. The relaxation and the second sampling of k took 29 min of wall time on 16 CPU cores.

Its atoms are O 1 to 36, F 37 to 48, Cd 49 to 57, Pb 58 to 59 and Bi 60 to 72. These are the relaxed atoms nearest to the defect, and any others that moved far, with the moments that VASP found in their spheres.

| Atom | From the defect (Å) | Offset x, y, z (Å) | Moved (Å) | Moment (μB) |
|---|---|---|---|---|
| Bi66 (the defect's) | 0.00 | 0.00 0.00 0.00 | 0.13 | −0.15 |
| O29 | 2.18 | 1.11 1.84 0.37 | 0.08 | −0.12 |
| O33 | 2.19 | 1.12 0.10 −1.88 | 0.19 | −0.17 |
| F47 | 2.21 | −0.76 −1.94 −0.72 | 0.11 | −0.11 |
| O32 | 2.21 | −1.67 1.42 −0.26 | 0.01 | −0.14 |
| F38 | 2.21 | 1.51 −0.89 1.35 | 0.11 | −0.06 |
| F43 | 2.26 | −1.07 −0.34 1.96 | 0.14 | −0.07 |
| Pb59 | 3.40 | 2.27 1.94 −1.63 | 0.11 | 0.00 |
| Cd53 | 3.51 | 2.84 1.08 1.76 | 0.11 | 0.00 |
| Bi65 | 3.52 | −0.69 3.45 −0.02 | 0.20 | 0.00 |
| Cd57 | 3.56 | −2.90 1.11 1.74 | 0.11 | 0.00 |
| F42 | 3.67 | −1.21 2.52 2.38 | 0.07 | 0.00 |
| Cd56 | 3.69 | 0.52 −0.66 3.59 | 0.15 | 0.00 |
| Cd54 | 3.73 | −0.29 −0.05 −3.72 | 0.09 | 0.00 |

VASP's levels round the last filled one were these, in eV.

```
 spin component 1
 k-point     1 :       0.2300    0.2280   -0.1670
  band No.  band energies     occupation
    248       1.6284      1.00000
    249       1.6616      1.00000
    250       1.7421      1.00000
    251       1.7996      1.00000
    252       1.9064      1.00000
    253       1.9522      1.00000
    254       2.6119      0.00000
    255       4.2239      0.00000
    256       4.3424      0.00000
    257       4.6529      0.00000
    258       4.8578      0.00000
    259       5.8028      0.00000
 spin component 2
 k-point     1 :       0.2300    0.2280   -0.1670
  band No.  band energies     occupation
    241       1.6483      1.00000
    242       1.7341      1.00000
    243       1.7931      1.00000
    244       1.9024      1.00000
    245       1.9401      1.00000
    246       2.0019      1.00000
    247       3.5583      0.00000
    248       3.5894      0.00000
    249       3.6899      0.00000
    250       3.7655      0.00000
    251       3.9807      0.00000
    252       4.0818      0.00000
```

The mean potential at the atoms differs from the perfect cell's so that −0.135 eV is added to each, and the perfect cell's highest filled level, 1.755 eV, is taken away. The shares are from VASP's projections on the atoms.

| Spin | Band | Level (eV) | Filling | Atoms spanned | Largest shares |
|---|---|---|---|---|---|
| up | 253 | 0.06 | 1.00 | 22.6 | O25 9%, O22 8%, O35 7% |
| up | 254 | 0.72 | 0.00 | 7.7 | Bi66 25%, O33 14%, O32 12% |
| down | 246 | 0.11 | 1.00 | 11.7 | Bi66 19%, O33 11%, O32 10% |
| down | 247 | 1.67 | 0.00 | 2.7 | O12 43%, O8 42%, O10 4% |

VASP's potentials at the atoms were these, in eV.

```
       1 -75.6101       2 -75.1890       3 -75.7692       4 -75.3744       5 -74.9350
       6 -75.6234       7 -75.3163       8 -79.5635       9 -75.6458      10 -79.1271
      11 -75.1174      12 -79.5627      13 -75.2817      14 -75.5776      15 -75.0562
      16 -75.0723      17 -75.6655      18 -79.1263      19 -75.5326      20 -75.2203
      21 -75.5880      22 -75.3638      23 -74.8771      24 -75.5655      25 -75.1869
      26 -79.4612      27 -75.6529      28 -79.0525      29 -75.6051      30 -79.4680
      31 -75.3364      32 -76.0284      33 -75.8615      34 -75.0979      35 -75.3218
      36 -79.0556      37 -79.8706      38 -80.7418      39 -79.5411      40 -79.5794
      41 -80.1543      42 -80.1736      43 -80.6857      44 -79.6641      45 -79.4999
      46 -79.7000      47 -80.6630      48 -80.3363      49 -42.2264      50 -42.4145
      51 -42.3521      52 -42.2157      53 -42.3305      54 -42.3264      55 -42.3902
      56 -42.6337      57 -42.2626      58 -99.6091      59 -99.8003      60 -68.7026
      61 -68.6064      62 -68.4035      63 -68.4729      64 -68.6496      65 -68.9306
      66 -69.0771      67 -68.5124      68 -68.5415      69 -68.3447      70 -68.5470
      71 -68.6459      72 -68.5480
```

The point-charge model gives +0.493 eV for the images. Beyond 4.77 Å the 44 far atoms' potentials differ from the model's by −0.152 V, with a scatter of 0.090 V. So E_corr = 0.493 − (+2)(−0.152) = +0.798 eV.

E_defect − E_perfect = −1393.4589 − (−1349.2039) = −44.255 eV.

With the second sampling of k the same atoms gave this.

```
   1 F= -.13934574E+04 E0= -.13934574E+04  d E =-.476519E-12  mag=     7.0000
```

There the difference is −1393.4574 − (−1349.2134) = −44.244 eV. The error bar is √(0.011² + 0.180² + 0.000²), which is rounded to 0.18 eV.

Against the pure elements, with E_F = 0, E_f = −44.255 + (0.798) + (−19.718) − (−58.217) + (+2)(1.828) = −1.30 ± 0.18 eV. It becomes −1.30 + (−2.63) − (−3.70) = −0.24 eV when fixed by the rival phases.

##### Charge +1

VASP printed this energy after each step of the relaxation, in eV, and then these last iterations.

```
   1 F= -.13898292E+04 E0= -.13898292E+04  d E =-.410686E-34  mag=     7.9982
   1 F= -.13903587E+04 E0= -.13903587E+04  d E =-.139036E+04  mag=     8.0005
   2 F= -.13910470E+04 E0= -.13910470E+04  d E =-.139105E+04  mag=     8.0002
   3 F= -.13911258E+04 E0= -.13911258E+04  d E =-.139113E+04  mag=     8.0004
   4 F= -.13911997E+04 E0= -.13911997E+04  d E =-.139120E+04  mag=     7.9994
   5 F= -.13912203E+04 E0= -.13912203E+04  d E =-.139122E+04  mag=     8.0002
   6 F= -.13912364E+04 E0= -.13912364E+04  d E =-.139124E+04  mag=     7.9999
   7 F= -.13912478E+04 E0= -.13912478E+04  d E =-.139125E+04  mag=     7.9999
   8 F= -.13912519E+04 E0= -.13912519E+04  d E =-.139125E+04  mag=     8.0000
   9 F= -.13912552E+04 E0= -.13912552E+04  d E =-.139126E+04  mag=     7.9999
  10 F= -.13912552E+04 E0= -.13912552E+04  d E =-.139126E+04  mag=     8.0003
  11 F= -.13912554E+04 E0= -.13912554E+04  d E =-.139126E+04  mag=     8.0002
  12 F= -.13912559E+04 E0= -.13912559E+04  d E =-.139126E+04  mag=     8.0000
  13 F= -.13912572E+04 E0= -.13912572E+04  d E =-.139126E+04  mag=     7.9999
  14 F= -.13912578E+04 E0= -.13912578E+04  d E =-.139126E+04  mag=     7.9999
  15 F= -.13912596E+04 E0= -.13912596E+04  d E =-.139126E+04  mag=     7.9999
  16 F= -.13912599E+04 E0= -.13912599E+04  d E =-.139126E+04  mag=     8.0000
   1 F= -.13912603E+04 E0= -.13912603E+04  d E =-.194333E-11  mag=     8.0000

       N       E                     dE             d eps       ncg     rms          rms(c)
...
DAV:   2    -0.139127870142E+04    0.84626E-02   -0.80832E-02  1120   0.748E-01    0.780E-01
DAV:   3    -0.139126715805E+04    0.11543E-01   -0.12504E-02  1144   0.362E-01    0.521E-01
DAV:   4    -0.139126213680E+04    0.50213E-02   -0.10191E-02  1232   0.305E-01    0.311E-01
DAV:   5    -0.139126007787E+04    0.20589E-02   -0.75483E-03  1272   0.271E-01    0.117E-01
DAV:   6    -0.139126029772E+04   -0.21984E-03   -0.24628E-03  1344   0.131E-01    0.945E-02
DAV:   7    -0.139126029344E+04    0.42757E-05   -0.22078E-04   712   0.374E-02
   1 F= -.13912603E+04 E0= -.13912603E+04  d E =-.194333E-11  mag=     8.0000

  free  energy   TOTEN  =     -1391.26029344 eV
  energy  without entropy=    -1391.26029344  energy(sigma->0) =    -1391.26029344
```

It has 2 electrons more than the nominal charges would give. It started from the perfect crystal's positions, with the bonds round one or two ions bent to hold the extra charge, slightly shaken. In 18 steps F fell by 1.43 eV, E0 ended at −1391.2603 eV, and the largest force ended at 0.046 eV/Å. The cell's moment is 8.00 μB, against 8.00 without the defect. The relaxation and the second sampling of k took 26 min of wall time on 16 CPU cores.

Its atoms are O 1 to 36, F 37 to 48, Cd 49 to 57, Pb 58 to 59 and Bi 60 to 72. These are the relaxed atoms nearest to the defect, and any others that moved far, with the moments that VASP found in their spheres.

| Atom | From the defect (Å) | Offset x, y, z (Å) | Moved (Å) | Moment (μB) |
|---|---|---|---|---|
| Bi66 (the defect's) | 0.00 | 0.00 0.00 0.00 | 0.08 | 0.00 |
| O29 | 2.25 | 1.11 1.93 0.30 | 0.14 | 0.01 |
| O33 | 2.26 | 1.17 0.21 −1.92 | 0.15 | 0.00 |
| F38 | 2.29 | 1.59 −0.73 1.47 | 0.08 | 0.00 |
| O32 | 2.31 | −1.65 1.59 −0.28 | 0.02 | 0.00 |
| F47 | 2.38 | −0.53 −2.05 −1.08 | 0.40 | 0.00 |
| F43 | 2.38 | −1.09 −0.12 2.12 | 0.29 | 0.00 |
| Pb59 | 3.46 | 2.27 2.01 −1.66 | 0.03 | 0.00 |
| Cd53 | 3.54 | 2.84 1.25 1.71 | 0.09 | 0.00 |
| Cd57 | 3.56 | −2.85 1.28 1.71 | 0.11 | 0.00 |
| Bi65 | 3.58 | −0.62 3.52 −0.04 | 0.12 | 0.00 |
| Cd56 | 3.68 | 0.57 −0.49 3.60 | 0.20 | 0.00 |
| Cd54 | 3.75 | −0.23 0.08 −3.74 | 0.07 | 0.00 |
| F42 | 3.81 | −1.19 2.73 2.38 | 0.12 | 0.00 |

VASP's levels round the last filled one were these, in eV.

```
 spin component 1
 k-point     1 :       0.2300    0.2280   -0.1670
  band No.  band energies     occupation
    249       1.6811      1.00000
    250       1.7399      1.00000
    251       1.7782      1.00000
    252       1.8486      1.00000
    253       1.9085      1.00000
    254       1.9506      1.00000
    255       4.2327      0.00000
    256       4.3471      0.00000
    257       4.7555      0.00000
    258       4.9472      0.00000
    259       5.7781      0.00000
    260       5.8854      0.00000
 spin component 2
 k-point     1 :       0.2300    0.2280   -0.1670
  band No.  band energies     occupation
    241       1.6792      1.00000
    242       1.7402      1.00000
    243       1.7725      1.00000
    244       1.8532      1.00000
    245       1.9115      1.00000
    246       1.9519      1.00000
    247       3.4944      0.00000
    248       3.5170      0.00000
    249       3.6256      0.00000
    250       3.6382      0.00000
    251       3.9031      0.00000
    252       4.0071      0.00000
```

The mean potential at the atoms differs from the perfect cell's so that −0.175 eV is added to each, and the perfect cell's highest filled level, 1.755 eV, is taken away. The shares are from VASP's projections on the atoms.

| Spin | Band | Level (eV) | Filling | Atoms spanned | Largest shares |
|---|---|---|---|---|---|
| up | 254 | 0.02 | 1.00 | 27.2 | O22 9%, O25 8%, O35 5% |
| up | 255 | 2.30 | 0.00 | 16.9 | Bi71 15%, Bi64 8%, O34 7% |
| down | 246 | 0.02 | 1.00 | 26.9 | O22 9%, O25 8%, Bi68 6% |
| down | 247 | 1.56 | 0.00 | 3.2 | O30 40%, O26 38%, O8 7% |

VASP's potentials at the atoms were these, in eV.

```
       1 -75.5993       2 -75.2232       3 -75.6387       4 -75.3959       5 -74.9207
       6 -75.5260       7 -75.3107       8 -79.5865       9 -75.6683      10 -79.2103
      11 -75.0141      12 -79.5712      13 -75.3308      14 -75.4648      15 -74.9868
      16 -75.0668      17 -75.5069      18 -79.2090      19 -75.5687      20 -75.2022
      21 -75.5650      22 -75.3473      23 -74.9257      24 -75.5460      25 -75.2703
      26 -79.6104      27 -75.6889      28 -79.1322      29 -75.2289      30 -79.6096
      31 -75.3480      32 -75.6659      33 -75.3725      34 -75.1175      35 -75.3466
      36 -79.1350      37 -79.8216      38 -80.3362      39 -79.5693      40 -79.6066
      41 -80.0139      42 -80.1936      43 -80.0354      44 -79.6889      45 -79.5834
      46 -79.7095      47 -79.8990      48 -80.2907      49 -42.2980      50 -42.4567
      51 -42.4067      52 -42.1763      53 -42.2710      54 -42.3624      55 -42.4615
      56 -42.5206      57 -42.2085      58 -99.5441      59 -99.6451      60 -68.6628
      61 -68.6200      62 -68.4472      63 -68.5427      64 -68.6775      65 -68.7584
      66 -68.5868      67 -68.6036      68 -68.5615      69 -68.3966      70 -68.5848
      71 -68.7050      72 -68.5212
```

The point-charge model gives +0.123 eV for the images. Beyond 4.77 Å the 43 far atoms' potentials differ from the model's by −0.176 V, with a scatter of 0.057 V. So E_corr = 0.123 − (+1)(−0.176) = +0.299 eV.

E_defect − E_perfect = −1391.2603 − (−1349.2039) = −42.056 eV.

With the second sampling of k the same atoms gave this.

```
   1 F= -.13912571E+04 E0= -.13912571E+04  d E =-.143003E-30  mag=     8.0002
```

There the difference is −1391.2571 − (−1349.2134) = −42.044 eV. The error bar is √(0.013² + 0.057² + 0.006²), which is rounded to 0.06 eV.

Against the pure elements, with E_F = 0, E_f = −42.056 + (0.299) + (−19.718) − (−58.217) + (+1)(1.828) = −1.43 ± 0.06 eV. It becomes −1.43 + (−2.63) − (−3.70) = −0.37 eV when fixed by the rival phases.

Another start, started with one Bi reduced by two, ended at nearly the same energy, in 24 min of wall time on 16 CPU cores.

```
1 F= -.13912621E+04 E0= -.13912621E+04  d E =-.488927E-43  mag=     8.0000
```

##### Charge 0

VASP printed this energy after each step of the relaxation, in eV, and then these last iterations.

```
   1 F= -.13839369E+04 E0= -.13839347E+04  d E =-.448694E-02  mag=     7.0000
   1 F= -.13857856E+04 E0= -.13857824E+04  d E =-.138579E+04  mag=     7.0000
   2 F= -.13857817E+04 E0= -.13857796E+04  d E =-.138578E+04  mag=     7.0000
   3 F= -.13867295E+04 E0= -.13867276E+04  d E =-.138673E+04  mag=     7.0000
   4 F= -.13871026E+04 E0= -.13871009E+04  d E =-.138710E+04  mag=     7.0000
   5 F= -.13873641E+04 E0= -.13873629E+04  d E =-.138736E+04  mag=     7.0000
   6 F= -.13875922E+04 E0= -.13875916E+04  d E =-.138759E+04  mag=     7.0000
   7 F= -.13877092E+04 E0= -.13877089E+04  d E =-.138771E+04  mag=     7.0000
   8 F= -.13861060E+04 E0= -.13861060E+04  d E =-.138611E+04  mag=     7.0000
   9 F= -.13877629E+04 E0= -.13877629E+04  d E =-.138776E+04  mag=     7.0000
  10 F= -.13878147E+04 E0= -.13878147E+04  d E =-.138781E+04  mag=     7.0000
  11 F= -.13878660E+04 E0= -.13878660E+04  d E =-.138787E+04  mag=     7.0000
  12 F= -.13878964E+04 E0= -.13878964E+04  d E =-.138790E+04  mag=     7.0000
  13 F= -.13873541E+04 E0= -.13873541E+04  d E =-.138735E+04  mag=     7.0000
  14 F= -.13879025E+04 E0= -.13879025E+04  d E =-.138790E+04  mag=     7.0000
  15 F= -.13878557E+04 E0= -.13878557E+04  d E =-.138786E+04  mag=     7.0000
  16 F= -.13879134E+04 E0= -.13879134E+04  d E =-.138791E+04  mag=     7.0000
  17 F= -.13879273E+04 E0= -.13879273E+04  d E =-.138793E+04  mag=     7.0000
  18 F= -.13879402E+04 E0= -.13879402E+04  d E =-.138794E+04  mag=     7.0000
  19 F= -.13878710E+04 E0= -.13878710E+04  d E =-.138787E+04  mag=     7.0000
  20 F= -.13879567E+04 E0= -.13879567E+04  d E =-.138796E+04  mag=     7.0000
  21 F= -.13879561E+04 E0= -.13879561E+04  d E =-.138796E+04  mag=     7.0000
  22 F= -.13879616E+04 E0= -.13879616E+04  d E =-.138796E+04  mag=     7.0000
  23 F= -.13877166E+04 E0= -.13877166E+04  d E =-.138772E+04  mag=     7.0000
  24 F= -.13879525E+04 E0= -.13879525E+04  d E =-.138795E+04  mag=     7.0000
  25 F= -.13879563E+04 E0= -.13879563E+04  d E =-.138796E+04  mag=     7.0000
  26 F= -.13879523E+04 E0= -.13879523E+04  d E =-.138795E+04  mag=     7.0000
  27 F= -.13879677E+04 E0= -.13879677E+04  d E =-.138797E+04  mag=     7.0000
  28 F= -.13874972E+04 E0= -.13874972E+04  d E =-.138750E+04  mag=     7.0000
  29 F= -.13879661E+04 E0= -.13879661E+04  d E =-.138797E+04  mag=     7.0000
  30 F= -.13879305E+04 E0= -.13879305E+04  d E =-.138793E+04  mag=     7.0000
  31 F= -.13879652E+04 E0= -.13879652E+04  d E =-.138797E+04  mag=     7.0000
  32 F= -.13879445E+04 E0= -.13879445E+04  d E =-.138794E+04  mag=     7.0000
  33 F= -.13879674E+04 E0= -.13879674E+04  d E =-.138797E+04  mag=     7.0000
  34 F= -.13879467E+04 E0= -.13879467E+04  d E =-.138795E+04  mag=     7.0000
   1 F= -.13879687E+04 E0= -.13879687E+04  d E =-.846255E-15  mag=     7.0000

       N       E                     dE             d eps       ncg     rms          rms(c)
DAV:   1    -0.138796867798E+04   -0.13880E+04   -0.12908E-03   600   0.835E-02    0.125E-01
DAV:   2    -0.138796871774E+04   -0.39753E-04   -0.24379E-04   608   0.347E-02    0.165E-01
DAV:   3    -0.138796870691E+04    0.10831E-04   -0.50223E-05   540   0.212E-02
   1 F= -.13879687E+04 E0= -.13879687E+04  d E =-.846255E-15  mag=     7.0000

  free  energy   TOTEN  =     -1387.96870691 eV
  energy  without entropy=    -1387.96870691  energy(sigma->0) =    -1387.96870691
```

It started from PET-MAD's structure, with the bonds round one or two ions bent to hold the extra charge, slightly shaken. In 36 steps F fell by 4.03 eV, E0 ended at −1387.9687 eV, and the largest force ended at 0.206 eV/Å. The cell's moment is 7.00 μB, against 8.00 without the defect. The relaxation and the second sampling of k took 70 min of wall time on 16 CPU cores.

Its atoms are O 1 to 36, F 37 to 48, Cd 49 to 57, Pb 58 to 59 and Bi 60 to 72. These are the relaxed atoms nearest to the defect, and any others that moved far, with the moments that VASP found in their spheres.

| Atom | From the defect (Å) | Offset x, y, z (Å) | Moved (Å) | Moment (μB) |
|---|---|---|---|---|
| Bi66 (the defect's) | 0.00 | 0.00 0.00 0.00 | 0.14 | 0.00 |
| O29 | 2.17 | 1.05 1.85 0.41 | 0.32 | 0.01 |
| O33 | 2.25 | 1.23 0.33 −1.86 | 0.15 | 0.00 |
| F38 | 2.25 | 1.52 −0.66 1.52 | 0.09 | 0.00 |
| O32 | 2.32 | −1.62 1.66 −0.15 | 0.04 | 0.01 |
| F43 | 2.37 | −1.02 0.00 2.14 | 0.28 | 0.00 |
| F47 | 2.58 | 0.66 −2.34 −0.87 | 1.52 | 0.00 |
| Pb59 | 3.50 | 2.32 2.14 −1.52 | 0.08 | 0.00 |
| Cd53 | 3.60 | 2.84 1.29 1.81 | 0.05 | 0.00 |
| Cd54 | 3.63 | −0.21 0.20 −3.62 | 0.07 | 0.00 |
| Cd57 | 3.64 | −2.80 1.40 1.85 | 0.17 | 0.00 |
| Bi65 | 3.68 | −0.59 3.62 0.20 | 0.18 | −0.01 |
| Cd56 | 3.75 | 0.56 −0.39 3.69 | 0.16 | 0.00 |
| O25 | 3.92 | −1.58 −1.50 −3.26 | 0.18 | 0.00 |
| O30 | 4.27 | −2.61 −3.15 1.23 | 0.42 | 0.63 |
| O12 | 4.56 | 3.08 −3.16 1.14 | 0.46 | 0.63 |
| O28 | 4.89 | −2.50 −1.59 3.88 | 0.33 | 0.80 |
| O26 | 4.91 | 1.55 4.33 1.71 | 0.56 | 0.60 |
| O21 | 5.29 | 0.81 −4.91 −1.80 | 0.40 | 0.00 |
| F41 | 5.67 | 5.27 −1.98 −0.68 | 0.45 | 0.00 |
| O36 | 5.86 | −2.57 −2.60 4.57 | 0.34 | 0.83 |

VASP's levels round the last filled one were these, in eV.

```
 spin component 1
 k-point     1 :       0.2300    0.2280   -0.1670
  band No.  band energies     occupation
    249       1.6875      1.00000
    250       1.7364      1.00000
    251       1.8617      1.00000
    252       1.9031      1.00000
    253       1.9559      1.00000
    254       2.2022      1.00000
    255       4.1133      0.00000
    256       4.2381      0.00000
    257       4.5864      0.00000
    258       4.8487      0.00000
    259       5.5163      0.00000
    260       5.9380      0.00000
 spin component 2
 k-point     1 :       0.2300    0.2280   -0.1670
  band No.  band energies     occupation
    242       1.6246      1.00000
    243       1.6776      1.00000
    244       1.7506      1.00000
    245       1.8751      1.00000
    246       1.9126      1.00000
    247       3.4923      1.00000
    248       3.7320      0.00000
    249       3.9027      0.00000
    250       3.9816      0.00000
    251       4.0818      0.00000
    252       4.1233      0.00000
    253       4.1430      0.00000
```

The mean potential at the atoms differs from the perfect cell's so that −0.216 eV is added to each, and the perfect cell's highest filled level, 1.755 eV, is taken away. The shares are from VASP's projections on the atoms.

| Spin | Band | Level (eV) | Filling | Atoms spanned | Largest shares |
|---|---|---|---|---|---|
| up | 254 | 0.23 | 1.00 | 4.2 | O30 35%, O26 33%, O12 6% |
| up | 255 | 2.14 | 0.00 | 13.7 | Bi71 19%, O34 8%, O4 8% |
| down | 247 | 1.52 | 1.00 | 5.5 | O30 25%, O8 21%, O26 19% |
| down | 248 | 1.76 | 0.00 | 6.5 | O12 21%, O8 20%, O30 18% |

The orbital that holds the electron, or part of it, spans 5.5 atoms and lies near the conduction band's edge, so the electron has gone to the band. From this start the defect doesn't localise that carrier, so this isn't counted as a charge state of its own. The carrier is taken as free, which leaves out any weaker binding.

##### Its transition levels

Of these states, that at +1 is lowest for every Fermi level in the gap.

#### The Bi-on-Pb antisite, on site Pb1

##### Charge +3

VASP printed this energy after each step of the relaxation, in eV, and then these last iterations.

```
   1 F= -.13575435E+04 E0= -.13575435E+04  d E =-.117868E-03  mag=     5.9993
   1 F= -.13577977E+04 E0= -.13577977E+04  d E =-.135780E+04  mag=     5.9997
   2 F= -.13580300E+04 E0= -.13580300E+04  d E =-.135803E+04  mag=     6.0000
   3 F= -.13580557E+04 E0= -.13580557E+04  d E =-.135806E+04  mag=     5.9999
   4 F= -.13580782E+04 E0= -.13580782E+04  d E =-.135808E+04  mag=     6.0001
   5 F= -.13580933E+04 E0= -.13580933E+04  d E =-.135809E+04  mag=     5.9999
   6 F= -.13581062E+04 E0= -.13581062E+04  d E =-.135811E+04  mag=     6.0000
   7 F= -.13581264E+04 E0= -.13581264E+04  d E =-.135813E+04  mag=     6.0000
   8 F= -.13581426E+04 E0= -.13581426E+04  d E =-.135814E+04  mag=     6.0000
   9 F= -.13581606E+04 E0= -.13581606E+04  d E =-.135816E+04  mag=     6.0000
  10 F= -.13581676E+04 E0= -.13581676E+04  d E =-.135817E+04  mag=     6.0000
  11 F= -.13581751E+04 E0= -.13581751E+04  d E =-.135818E+04  mag=     6.0000
  12 F= -.13581780E+04 E0= -.13581780E+04  d E =-.135818E+04  mag=     6.0000
  13 F= -.13581808E+04 E0= -.13581808E+04  d E =-.135818E+04  mag=     6.0000
  14 F= -.13581820E+04 E0= -.13581820E+04  d E =-.135818E+04  mag=     6.0000
  15 F= -.13581833E+04 E0= -.13581833E+04  d E =-.135818E+04  mag=     6.0000
  16 F= -.13581845E+04 E0= -.13581845E+04  d E =-.135818E+04  mag=     6.0000
  17 F= -.13581851E+04 E0= -.13581851E+04  d E =-.135819E+04  mag=     6.0000
   1 F= -.13581856E+04 E0= -.13581856E+04  d E =-.268164E-30  mag=     6.0000

       N       E                     dE             d eps       ncg     rms          rms(c)
...
DAV:   2    -0.135823943396E+04    0.20002E-01   -0.22952E-01  1088   0.123E+00    0.124E+00
DAV:   3    -0.135820838891E+04    0.31045E-01   -0.23922E-02  1168   0.539E-01    0.859E-01
DAV:   4    -0.135818621149E+04    0.22177E-01   -0.51640E-02  1152   0.692E-01    0.347E-01
DAV:   5    -0.135818584485E+04    0.36664E-03   -0.21865E-02  1232   0.365E-01    0.234E-01
DAV:   6    -0.135818567827E+04    0.16658E-03   -0.35112E-03  1216   0.170E-01    0.138E-01
DAV:   7    -0.135818557293E+04    0.10534E-03   -0.77929E-04   944   0.840E-02
   1 F= -.13581856E+04 E0= -.13581856E+04  d E =-.268164E-30  mag=     6.0000

  free  energy   TOTEN  =     -1358.18557293 eV
  energy  without entropy=    -1358.18557293  energy(sigma->0) =    -1358.18557293
```

At this charge every ion could keep its nominal one. It started from the perfect crystal's positions, slightly shaken. In 19 steps F fell by 0.64 eV, E0 ended at −1358.1856 eV, and the largest force ended at 0.065 eV/Å. The cell's moment is 6.00 μB, against 8.00 without the defect. The relaxation and the second sampling of k took 31 min of wall time on 16 CPU cores.

Its atoms are O 1 to 36, F 37 to 48, Cd 49 to 58, Pb 59 and Bi 60 to 72. These are the relaxed atoms nearest to the defect, and any others that moved far, with the moments that VASP found in their spheres.

| Atom | From the defect (Å) | Offset x, y, z (Å) | Moved (Å) | Moment (μB) |
|---|---|---|---|---|
| Bi66 (the defect's) | 0.00 | 0.00 0.00 0.00 | 0.03 | 0.00 |
| O33 | 2.09 | −0.95 −1.82 −0.33 | 0.04 | −0.01 |
| O35 | 2.12 | 1.00 1.87 0.02 | 0.14 | −0.07 |
| O6 | 2.15 | 1.22 −0.34 −1.73 | 0.10 | −0.01 |
| O29 | 2.16 | −1.03 0.08 1.89 | 0.07 | 0.00 |
| O14 | 2.17 | 1.70 −0.47 1.27 | 0.07 | 0.00 |
| O3 | 2.18 | −1.77 1.24 −0.34 | 0.17 | −0.05 |
| Cd57 | 3.38 | −2.25 −1.96 1.59 | 0.05 | 0.00 |
| O1 | 3.40 | −1.66 0.12 −2.97 | 0.10 | −0.07 |
| Cd53 | 3.46 | 0.58 −0.86 3.30 | 0.06 | 0.00 |
| Bi72 | 3.52 | 2.82 1.38 1.59 | 0.04 | 0.01 |
| Bi65 | 3.52 | −2.79 1.43 1.60 | 0.02 | 0.01 |
| Bi64 | 3.68 | 0.26 −0.49 −3.64 | 0.06 | 0.00 |
| Cd54 | 3.80 | −2.47 −2.00 −2.09 | 0.10 | 0.00 |

VASP's levels round the last filled one were these, in eV.

```
 spin component 1
 k-point     1 :       0.2300    0.2280   -0.1670
  band No.  band energies     occupation
    246       1.2885      1.00000
    247       1.3531      1.00000
    248       1.3813      1.00000
    249       1.4588      1.00000
    250       1.5136      1.00000
    251       1.5941      1.00000
    252       1.9516      0.00000
    253       2.0101      0.00000
    254       3.6804      0.00000
    255       3.9457      0.00000
    256       4.0860      0.00000
    257       4.3982      0.00000
 spin component 2
 k-point     1 :       0.2300    0.2280   -0.1670
  band No.  band energies     occupation
    240       1.3060      1.00000
    241       1.3358      1.00000
    242       1.4210      1.00000
    243       1.4585      1.00000
    244       1.5664      1.00000
    245       1.5954      1.00000
    246       3.4603      0.00000
    247       3.5411      0.00000
    248       3.6203      0.00000
    249       3.6911      0.00000
    250       3.7869      0.00000
    251       3.8501      0.00000
```

The mean potential at the atoms differs from the perfect cell's so that +0.102 eV is added to each, and the perfect cell's highest filled level, 1.755 eV, is taken away. The shares are from VASP's projections on the atoms.

| Spin | Band | Level (eV) | Filling | Atoms spanned | Largest shares |
|---|---|---|---|---|---|
| up | 251 | −0.06 | 1.00 | 27.2 | O22 8%, O15 6%, Bi68 6% |
| up | 252 | 0.30 | 0.00 | 12.4 | Bi69 16%, O25 12%, O2 12% |
| up | 253 | 0.36 | 0.00 | 12.9 | Bi61 16%, O4 13%, O2 11% |
| down | 245 | −0.06 | 1.00 | 22 | Bi61 10%, O7 9%, O4 8% |
| down | 246 | 1.81 | 0.00 | 2.7 | O12 43%, O8 42%, O10 4% |

VASP's potentials at the atoms were these, in eV.

```
       1 -75.9124       2 -75.8765       3 -76.0835       4 -76.0213       5 -75.1831
       6 -76.0242       7 -75.7011       8 -79.6504       9 -76.0873      10 -79.2764
      11 -75.4189      12 -79.6425      13 -75.7706      14 -76.0226      15 -75.6057
      16 -75.4313      17 -75.9046      18 -79.2841      19 -75.9336      20 -75.4419
      21 -75.8253      22 -75.7351      23 -75.2337      24 -76.0092      25 -75.8491
      26 -79.4504      27 -75.9468      28 -79.2339      29 -75.6385      30 -79.4476
      31 -75.6267      32 -75.7228      33 -75.5657      34 -75.4916      35 -75.8149
      36 -79.2348      37 -80.0083      38 -79.8795      39 -79.9703      40 -80.3181
      41 -80.1332      42 -80.5217      43 -79.9061      44 -79.8403      45 -79.7656
      46 -79.9092      47 -80.3298      48 -80.6459      49 -42.6865      50 -42.7471
      51 -42.6505      52 -42.3993      53 -42.4036      54 -42.6562      55 -42.7642
      56 -42.5320      57 -42.3679      58 -42.2921      59 -99.8747      60 -68.8200
      61 -69.1424      62 -68.6197      63 -68.9311      64 -68.9661      65 -68.9014
      66 -69.0667      67 -69.0145      68 -68.8043      69 -68.9340      70 -68.7533
      71 -69.0385      72 -68.8631
```

The point-charge model gives +1.110 eV for the images. Beyond 4.77 Å the 41 far atoms' potentials differ from the model's by +0.200 V, with a scatter of 0.175 V. So E_corr = 1.110 − (+3)(0.200) = +0.511 eV.

E_defect − E_perfect = −1358.1856 − (−1349.2039) = −8.982 eV.

With the second sampling of k the same atoms gave this.

```
   1 F= -.13581758E+04 E0= -.13581758E+04  d E =-.190623E-29  mag=     5.9999
```

There the difference is −1358.1758 − (−1349.2134) = −8.962 eV. The error bar is √(0.019² + 0.524² + 0.001²), which is rounded to 0.53 eV.

Against the pure elements, with E_F = 0, E_f = −8.982 + (0.511) − (−58.217) + (−55.900) + (+3)(1.828) = −0.67 ± 0.53 eV. It becomes −0.67 − (−3.70) + (−3.39) = −0.36 eV when fixed by the rival phases.

##### Charge +2

VASP printed this energy after each step of the relaxation, in eV, and then these last iterations.

```
   1 F= -.13546644E+04 E0= -.13546614E+04  d E =-.592014E-02  mag=     6.9998
   1 F= -.13557728E+04 E0= -.13557715E+04  d E =-.135577E+04  mag=     6.9987
   2 F= -.13562231E+04 E0= -.13562204E+04  d E =-.135622E+04  mag=     6.9999
   3 F= -.13562462E+04 E0= -.13562453E+04  d E =-.135625E+04  mag=     7.0002
   4 F= -.13563341E+04 E0= -.13563334E+04  d E =-.135633E+04  mag=     6.9990
   5 F= -.13563439E+04 E0= -.13563435E+04  d E =-.135634E+04  mag=     6.9990
   6 F= -.13563587E+04 E0= -.13563586E+04  d E =-.135636E+04  mag=     7.0002
   7 F= -.13563739E+04 E0= -.13563739E+04  d E =-.135637E+04  mag=     7.0004
   8 F= -.13563851E+04 E0= -.13563851E+04  d E =-.135639E+04  mag=     7.0003
   9 F= -.13564063E+04 E0= -.13564063E+04  d E =-.135641E+04  mag=     6.9999
  10 F= -.13564207E+04 E0= -.13564207E+04  d E =-.135642E+04  mag=     7.0000
  11 F= -.13564290E+04 E0= -.13564290E+04  d E =-.135643E+04  mag=     7.0008
  12 F= -.13564375E+04 E0= -.13564375E+04  d E =-.135644E+04  mag=     7.0003
  13 F= -.13564427E+04 E0= -.13564427E+04  d E =-.135644E+04  mag=     6.9997
  14 F= -.13564465E+04 E0= -.13564465E+04  d E =-.135645E+04  mag=     7.0000
  15 F= -.13564495E+04 E0= -.13564495E+04  d E =-.135645E+04  mag=     7.0002
  16 F= -.13564505E+04 E0= -.13564505E+04  d E =-.135645E+04  mag=     7.0002
  17 F= -.13564530E+04 E0= -.13564530E+04  d E =-.135645E+04  mag=     7.0000
   1 F= -.13564538E+04 E0= -.13564538E+04  d E =-.100634E-40  mag=     7.0000

       N       E                     dE             d eps       ncg     rms          rms(c)
...
DAV:   2    -0.135649733518E+04    0.16153E-01   -0.17557E-01  1132   0.109E+00    0.108E+00
DAV:   3    -0.135647080110E+04    0.26534E-01   -0.22784E-02  1128   0.524E-01    0.722E-01
DAV:   4    -0.135645568479E+04    0.15116E-01   -0.34405E-02  1176   0.552E-01    0.345E-01
DAV:   5    -0.135645385567E+04    0.18291E-02   -0.16848E-02  1272   0.342E-01    0.171E-01
DAV:   6    -0.135645388263E+04   -0.26958E-04   -0.21423E-03  1224   0.140E-01    0.123E-01
DAV:   7    -0.135645378492E+04    0.97704E-04   -0.59086E-04   920   0.709E-02
   1 F= -.13564538E+04 E0= -.13564538E+04  d E =-.100634E-40  mag=     7.0000

  free  energy   TOTEN  =     -1356.45378492 eV
  energy  without entropy=    -1356.45378492  energy(sigma->0) =    -1356.45378492
```

It has 1 electron more than the nominal charges would give. It started from the perfect crystal's positions, with the bonds round one or two ions bent to hold the extra charge, slightly shaken. In 19 steps F fell by 1.79 eV, E0 ended at −1356.4538 eV, and the largest force ended at 0.052 eV/Å. The cell's moment is 7.00 μB, against 8.00 without the defect. The relaxation and the second sampling of k took 31 min of wall time on 16 CPU cores.

Its atoms are O 1 to 36, F 37 to 48, Cd 49 to 58, Pb 59 and Bi 60 to 72. These are the relaxed atoms nearest to the defect, and any others that moved far, with the moments that VASP found in their spheres.

| Atom | From the defect (Å) | Offset x, y, z (Å) | Moved (Å) | Moment (μB) |
|---|---|---|---|---|
| Bi66 (the defect's) | 0.00 | 0.00 0.00 0.00 | 0.06 | 0.00 |
| O33 | 2.09 | −0.94 −1.84 −0.33 | 0.06 | 0.00 |
| O35 | 2.13 | 0.96 1.90 0.12 | 0.26 | −0.15 |
| O6 | 2.14 | 1.22 −0.29 −1.73 | 0.16 | −0.01 |
| O29 | 2.14 | −1.00 0.05 1.89 | 0.07 | 0.01 |
| O3 | 2.17 | −1.77 1.21 −0.34 | 0.17 | 0.00 |
| O14 | 2.17 | 1.73 −0.49 1.23 | 0.12 | −0.01 |
| Cd57 | 3.36 | −2.21 −1.97 1.60 | 0.06 | 0.00 |
| O1 | 3.38 | −1.61 0.09 −2.97 | 0.10 | 0.00 |
| Cd53 | 3.45 | 0.59 −0.88 3.28 | 0.02 | 0.00 |
| Bi72 | 3.51 | 2.84 1.36 1.55 | 0.07 | 0.00 |
| Bi65 | 3.53 | −2.80 1.44 1.58 | 0.07 | 0.00 |
| Bi64 | 3.68 | 0.29 −0.54 −3.63 | 0.06 | 0.00 |
| Cd54 | 3.73 | −2.43 −1.93 −2.08 | 0.04 | 0.00 |
| F45 | 6.59 | 4.22 2.10 −4.61 | 0.36 | 0.00 |

VASP's levels round the last filled one were these, in eV.

```
 spin component 1
 k-point     1 :       0.2300    0.2280   -0.1670
  band No.  band energies     occupation
    247       1.3421      1.00000
    248       1.3846      1.00000
    249       1.4327      1.00000
    250       1.4853      1.00000
    251       1.6106      1.00000
    252       1.6623      1.00000
    253       2.0859      0.00000
    254       3.7319      0.00000
    255       4.0147      0.00000
    256       4.1579      0.00000
    257       4.5415      0.00000
    258       5.5649      0.00000
 spin component 2
 k-point     1 :       0.2300    0.2280   -0.1670
  band No.  band energies     occupation
    240       1.3516      1.00000
    241       1.3670      1.00000
    242       1.4542      1.00000
    243       1.5208      1.00000
    244       1.6206      1.00000
    245       1.6387      1.00000
    246       3.3844      0.00000
    247       3.4745      0.00000
    248       3.6291      0.00000
    249       3.6914      0.00000
    250       3.7789      0.00000
    251       3.7905      0.00000
```

The mean potential at the atoms differs from the perfect cell's so that +0.063 eV is added to each, and the perfect cell's highest filled level, 1.755 eV, is taken away. The shares are from VASP's projections on the atoms.

| Spin | Band | Level (eV) | Filling | Atoms spanned | Largest shares |
|---|---|---|---|---|---|
| up | 252 | −0.03 | 1.00 | 27 | O7 9%, O4 7%, O20 6% |
| up | 253 | 0.39 | 0.00 | 9.7 | Bi67 18%, O15 17%, O35 13% |
| down | 245 | −0.05 | 1.00 | 22.9 | O4 10%, O7 9%, Bi62 7% |
| down | 246 | 1.69 | 0.00 | 2.7 | O12 43%, O8 42%, O10 5% |

VASP's potentials at the atoms were these, in eV.

```
       1 -75.8283       2 -75.5966       3 -75.9798       4 -75.6688       5 -75.1297
       6 -75.9601       7 -75.4870       8 -79.7160       9 -76.0582      10 -79.3584
      11 -75.4843      12 -79.7324      13 -75.6098      14 -76.0058      15 -75.8956
      16 -75.4515      17 -75.5776      18 -79.3680      19 -75.9682      20 -75.3670
      21 -75.6864      22 -75.6375      23 -75.2622      24 -75.9034      25 -75.6467
      26 -79.4633      27 -75.9360      28 -79.3011      29 -75.5112      30 -79.4531
      31 -75.5637      32 -75.6495      33 -75.5008      34 -75.3640      35 -75.9186
      36 -79.3067      37 -80.0775      38 -79.9373      39 -79.7526      40 -79.9929
      41 -80.2776      42 -80.4478      43 -79.9572      44 -79.9346      45 -79.7904
      46 -79.8642      47 -80.4113      48 -80.4661      49 -42.7382      50 -42.7546
      51 -42.6749      52 -42.5407      53 -42.4053      54 -42.5677      55 -42.7052
      56 -42.5916      57 -42.3886      58 -42.3481      59 -99.8678      60 -68.7319
      61 -68.8604      62 -68.5668      63 -68.8550      64 -68.9478      65 -68.8268
      66 -69.0494      67 -69.0507      68 -68.7253      69 -68.7074      70 -68.7598
      71 -68.9652      72 -68.8637
```

The point-charge model gives +0.493 eV for the images. Beyond 4.77 Å the 40 far atoms' potentials differ from the model's by +0.129 V, with a scatter of 0.141 V. So E_corr = 0.493 − (+2)(0.129) = +0.235 eV.

E_defect − E_perfect = −1356.4538 − (−1349.2039) = −7.250 eV.

With the second sampling of k the same atoms gave this.

```
   1 F= -.13564491E+04 E0= -.13564491E+04  d E =-.248881E-16  mag=     7.0000
```

There the difference is −1356.4491 − (−1349.2134) = −7.236 eV. The error bar is √(0.014² + 0.281² + 0.002²), which is rounded to 0.28 eV.

Against the pure elements, with E_F = 0, E_f = −7.250 + (0.235) − (−58.217) + (−55.900) + (+2)(1.828) = −1.04 ± 0.28 eV. It becomes −1.04 − (−3.70) + (−3.39) = −0.74 eV when fixed by the rival phases.

##### Charge +1, started with one Bi reduced by two

VASP printed this energy after each step of the relaxation, in eV, and then these last iterations.

```
   1 F= -.13500528E+04 E0= -.13500520E+04  d E =-.153051E-02  mag=     7.9555
   1 F= -.13531789E+04 E0= -.13531789E+04  d E =-.135318E+04  mag=     8.0000
   2 F= -.13543190E+04 E0= -.13543190E+04  d E =-.135432E+04  mag=     8.0000
   3 F= -.13544283E+04 E0= -.13544283E+04  d E =-.135443E+04  mag=     8.0000
   4 F= -.13544739E+04 E0= -.13544739E+04  d E =-.135447E+04  mag=     8.0000
   5 F= -.13545818E+04 E0= -.13545818E+04  d E =-.135458E+04  mag=     8.0000
   6 F= -.13545848E+04 E0= -.13545848E+04  d E =-.135458E+04  mag=     8.0000
   7 F= -.13546122E+04 E0= -.13546122E+04  d E =-.135461E+04  mag=     8.0000
   8 F= -.13546170E+04 E0= -.13546170E+04  d E =-.135462E+04  mag=     8.0000
   9 F= -.13546212E+04 E0= -.13546212E+04  d E =-.135462E+04  mag=     8.0000
  10 F= -.13546233E+04 E0= -.13546233E+04  d E =-.135462E+04  mag=     8.0000
  11 F= -.13546258E+04 E0= -.13546258E+04  d E =-.135463E+04  mag=     8.0000
  12 F= -.13546263E+04 E0= -.13546263E+04  d E =-.135463E+04  mag=     8.0000
  13 F= -.13546269E+04 E0= -.13546269E+04  d E =-.135463E+04  mag=     8.0000
   1 F= -.13546272E+04 E0= -.13546272E+04  d E =-.932883E-36  mag=     8.0000

       N       E                     dE             d eps       ncg     rms          rms(c)
...
DAV:   2    -0.135465715413E+04    0.10412E-01   -0.12257E-01  1136   0.866E-01    0.960E-01
DAV:   3    -0.135463834867E+04    0.18805E-01   -0.13200E-02  1120   0.405E-01    0.635E-01
DAV:   4    -0.135462657308E+04    0.11776E-01   -0.37679E-02  1184   0.595E-01    0.216E-01
DAV:   5    -0.135462721515E+04   -0.64207E-03   -0.12553E-02  1184   0.276E-01    0.167E-01
DAV:   6    -0.135462732211E+04   -0.10696E-03   -0.24461E-03  1152   0.137E-01    0.106E-01
DAV:   7    -0.135462718192E+04    0.14019E-03   -0.63870E-04   920   0.743E-02
   1 F= -.13546272E+04 E0= -.13546272E+04  d E =-.932883E-36  mag=     8.0000

  free  energy   TOTEN  =     -1354.62718192 eV
  energy  without entropy=    -1354.62718192  energy(sigma->0) =    -1354.62718192
```

It has 2 electrons more than the nominal charges would give. It started from the atoms of charge +2, with that cation's neighbours pushed out. In 15 steps F fell by 4.57 eV, E0 ended at −1354.6272 eV, and the largest force ended at 0.033 eV/Å. The cell's moment is 8.00 μB, against 8.00 without the defect. The relaxation and the second sampling of k took 20 min of wall time on 16 CPU cores.

Its atoms are O 1 to 36, F 37 to 48, Cd 49 to 58, Pb 59 and Bi 60 to 72. These are the relaxed atoms nearest to the defect, and any others that moved far, with the moments that VASP found in their spheres.

| Atom | From the defect (Å) | Offset x, y, z (Å) | Moved (Å) | Moment (μB) |
|---|---|---|---|---|
| Bi66 (the defect's) | 0.00 | 0.00 0.00 0.00 | 0.02 | 0.00 |
| O33 | 2.08 | −0.96 −1.82 −0.34 | 0.04 | 0.00 |
| O35 | 2.10 | 1.00 1.85 0.04 | 0.16 | 0.01 |
| O6 | 2.15 | 1.21 −0.34 −1.74 | 0.11 | 0.00 |
| O29 | 2.15 | −1.03 0.04 1.89 | 0.07 | 0.01 |
| O14 | 2.17 | 1.70 −0.49 1.25 | 0.10 | 0.00 |
| O3 | 2.19 | −1.77 1.24 −0.33 | 0.16 | 0.00 |
| O1 | 3.37 | −1.61 0.12 −2.96 | 0.06 | 0.00 |
| Cd57 | 3.39 | −2.24 −2.00 1.57 | 0.05 | 0.00 |
| Cd53 | 3.45 | 0.57 −0.86 3.29 | 0.04 | 0.00 |
| Bi72 | 3.49 | 2.79 1.41 1.55 | 0.06 | 0.00 |
| Bi65 | 3.54 | −2.83 1.42 1.58 | 0.04 | 0.00 |
| Bi64 | 3.68 | 0.27 −0.55 −3.63 | 0.03 | 0.00 |
| Cd54 | 3.75 | −2.47 −1.89 −2.08 | 0.04 | 0.00 |
| F45 | 6.64 | 4.20 2.19 −4.65 | 0.32 | 0.01 |

VASP's levels round the last filled one were these, in eV.

```
 spin component 1
 k-point     1 :       0.2300    0.2280   -0.1670
  band No.  band energies     occupation
    248       1.4330      1.00000
    249       1.4682      1.00000
    250       1.4888      1.00000
    251       1.5892      1.00000
    252       1.6620      1.00000
    253       1.7085      1.00000
    254       3.7550      0.00000
    255       4.0412      0.00000
    256       4.1654      0.00000
    257       4.6764      0.00000
    258       5.5845      0.00000
    259       5.7540      0.00000
 spin component 2
 k-point     1 :       0.2300    0.2280   -0.1670
  band No.  band energies     occupation
    240       1.4269      1.00000
    241       1.4605      1.00000
    242       1.4923      1.00000
    243       1.5853      1.00000
    244       1.6636      1.00000
    245       1.7058      1.00000
    246       3.3632      0.00000
    247       3.4450      0.00000
    248       3.5098      0.00000
    249       3.6018      0.00000
    250       3.7204      0.00000
    251       3.7598      0.00000
```

The mean potential at the atoms differs from the perfect cell's so that +0.026 eV is added to each, and the perfect cell's highest filled level, 1.755 eV, is taken away. The shares are from VASP's projections on the atoms.

| Spin | Band | Level (eV) | Filling | Atoms spanned | Largest shares |
|---|---|---|---|---|---|
| up | 253 | −0.02 | 1.00 | 22.3 | O15 11%, Bi67 8%, O2 8% |
| up | 254 | 2.03 | 0.00 | 12.6 | Bi66 19%, O33 11%, O35 9% |
| down | 245 | −0.02 | 1.00 | 23.7 | O15 10%, O2 7%, Bi67 7% |
| down | 246 | 1.63 | 0.00 | 2.9 | O12 42%, O8 41%, O10 6% |

VASP's potentials at the atoms were these, in eV.

```
       1 -75.8538       2 -75.3145       3 -75.9849       4 -75.6339       5 -75.1272
       6 -75.9192       7 -75.4418       8 -79.7414       9 -76.0253      10 -79.4315
      11 -75.1970      12 -79.7398      13 -75.5499      14 -75.8983      15 -75.2572
      16 -75.4139      17 -75.5836      18 -79.4353      19 -75.8826      20 -75.4195
      21 -75.6779      22 -75.6463      23 -75.2378      24 -75.7466      25 -75.4500
      26 -79.6048      27 -75.9326      28 -79.3674      29 -75.4769      30 -79.6102
      31 -75.5765      32 -75.6317      33 -75.5373      34 -75.2943      35 -75.6471
      36 -79.3728      37 -80.0481      38 -79.9900      39 -79.7862      40 -79.7868
      41 -80.1926      42 -80.4771      43 -80.0235      44 -79.9329      45 -79.7293
      46 -79.8766      47 -80.0993      48 -80.4455      49 -42.5526      50 -42.7740
      51 -42.6846      52 -42.4304      53 -42.4257      54 -42.5934      55 -42.7190
      56 -42.6610      57 -42.4674      58 -42.3740      59 -99.7062      60 -68.7805
      61 -68.8451      62 -68.6092      63 -68.8611      64 -68.9792      65 -68.8503
      66 -69.0363      67 -68.7727      68 -68.7763      69 -68.6116      70 -68.8124
      71 -68.9444      72 -68.7823
```

The point-charge model gives +0.123 eV for the images. Beyond 4.77 Å the 39 far atoms' potentials differ from the model's by +0.050 V, with a scatter of 0.064 V. So E_corr = 0.123 − (+1)(0.050) = +0.073 eV.

E_defect − E_perfect = −1354.6272 − (−1349.2039) = −5.423 eV.

With the second sampling of k the same atoms gave this.

```
   1 F= -.13546318E+04 E0= -.13546318E+04  d E =-.133322E-11  mag=     8.0002
```

There the difference is −1354.6318 − (−1349.2134) = −5.418 eV. The error bar is √(0.005² + 0.064² + 0.004²), which is rounded to 0.07 eV.

Against the pure elements, with E_F = 0, E_f = −5.423 + (0.073) − (−58.217) + (−55.900) + (+1)(1.828) = −1.21 ± 0.07 eV. It becomes −1.21 − (−3.70) + (−3.39) = −0.90 eV when fixed by the rival phases.

Another start ended at nearly the same energy, in 26 min of wall time on 16 CPU cores.

```
1 F= -.13546310E+04 E0= -.13546310E+04  d E =-.584494E-35  mag=     8.0000
```

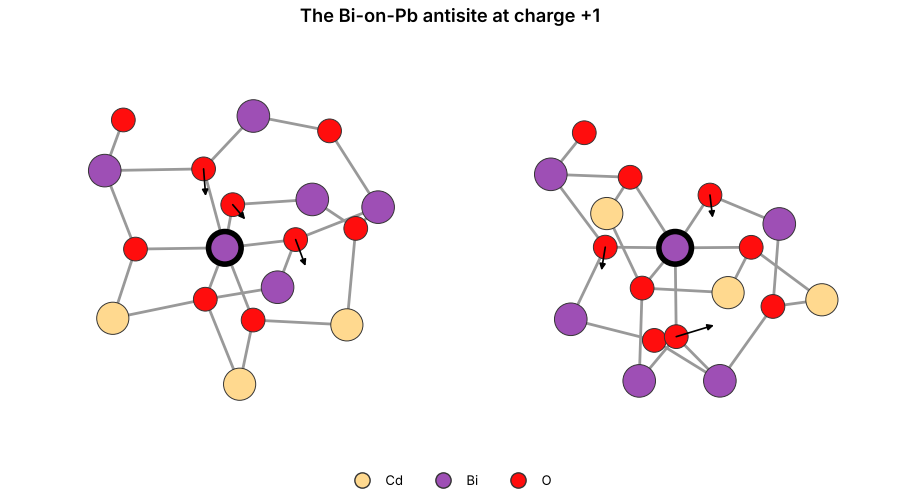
The relaxed atoms within 4.1 Å of the Bi-on-Pb antisite at charge +1, in two views. The defect's own atom has a thick black ring. An arrow starts at an atom's new place and shows the move that brought it there, 6 times enlarged, where that is over 0.1 Å.

##### Charge 0

VASP printed this energy after each step of the relaxation, in eV, and then these last iterations.

```
   1 F= -.13498479E+04 E0= -.13498426E+04  d E =-.104970E-01  mag=     8.6302
   1 F= -.13511124E+04 E0= -.13511122E+04  d E =-.135111E+04  mag=     8.9936
   2 F= -.13512530E+04 E0= -.13512530E+04  d E =-.135125E+04  mag=     9.0000
   3 F= -.13513330E+04 E0= -.13513330E+04  d E =-.135133E+04  mag=     9.0000
   4 F= -.13513640E+04 E0= -.13513640E+04  d E =-.135136E+04  mag=     9.0000
   5 F= -.13513831E+04 E0= -.13513831E+04  d E =-.135138E+04  mag=     9.0000
   6 F= -.13513932E+04 E0= -.13513932E+04  d E =-.135139E+04  mag=     9.0000
   7 F= -.13513995E+04 E0= -.13513995E+04  d E =-.135140E+04  mag=     9.0000
   8 F= -.13514042E+04 E0= -.13514042E+04  d E =-.135140E+04  mag=     9.0000
   9 F= -.13514068E+04 E0= -.13514068E+04  d E =-.135141E+04  mag=     9.0000
  10 F= -.13511295E+04 E0= -.13511295E+04  d E =-.135113E+04  mag=     9.0000
  11 F= -.13514063E+04 E0= -.13514063E+04  d E =-.135141E+04  mag=     9.0000
  12 F= -.13513806E+04 E0= -.13513806E+04  d E =-.135138E+04  mag=     9.0000
  13 F= -.13514068E+04 E0= -.13514068E+04  d E =-.135141E+04  mag=     9.0000
  14 F= -.13514058E+04 E0= -.13514058E+04  d E =-.135141E+04  mag=     9.0000
  15 F= -.13514085E+04 E0= -.13514085E+04  d E =-.135141E+04  mag=     9.0000
   1 F= -.13514114E+04 E0= -.13514114E+04  d E =-.243865E-14  mag=     9.0000

       N       E                     dE             d eps       ncg     rms          rms(c)
DAV:   1    -0.135141137542E+04   -0.13514E+04   -0.17060E-04   608   0.289E-02    0.120E-02
DAV:   2    -0.135141137730E+04   -0.18868E-05   -0.31446E-05   560   0.168E-02    0.130E-02
DAV:   3    -0.135141137828E+04   -0.97974E-06   -0.10403E-05   556   0.855E-03
   1 F= -.13514114E+04 E0= -.13514114E+04  d E =-.243865E-14  mag=     9.0000

  free  energy   TOTEN  =     -1351.41137828 eV
  energy  without entropy=    -1351.41137828  energy(sigma->0) =    -1351.41137828
```

It has 3 electrons more than the nominal charges would give. It started from PET-MAD's structure, with the bonds round one or two ions bent to hold the extra charge, slightly shaken. In 17 steps F fell by 1.56 eV, E0 ended at −1351.4114 eV, and the largest force ended at 0.050 eV/Å. The cell's moment is 9.00 μB, against 8.00 without the defect. The relaxation and the second sampling of k took 72 min of wall time on 16 CPU cores.

Its atoms are O 1 to 36, F 37 to 48, Cd 49 to 58, Pb 59 and Bi 60 to 72. These are the relaxed atoms nearest to the defect, and any others that moved far, with the moments that VASP found in their spheres.

| Atom | From the defect (Å) | Offset x, y, z (Å) | Moved (Å) | Moment (μB) |
|---|---|---|---|---|
| Bi66 (the defect's) | 0.00 | 0.00 0.00 0.00 | 0.04 | 0.13 |
| O33 | 2.22 | −0.96 −1.98 −0.27 | 0.13 | 0.25 |
| O35 | 2.23 | 1.17 1.90 −0.07 | 0.08 | 0.15 |
| O14 | 2.23 | 1.71 −0.40 1.38 | 0.04 | 0.05 |
| O29 | 2.25 | −1.09 0.07 1.97 | 0.03 | 0.10 |
| O6 | 2.31 | 1.43 −0.38 −1.76 | 0.12 | 0.11 |
| O3 | 2.33 | −1.72 1.56 −0.16 | 0.19 | 0.08 |
| O1 | 3.14 | −1.49 0.14 −2.76 | 0.12 | 0.01 |
| Cd57 | 3.39 | −2.21 −1.97 1.66 | 0.04 | 0.00 |
| Cd53 | 3.48 | 0.55 −0.79 3.35 | 0.03 | 0.00 |
| Bi72 | 3.57 | 2.82 1.44 1.65 | 0.02 | 0.00 |
| Bi65 | 3.61 | −2.84 1.46 1.68 | 0.06 | 0.00 |
| Bi64 | 3.63 | 0.34 −0.56 −3.57 | 0.03 | 0.00 |
| Cd54 | 3.70 | −2.44 −1.92 −2.00 | 0.02 | 0.00 |

VASP's levels round the last filled one were these, in eV.

```
 spin component 1
 k-point     1 :       0.2300    0.2280   -0.1670
  band No.  band energies     occupation
    249       1.4763      1.00000
    250       1.5655      1.00000
    251       1.5932      1.00000
    252       1.7238      1.00000
    253       1.7504      1.00000
    254       2.6811      1.00000
    255       4.0277      0.00000
    256       4.1123      0.00000
    257       4.6918      0.00000
    258       5.6399      0.00000
    259       5.7777      0.00000
    260       5.9396      0.00000
 spin component 2
 k-point     1 :       0.2300    0.2280   -0.1670
  band No.  band energies     occupation
    240       1.5067      1.00000
    241       1.5127      1.00000
    242       1.5884      1.00000
    243       1.6434      1.00000
    244       1.7589      1.00000
    245       1.7941      1.00000
    246       3.2819      0.00000
    247       3.3116      0.00000
    248       3.3289      0.00000
    249       3.4466      0.00000
    250       3.4888      0.00000
    251       3.6629      0.00000
```

The mean potential at the atoms differs from the perfect cell's so that −0.005 eV is added to each, and the perfect cell's highest filled level, 1.755 eV, is taken away. The shares are from VASP's projections on the atoms.

| Spin | Band | Level (eV) | Filling | Atoms spanned | Largest shares |
|---|---|---|---|---|---|
| up | 254 | 0.92 | 1.00 | 7.8 | Bi66 23%, O33 17%, O6 12% |
| up | 255 | 2.27 | 0.00 | 15.8 | Bi71 14%, Bi64 12%, O34 6% |
| down | 245 | 0.03 | 1.00 | 26.3 | O33 8%, O20 7%, O25 6% |
| down | 246 | 1.52 | 0.00 | 5.5 | O12 29%, O8 29%, O30 6% |

E_defect − E_perfect = −1351.4114 − (−1349.2039) = −2.207 eV.

With the second sampling of k the same atoms gave this.

```
   1 F= -.13514159E+04 E0= -.13514159E+04  d E =-.960841E-28  mag=     9.0000
```

There the difference is −1351.4159 − (−1349.2134) = −2.203 eV. The error bar is √(0.005² + 0.001²), which is rounded to 0.01 eV.

Against the pure elements, with E_F = 0, E_f = −2.207 − (−58.217) + (−55.900) = 0.11 ± 0.01 eV. It becomes 0.11 − (−3.70) + (−3.39) = 0.42 eV when fixed by the rival phases.

##### Charge −1

VASP printed this energy after each step of the relaxation, in eV, and then these last iterations.

```
   1 F= -.13469296E+04 E0= -.13469279E+04  d E =-.339379E-02  mag=     8.0000
   1 F= -.13479214E+04 E0= -.13479214E+04  d E =-.134792E+04  mag=     8.0000
   2 F= -.13482194E+04 E0= -.13482194E+04  d E =-.134822E+04  mag=     8.0000
   3 F= -.13483459E+04 E0= -.13483459E+04  d E =-.134835E+04  mag=     8.0000
   4 F= -.13483920E+04 E0= -.13483920E+04  d E =-.134839E+04  mag=     8.0000
   5 F= -.13484222E+04 E0= -.13484222E+04  d E =-.134842E+04  mag=     8.0000
   6 F= -.13484386E+04 E0= -.13484386E+04  d E =-.134844E+04  mag=     8.0000
   7 F= -.13484455E+04 E0= -.13484455E+04  d E =-.134845E+04  mag=     8.0000
   8 F= -.13484480E+04 E0= -.13484480E+04  d E =-.134845E+04  mag=     8.0000
   9 F= -.13484507E+04 E0= -.13484507E+04  d E =-.134845E+04  mag=     8.0000
  10 F= -.13482566E+04 E0= -.13482566E+04  d E =-.134826E+04  mag=     8.0000
  11 F= -.13484474E+04 E0= -.13484474E+04  d E =-.134845E+04  mag=     8.0000
  12 F= -.13484468E+04 E0= -.13484468E+04  d E =-.134845E+04  mag=     8.0000
  13 F= -.13484221E+04 E0= -.13484221E+04  d E =-.134842E+04  mag=     8.0000
  14 F= -.13484471E+04 E0= -.13484471E+04  d E =-.134845E+04  mag=     8.0000
   1 F= -.13484492E+04 E0= -.13484492E+04  d E =-.349681E-13  mag=     8.0000

       N       E                     dE             d eps       ncg     rms          rms(c)
DAV:   1    -0.134844922836E+04   -0.13484E+04   -0.30266E-04   608   0.347E-02    0.174E-02
DAV:   2    -0.134844923258E+04   -0.42184E-05   -0.50669E-05   560   0.188E-02    0.187E-02
DAV:   3    -0.134844923487E+04   -0.22846E-05   -0.14696E-05   560   0.108E-02
   1 F= -.13484492E+04 E0= -.13484492E+04  d E =-.349681E-13  mag=     8.0000

  free  energy   TOTEN  =     -1348.44923487 eV
  energy  without entropy=    -1348.44923487  energy(sigma->0) =    -1348.44923487
```

It has 4 electrons more than the nominal charges would give. It started from the perfect crystal's positions, with the bonds round one or two ions bent to hold the extra charge, slightly shaken. In 16 steps F fell by 1.52 eV, E0 ended at −1348.4492 eV, and the largest force ended at 0.072 eV/Å. The cell's moment is 8.00 μB, against 8.00 without the defect. The relaxation and the second sampling of k took 57 min of wall time on 16 CPU cores.

Its atoms are O 1 to 36, F 37 to 48, Cd 49 to 58, Pb 59 and Bi 60 to 72. These are the relaxed atoms nearest to the defect, and any others that moved far, with the moments that VASP found in their spheres.

| Atom | From the defect (Å) | Offset x, y, z (Å) | Moved (Å) | Moment (μB) |
|---|---|---|---|---|
| Bi66 (the defect's) | 0.00 | 0.00 0.00 0.00 | 0.08 | 0.00 |
| O14 | 2.27 | 1.72 −0.36 1.43 | 0.07 | 0.00 |
| O29 | 2.31 | −1.11 0.09 2.02 | 0.08 | 0.02 |
| O35 | 2.33 | 1.27 1.95 −0.09 | 0.18 | 0.01 |
| O33 | 2.36 | −0.91 −2.17 −0.23 | 0.34 | 0.01 |
| O6 | 2.42 | 1.56 −0.35 −1.81 | 0.24 | 0.00 |
| O3 | 2.43 | −1.67 1.76 −0.06 | 0.37 | 0.01 |
| O1 | 3.05 | −1.45 0.17 −2.68 | 0.17 | 0.00 |
| Cd57 | 3.37 | −2.16 −1.96 1.70 | 0.04 | 0.00 |
| Cd53 | 3.49 | 0.56 −0.74 3.37 | 0.07 | 0.00 |
| Bi64 | 3.61 | 0.38 −0.52 −3.55 | 0.05 | 0.00 |
| Bi72 | 3.61 | 2.84 1.47 1.67 | 0.04 | 0.00 |
| Cd54 | 3.64 | −2.39 −1.94 −1.95 | 0.08 | 0.00 |
| Bi65 | 3.65 | −2.84 1.49 1.74 | 0.09 | 0.00 |

VASP's levels round the last filled one were these, in eV.

```
 spin component 1
 k-point     1 :       0.2300    0.2280   -0.1670
  band No.  band energies     occupation
    249       1.5713      1.00000
    250       1.6289      1.00000
    251       1.7023      1.00000
    252       1.8173      1.00000
    253       1.9218      1.00000
    254       2.6416      1.00000
    255       4.0263      0.00000
    256       4.1180      0.00000
    257       4.7618      0.00000
    258       5.6514      0.00000
    259       5.7942      0.00000
    260       5.9638      0.00000
 spin component 2
 k-point     1 :       0.2300    0.2280   -0.1670
  band No.  band energies     occupation
    241       1.5730      1.00000
    242       1.6301      1.00000
    243       1.7052      1.00000
    244       1.8228      1.00000
    245       1.9237      1.00000
    246       2.6472      1.00000
    247       3.2205      0.00000
    248       3.2580      0.00000
    249       3.3585      0.00000
    250       3.4261      0.00000
    251       3.5717      0.00000
    252       3.5757      0.00000
```

The mean potential at the atoms differs from the perfect cell's so that −0.035 eV is added to each, and the perfect cell's highest filled level, 1.755 eV, is taken away. The shares are from VASP's projections on the atoms.

| Spin | Band | Level (eV) | Filling | Atoms spanned | Largest shares |
|---|---|---|---|---|---|
| up | 253 | 0.13 | 1.00 | 17.8 | O33 13%, Bi60 9%, O17 9% |
| up | 254 | 0.85 | 1.00 | 8 | O33 23%, Bi66 18%, O35 11% |
| up | 255 | 2.24 | 0.00 | 11.7 | Bi64 21%, O6 9%, O1 8% |
| down | 245 | 0.13 | 1.00 | 18.4 | O33 13%, Bi60 9%, O20 9% |
| down | 246 | 0.86 | 1.00 | 8.3 | O33 23%, Bi66 18%, O35 10% |
| down | 247 | 1.43 | 0.00 | 3.1 | O30 41%, O26 39%, O28 5% |
| down | 248 | 1.47 | 0.00 | 4.3 | O12 33%, O8 31%, O26 10% |

VASP's potentials at the atoms were these, in eV.

```
       1 -75.6785       2 -75.2986       3 -75.5316       4 -75.6411       5 -75.1250
       6 -75.3902       7 -75.4660       8 -79.7613       9 -75.8663      10 -79.5706
      11 -75.1053      12 -79.7652      13 -75.6048      14 -75.5986      15 -75.1699
      16 -75.1808      17 -75.2551      18 -79.5689      19 -75.6541      20 -75.1703
      21 -75.7490      22 -75.6213      23 -75.0884      24 -75.6542      25 -75.3858
      26 -79.8444      27 -75.9299      28 -79.5678      29 -74.9006      30 -79.8223
      31 -75.6055      32 -75.5856      33 -74.6676      34 -75.3182      35 -75.1288
      36 -79.5703      37 -80.0140      38 -79.9372      39 -79.8925      40 -79.9510
      41 -79.8525      42 -80.4519      43 -79.9501      44 -80.0221      45 -79.8893
      46 -79.8538      47 -79.9486      48 -80.4694      49 -42.5660      50 -42.7488
      51 -42.7513      52 -42.4025      53 -42.4462      54 -42.5716      55 -42.8189
      56 -42.7052      57 -42.3147      58 -42.4326      59 -99.6895      60 -68.6045
      61 -68.8472      62 -68.6808      63 -68.8529      64 -68.9550      65 -68.6727
      66 -68.2548      67 -68.6524      68 -68.6956      69 -68.6800      70 -68.8363
      71 -68.9541      72 -68.7683
```

The point-charge model gives +0.123 eV for the images. Beyond 4.77 Å the 40 far atoms' potentials differ from the model's by −0.046 V, with a scatter of 0.058 V. So E_corr = 0.123 − (−1)(−0.046) = +0.078 eV.

E_defect − E_perfect = −1348.4492 − (−1349.2039) = 0.755 eV.

With the second sampling of k the same atoms gave this.

```
   1 F= -.13484495E+04 E0= -.13484495E+04  d E =-.143477E-11  mag=     8.0000
```

There the difference is −1348.4495 − (−1349.2134) = 0.764 eV. The error bar is √(0.009² + 0.058² + 0.004²), which is rounded to 0.06 eV.

Against the pure elements, with E_F = 0, E_f = 0.755 + (0.078) − (−58.217) + (−55.900) + (−1)(1.828) = 1.32 ± 0.06 eV. It becomes 1.32 − (−3.70) + (−3.39) = 1.63 eV when fixed by the rival phases.

##### Its transition levels

Its lowest states cross where E_F = (1.32 − (−1.21))/2 = 1.26 eV, from +1 to −1.

#### The Pb vacancy, on site Pb1

##### Charge 0

VASP printed this energy after each step of the relaxation, in eV, and then these last iterations.

```
   1 F= -.12845743E+04 E0= -.12845743E+04  d E =-.852097E-35  mag=     7.9986
   1 F= -.12854189E+04 E0= -.12854189E+04  d E =-.128542E+04  mag=     8.0000
   2 F= -.12856575E+04 E0= -.12856575E+04  d E =-.128566E+04  mag=     8.0000
   3 F= -.12857157E+04 E0= -.12857157E+04  d E =-.128572E+04  mag=     8.0000
   4 F= -.12857487E+04 E0= -.12857487E+04  d E =-.128575E+04  mag=     8.0000
   5 F= -.12857629E+04 E0= -.12857629E+04  d E =-.128576E+04  mag=     8.0000
   6 F= -.12857690E+04 E0= -.12857690E+04  d E =-.128577E+04  mag=     8.0000
   7 F= -.12857724E+04 E0= -.12857724E+04  d E =-.128577E+04  mag=     8.0000
   8 F= -.12857740E+04 E0= -.12857740E+04  d E =-.128577E+04  mag=     8.0000
   9 F= -.12857750E+04 E0= -.12857750E+04  d E =-.128577E+04  mag=     8.0000
  10 F= -.12857753E+04 E0= -.12857753E+04  d E =-.128578E+04  mag=     8.0000
  11 F= -.12857764E+04 E0= -.12857764E+04  d E =-.128578E+04  mag=     8.0000
  12 F= -.12857765E+04 E0= -.12857765E+04  d E =-.128578E+04  mag=     8.0000
  13 F= -.12857768E+04 E0= -.12857768E+04  d E =-.128578E+04  mag=     8.0000
   1 F= -.12857771E+04 E0= -.12857771E+04  d E =-.520728E-12  mag=     8.0000

       N       E                     dE             d eps       ncg     rms          rms(c)
...
DAV:   2    -0.128580708935E+04    0.12279E-01   -0.11719E-01  1136   0.930E-01    0.867E-01
DAV:   3    -0.128578939789E+04    0.17691E-01   -0.15969E-02  1160   0.459E-01    0.588E-01
DAV:   4    -0.128577988968E+04    0.95082E-02   -0.20203E-02  1176   0.430E-01    0.339E-01
DAV:   5    -0.128577728767E+04    0.26020E-02   -0.11011E-02  1264   0.288E-01    0.145E-01
DAV:   6    -0.128577714176E+04    0.14591E-03   -0.22804E-03  1264   0.145E-01    0.992E-02
DAV:   7    -0.128577713646E+04    0.52948E-05   -0.55160E-04   816   0.650E-02
   1 F= -.12857771E+04 E0= -.12857771E+04  d E =-.520728E-12  mag=     8.0000

  free  energy   TOTEN  =     -1285.77713646 eV
  energy  without entropy=    -1285.77713646  energy(sigma->0) =    -1285.77713646
```

It has 2 holes more than the nominal charges would give. It started from PET-MAD's structure, with the bonds round one or two ions bent to hold the extra charge, slightly shaken. In 15 steps F fell by 1.20 eV, E0 ended at −1285.7771 eV, and the largest force ended at 0.067 eV/Å. The cell's moment is 8.00 μB, against 8.00 without the defect. The relaxation and the second sampling of k took 20 min of wall time on 16 CPU cores.

Its atoms are O 1 to 36, F 37 to 48, Cd 49 to 58, Pb 59 and Bi 60 to 71. These are the relaxed atoms nearest to the defect, and any others that moved far, with the moments that VASP found in their spheres.

| Atom | From the defect (Å) | Offset x, y, z (Å) | Moved (Å) | Moment (μB) |
|---|---|---|---|---|
| O14 | 2.30 | 1.75 −0.42 1.43 | 0.11 | 0.01 |
| O6 | 2.38 | 1.52 −0.28 −1.81 | 0.26 | 0.00 |
| O29 | 2.44 | −1.25 0.05 2.10 | 0.19 | 0.02 |
| O35 | 2.67 | 1.29 2.34 −0.09 | 0.50 | 0.01 |
| O3 | 3.06 | −1.76 2.50 0.08 | 1.13 | 0.00 |
| O1 | 3.09 | −1.55 0.13 −2.67 | 0.23 | 0.00 |
| O33 | 3.19 | −1.24 −2.94 −0.19 | 1.14 | 0.00 |
| Cd57 | 3.30 | −2.18 −1.91 1.58 | 0.08 | 0.00 |
| Cd53 | 3.34 | 0.51 −0.79 3.20 | 0.11 | 0.00 |
| Bi71 | 3.41 | 2.71 1.35 1.57 | 0.12 | 0.00 |
| Bi64 | 3.54 | 0.32 −0.54 −3.48 | 0.14 | 0.00 |
| Bi65 | 3.64 | −2.68 1.50 1.96 | 0.37 | 0.00 |
| Cd54 | 3.70 | −2.46 −1.91 −1.99 | 0.08 | 0.00 |
| F41 | 3.73 | 1.57 −3.26 0.88 | 1.11 | 0.00 |
| Bi67 | 3.74 | 2.62 1.71 −2.05 | 0.31 | 0.00 |
| O21 | 3.93 | 3.76 1.10 −0.32 | 0.33 | 0.01 |
| Bi60 | 4.26 | 0.32 −4.22 −0.54 | 0.31 | 0.00 |
| O17 | 5.20 | −4.76 2.07 0.14 | 0.33 | 0.01 |
| F47 | 5.21 | 1.06 5.01 0.95 | 1.39 | 0.00 |
| O15 | 5.23 | 4.67 −2.33 −0.27 | 0.50 | 0.00 |

VASP's levels round the last filled one were these, in eV.

```
 spin component 1
 k-point     1 :       0.2300    0.2280   -0.1670
  band No.  band energies     occupation
    246       1.1555      1.00000
    247       1.1929      1.00000
    248       1.2403      1.00000
    249       1.3829      1.00000
    250       1.4552      1.00000
    251       1.5640      1.00000
    252       2.7692      0.00000
    253       2.8883      0.00000
    254       3.5425      0.00000
    255       3.6298      0.00000
    256       4.0791      0.00000
    257       5.1261      0.00000
 spin component 2
 k-point     1 :       0.2300    0.2280   -0.1670
  band No.  band energies     occupation
    238       1.1557      1.00000
    239       1.1960      1.00000
    240       1.2454      1.00000
    241       1.3850      1.00000
    242       1.4533      1.00000
    243       1.5673      1.00000
    244       2.7294      0.00000
    245       2.8696      0.00000
    246       3.0239      0.00000
    247       3.1147      0.00000
    248       3.1669      0.00000
    249       3.2191      0.00000
```

The mean potential at the atoms differs from the perfect cell's so that +0.421 eV is added to each, and the perfect cell's highest filled level, 1.755 eV, is taken away. The shares are from VASP's projections on the atoms.

| Spin | Band | Level (eV) | Filling | Atoms spanned | Largest shares |
|---|---|---|---|---|---|
| up | 250 | 0.12 | 1.00 | 11.6 | O29 19%, O14 18%, Cd53 8% |
| up | 251 | 0.23 | 1.00 | 10.4 | O14 25%, O35 9%, O29 7% |
| up | 252 | 1.44 | 0.00 | 13.4 | Bi66 19%, O35 10%, O15 9% |
| down | 242 | 0.12 | 1.00 | 12.2 | O29 18%, O14 17%, Cd53 8% |
| down | 243 | 0.23 | 1.00 | 10.1 | O14 26%, O35 8%, O29 7% |
| down | 244 | 1.40 | 0.00 | 14.9 | Bi66 18%, O35 10%, O15 8% |

E_defect − E_perfect = −1285.7771 − (−1349.2039) = 63.427 eV.

With the second sampling of k the same atoms gave this.

```
   1 F= -.12857721E+04 E0= -.12857721E+04  d E =-.663918E-23  mag=     8.0003
```

There the difference is −1285.7721 − (−1349.2134) = 63.441 eV. The error bar is √(0.014² + 0.002²), which is rounded to 0.02 eV.

Against the pure elements, with E_F = 0, E_f = 63.427 + (−55.900) = 7.53 ± 0.02 eV. It becomes 7.53 + (−3.39) = 4.14 eV when fixed by the rival phases.

##### Charge 0, another start, started with one Pb oxidised by two

VASP printed this energy after each step of the relaxation, in eV, and then these last iterations.

```
   1 F= -.12834623E+04 E0= -.12834623E+04  d E =-.107563E-05  mag=     8.0018
   1 F= -.12845913E+04 E0= -.12845913E+04  d E =-.128459E+04  mag=     3.9955
   2 F= -.12847207E+04 E0= -.12847207E+04  d E =-.128472E+04  mag=     4.0024
   3 F= -.12848374E+04 E0= -.12848374E+04  d E =-.128484E+04  mag=     3.9946
   4 F= -.12848589E+04 E0= -.12848589E+04  d E =-.128486E+04  mag=     4.0008
   5 F= -.12848729E+04 E0= -.12848729E+04  d E =-.128487E+04  mag=     3.9996
   6 F= -.12848802E+04 E0= -.12848802E+04  d E =-.128488E+04  mag=     3.9991
   7 F= -.12848828E+04 E0= -.12848828E+04  d E =-.128488E+04  mag=     3.9985
   8 F= -.12848838E+04 E0= -.12848838E+04  d E =-.128488E+04  mag=     3.9998
   9 F= -.12848842E+04 E0= -.12848842E+04  d E =-.128488E+04  mag=     3.9998
  10 F= -.12848846E+04 E0= -.12848846E+04  d E =-.128488E+04  mag=     4.0000
  11 F= -.12848848E+04 E0= -.12848848E+04  d E =-.128488E+04  mag=     4.0001
   1 F= -.12848852E+04 E0= -.12848852E+04  d E =-.670524E-13  mag=     4.0000

       N       E                     dE             d eps       ncg     rms          rms(c)
...
DAV:   2    -0.128490302964E+04    0.89102E-02   -0.69460E-02  1104   0.669E-01    0.747E-01
DAV:   3    -0.128489037822E+04    0.12651E-01   -0.18438E-02  1104   0.397E-01    0.481E-01
DAV:   4    -0.128488802552E+04    0.23527E-02   -0.77570E-03  1168   0.213E-01    0.334E-01
DAV:   5    -0.128488486344E+04    0.31621E-02   -0.87744E-03  1136   0.285E-01    0.915E-02
DAV:   6    -0.128488517669E+04   -0.31325E-03   -0.32455E-03  1256   0.130E-01    0.833E-02
DAV:   7    -0.128488522348E+04   -0.46784E-04   -0.16815E-04   632   0.295E-02
   1 F= -.12848852E+04 E0= -.12848852E+04  d E =-.670524E-13  mag=     4.0000

  free  energy   TOTEN  =     -1284.88522348 eV
  energy  without entropy=    -1284.88522348  energy(sigma->0) =    -1284.88522348
```

It has 2 holes more than the nominal charges would give. It started from the atoms of charge −1, with that cation's neighbours drawn in. In 13 steps F fell by 1.42 eV, E0 ended at −1284.8852 eV, and the largest force ended at 0.031 eV/Å. The cell's moment is 4.00 μB, against 8.00 without the defect. The relaxation and the second sampling of k took 21 min of wall time on 16 CPU cores.

Its atoms are O 1 to 36, F 37 to 48, Cd 49 to 58, Pb 59 and Bi 60 to 71. These are the relaxed atoms nearest to the defect, and any others that moved far, with the moments that VASP found in their spheres.

| Atom | From the defect (Å) | Offset x, y, z (Å) | Moved (Å) | Moment (μB) |
|---|---|---|---|---|
| O14 | 2.28 | 1.73 −0.46 1.41 | 0.08 | −0.01 |
| O6 | 2.35 | 1.55 −0.20 −1.76 | 0.28 | −0.23 |
| O35 | 2.37 | 1.30 1.95 −0.39 | 0.39 | −0.72 |
| O3 | 2.48 | −1.75 1.76 −0.07 | 0.42 | 0.03 |
| O33 | 2.52 | −0.95 −2.31 −0.34 | 0.45 | 0.45 |
| O29 | 2.52 | −1.29 0.13 2.17 | 0.33 | 0.75 |
| O1 | 3.22 | −1.57 0.13 −2.80 | 0.10 | 0.01 |
| Cd57 | 3.28 | −2.18 −1.94 1.49 | 0.10 | 0.00 |
| Cd53 | 3.40 | 0.60 −0.83 3.24 | 0.07 | 0.00 |
| Bi71 | 3.44 | 2.78 1.29 1.57 | 0.13 | 0.00 |
| Bi64 | 3.51 | 0.34 −0.50 −3.46 | 0.17 | 0.01 |
| Bi65 | 3.76 | −3.00 1.60 1.62 | 0.26 | −0.02 |
| Cd54 | 3.78 | −2.47 −1.99 −2.05 | 0.08 | 0.01 |
| Bi66 | 3.80 | −0.07 3.78 −0.35 | 0.18 | −0.01 |
| F41 | 4.44 | 2.21 −3.75 0.88 | 0.40 | 0.02 |

On the way, 2 of the magnetic ions' moments turned over, so this energy also has that change of spin order in it.

VASP's levels round the last filled one were these, in eV.

```
 spin component 1
 k-point     1 :       0.2300    0.2280   -0.1670
  band No.  band energies     occupation
    244       1.1028      1.00000
    245       1.1749      1.00000
    246       1.2877      1.00000
    247       1.3300      1.00000
    248       1.3692      1.00000
    249       1.4294      1.00000
    250       2.0812      0.00000
    251       2.1960      0.00000
    252       3.1696      0.00000
    253       3.2410      0.00000
    254       3.5376      0.00000
    255       3.7504      0.00000
 spin component 2
 k-point     1 :       0.2300    0.2280   -0.1670
  band No.  band energies     occupation
    240       1.1287      1.00000
    241       1.1534      1.00000
    242       1.2781      1.00000
    243       1.3274      1.00000
    244       1.3873      1.00000
    245       1.5135      1.00000
    246       2.3910      0.00000
    247       2.6892      0.00000
    248       3.0087      0.00000
    249       3.1236      0.00000
    250       3.2145      0.00000
    251       3.2592      0.00000
```

The mean potential at the atoms differs from the perfect cell's so that +0.392 eV is added to each, and the perfect cell's highest filled level, 1.755 eV, is taken away. The shares are from VASP's projections on the atoms.

| Spin | Band | Level (eV) | Filling | Atoms spanned | Largest shares |
|---|---|---|---|---|---|
| up | 249 | 0.07 | 1.00 | 14.3 | O14 23%, O6 5%, O11 4% |
| up | 250 | 0.72 | 0.00 | 9.7 | Bi67 19%, O35 15%, O20 15% |
| up | 251 | 0.83 | 0.00 | 3.2 | O35 54%, O6 13%, Bi66 6% |
| down | 245 | 0.15 | 1.00 | 16.1 | Bi67 15%, O22 10%, O20 9% |
| down | 246 | 1.03 | 0.00 | 4.8 | O33 39%, Bi60 17%, O17 15% |
| down | 247 | 1.33 | 0.00 | 1.5 | O29 80%, O3 3% |

E_defect − E_perfect = −1284.8852 − (−1349.2039) = 64.319 eV.

With the second sampling of k the same atoms gave this.

```
   1 F= -.12848827E+04 E0= -.12848827E+04  d E =-.257207E-32  mag=     4.0000
```

There the difference is −1284.8827 − (−1349.2134) = 64.331 eV. The error bar is √(0.012² + 0.002²), which is rounded to 0.01 eV.

Against the pure elements, with E_F = 0, E_f = 64.319 + (−55.900) = 8.42 ± 0.01 eV. It becomes 8.42 + (−3.39) = 5.03 eV when fixed by the rival phases. The first start shown for this charge has a formation energy lower by 0.892 eV, and that one counts.

##### Charge −1

VASP printed this energy after each step of the relaxation, in eV, and then these last iterations.

```
   1 F= -.12815291E+04 E0= -.12815291E+04  d E =-.999350E-28  mag=     9.0000
   1 F= -.12821978E+04 E0= -.12821978E+04  d E =-.128220E+04  mag=     9.0000
   2 F= -.12828470E+04 E0= -.12828470E+04  d E =-.128285E+04  mag=     9.0000
   3 F= -.12829607E+04 E0= -.12829607E+04  d E =-.128296E+04  mag=     8.9999
   4 F= -.12830216E+04 E0= -.12830216E+04  d E =-.128302E+04  mag=     8.9999
   5 F= -.12830517E+04 E0= -.12830517E+04  d E =-.128305E+04  mag=     9.0000
   6 F= -.12830863E+04 E0= -.12830863E+04  d E =-.128309E+04  mag=     8.9999
   7 F= -.12830826E+04 E0= -.12830826E+04  d E =-.128308E+04  mag=     9.0000
   8 F= -.12831025E+04 E0= -.12831025E+04  d E =-.128310E+04  mag=     9.0001
   9 F= -.12831124E+04 E0= -.12831124E+04  d E =-.128311E+04  mag=     9.0000
  10 F= -.12831149E+04 E0= -.12831149E+04  d E =-.128311E+04  mag=     9.0000
  11 F= -.12831163E+04 E0= -.12831163E+04  d E =-.128312E+04  mag=     9.0000
  12 F= -.12831170E+04 E0= -.12831170E+04  d E =-.128312E+04  mag=     9.0000
  13 F= -.12831176E+04 E0= -.12831176E+04  d E =-.128312E+04  mag=     9.0000
  14 F= -.12831175E+04 E0= -.12831175E+04  d E =-.128312E+04  mag=     9.0000
   1 F= -.12831178E+04 E0= -.12831178E+04  d E =-.987947E-36  mag=     9.0000

       N       E                     dE             d eps       ncg     rms          rms(c)
...
DAV:   3    -0.128313543321E+04    0.41620E-01   -0.31040E-02  1120   0.615E-01    0.788E-01
DAV:   4    -0.128311726644E+04    0.18167E-01   -0.63150E-02  1112   0.698E-01    0.284E-01
DAV:   5    -0.128311785111E+04   -0.58467E-03   -0.18425E-02  1176   0.350E-01    0.202E-01
DAV:   6    -0.128311794528E+04   -0.94170E-04   -0.40673E-03  1080   0.161E-01    0.144E-01
DAV:   7    -0.128311779746E+04    0.14781E-03   -0.10270E-03   976   0.922E-02    0.107E-01
DAV:   8    -0.128311780559E+04   -0.81264E-05   -0.46689E-04   832   0.568E-02
   1 F= -.12831178E+04 E0= -.12831178E+04  d E =-.987947E-36  mag=     9.0000

  free  energy   TOTEN  =     -1283.11780559 eV
  energy  without entropy=    -1283.11780559  energy(sigma->0) =    -1283.11780559
```

It has 1 hole more than the nominal charges would give. It started from the perfect crystal's positions, with the bonds round one or two ions bent to hold the extra charge, slightly shaken. In 16 steps F fell by 1.59 eV, E0 ended at −1283.1178 eV, and the largest force ended at 0.053 eV/Å. The cell's moment is 9.00 μB, against 8.00 without the defect. The relaxation and the second sampling of k took 32 min of wall time on 16 CPU cores.

Its atoms are O 1 to 36, F 37 to 48, Cd 49 to 58, Pb 59 and Bi 60 to 71. These are the relaxed atoms nearest to the defect, and any others that moved far, with the moments that VASP found in their spheres.

| Atom | From the defect (Å) | Offset x, y, z (Å) | Moved (Å) | Moment (μB) |
|---|---|---|---|---|
| O14 | 2.31 | 1.74 −0.47 1.44 | 0.10 | 0.02 |
| O6 | 2.37 | 1.51 −0.15 −1.82 | 0.28 | 0.07 |
| O35 | 2.41 | 1.28 2.03 −0.19 | 0.27 | 0.68 |
| O3 | 2.43 | −1.75 1.68 −0.08 | 0.34 | 0.06 |
| O29 | 2.55 | −1.29 0.12 2.19 | 0.34 | 0.76 |
| O33 | 2.56 | −0.97 −2.35 −0.33 | 0.49 | −0.40 |
| O1 | 3.25 | −1.59 0.11 −2.84 | 0.06 | −0.01 |
| Cd57 | 3.28 | −2.19 −1.93 1.49 | 0.10 | 0.00 |
| Cd53 | 3.41 | 0.59 −0.84 3.25 | 0.07 | 0.00 |
| Bi71 | 3.44 | 2.76 1.30 1.59 | 0.12 | 0.00 |
| Bi64 | 3.55 | 0.34 −0.50 −3.50 | 0.12 | 0.00 |
| Cd54 | 3.74 | −2.46 −1.95 −2.04 | 0.05 | −0.01 |
| Bi65 | 3.76 | −3.00 1.60 1.62 | 0.26 | −0.01 |
| Bi61 | 3.81 | −2.69 1.83 −1.99 | 0.13 | 0.01 |
| F47 | 4.71 | 1.89 4.23 0.85 | 0.34 | 0.04 |

On the way, 1 of the magnetic ions' moments turned over, so this energy also has that change of spin order in it.

VASP's levels round the last filled one were these, in eV.

```
 spin component 1
 k-point     1 :       0.2300    0.2280   -0.1670
  band No.  band energies     occupation
    247       1.1609      1.00000
    248       1.2195      1.00000
    249       1.3015      1.00000
    250       1.3524      1.00000
    251       1.4002      1.00000
    252       1.5172      1.00000
    253       2.4107      0.00000
    254       3.6189      0.00000
    255       3.7484      0.00000
    256       4.4173      0.00000
    257       5.4404      0.00000
    258       5.5127      0.00000
 spin component 2
 k-point     1 :       0.2300    0.2280   -0.1670
  band No.  band energies     occupation
    238       1.2149      1.00000
    239       1.3330      1.00000
    240       1.3775      1.00000
    241       1.4196      1.00000
    242       1.4366      1.00000
    243       1.5792      1.00000
    244       2.5190      0.00000
    245       2.6507      0.00000
    246       2.9362      0.00000
    247       2.9952      0.00000
    248       3.0727      0.00000
    249       3.1511      0.00000
```

The mean potential at the atoms differs from the perfect cell's so that +0.351 eV is added to each, and the perfect cell's highest filled level, 1.755 eV, is taken away. The shares are from VASP's projections on the atoms.

| Spin | Band | Level (eV) | Filling | Atoms spanned | Largest shares |
|---|---|---|---|---|---|
| up | 252 | 0.11 | 1.00 | 15.4 | O20 13%, Bi67 12%, O6 9% |
| up | 253 | 1.01 | 0.00 | 5.1 | O33 36%, Bi60 19%, O17 15% |
| down | 243 | 0.18 | 1.00 | 14.5 | Bi67 12%, O20 11%, O35 10% |
| down | 244 | 1.12 | 0.00 | 2.5 | O35 62%, O6 6%, F47 5% |
| down | 245 | 1.25 | 0.00 | 1.8 | O29 74%, O35 4%, O3 3% |

VASP's potentials at the atoms were these, in eV.

```
       1 -76.1888       2 -75.7407       3 -75.6397       4 -75.9656       5 -75.4856
       6 -75.6016       7 -75.9800       8 -80.1331       9 -76.2091      10 -79.9551
      11 -75.5168      12 -80.1431      13 -75.9040      14 -75.0716      15 -75.6969
      16 -75.5683      17 -76.0288      18 -79.9532      19 -76.0483      20 -75.4943
      21 -75.9737      22 -75.9181      23 -75.4089      24 -76.1718      25 -75.6556
      26 -80.0565      27 -76.1469      28 -79.9671      29 -76.3754      30 -80.0425
      31 -75.9808      32 -75.9913      33 -75.6719      34 -75.7171      35 -76.3625
      36 -79.9712      37 -80.2528      38 -80.2965      39 -80.2308      40 -80.2588
      41 -80.5917      42 -80.7535      43 -80.3950      44 -80.3706      45 -80.1496
      46 -80.2772      47 -80.2706      48 -80.7878      49 -42.9255      50 -43.1306
      51 -43.0698      52 -42.6965      53 -42.6648      54 -43.1195      55 -43.0927
      56 -43.1024      57 -42.8687      58 -42.7900      59-100.1111      60 -69.2135
      61 -69.0951      62 -69.0785      63 -69.1620      64 -69.3009      65 -69.0755
      66 -69.0778      67 -68.9275      68 -68.9898      69 -69.1574      70 -69.3355
      71 -68.8000
```

The point-charge model gives +0.123 eV for the images. Beyond 4.77 Å the 39 far atoms' potentials differ from the model's by +0.320 V, with a scatter of 0.080 V. So E_corr = 0.123 − (−1)(0.320) = +0.444 eV.

E_defect − E_perfect = −1283.1178 − (−1349.2039) = 66.086 eV.

With the second sampling of k the same atoms gave this.

```
   1 F= -.12824743E+04 E0= -.12824738E+04  d E =-.102381E-02  mag=     9.0000
```

There the difference is −1282.4738 − (−1349.2134) = 66.740 eV. The error bar is √(0.653² + 0.080² + 0.002²), which is rounded to 0.66 eV.

Against the pure elements, with E_F = 0, E_f = 66.086 + (0.444) + (−55.900) + (−1)(1.828) = 8.80 ± 0.66 eV. It becomes 8.80 + (−3.39) = 5.41 eV when fixed by the rival phases.

##### Its transition levels

Its lowest states cross where E_F = (8.80 − (7.53))/1 = 1.28 eV, from 0 to −1. This leaves out charge −2, for which no run reached a usable energy, and which could add a level or replace one.

#### The Pb interstitial, from void 1

##### Charge +2

VASP printed this energy after each step of the relaxation, in eV, and then these last iterations.

```
   1 F= -.14016430E+04 E0= -.14016430E+04  d E =-.105302E-04  mag=     7.9999
   1 F= -.14056340E+04 E0= -.14056322E+04  d E =-.140563E+04  mag=     7.8736
   2 F= -.14093436E+04 E0= -.14093436E+04  d E =-.140934E+04  mag=     8.0000
   3 F= -.14112019E+04 E0= -.14112019E+04  d E =-.141120E+04  mag=     8.0000
   4 F= -.14119098E+04 E0= -.14119098E+04  d E =-.141191E+04  mag=     8.0000
   5 F= -.14122438E+04 E0= -.14122438E+04  d E =-.141224E+04  mag=     8.0000
   6 F= -.14124079E+04 E0= -.14124079E+04  d E =-.141241E+04  mag=     8.0000
   7 F= -.14124652E+04 E0= -.14124652E+04  d E =-.141247E+04  mag=     8.0000
   8 F= -.14125045E+04 E0= -.14125045E+04  d E =-.141250E+04  mag=     8.0000
   9 F= -.14125298E+04 E0= -.14125298E+04  d E =-.141253E+04  mag=     8.0000
  10 F= -.14125457E+04 E0= -.14125457E+04  d E =-.141255E+04  mag=     8.0000
  11 F= -.14125566E+04 E0= -.14125566E+04  d E =-.141256E+04  mag=     8.0000
  12 F= -.14125594E+04 E0= -.14125594E+04  d E =-.141256E+04  mag=     8.0000
  13 F= -.14121018E+04 E0= -.14121018E+04  d E =-.141210E+04  mag=     8.0000
  14 F= -.14125548E+04 E0= -.14125548E+04  d E =-.141255E+04  mag=     8.0000
  15 F= -.14125638E+04 E0= -.14125638E+04  d E =-.141256E+04  mag=     8.0000
  16 F= -.14125714E+04 E0= -.14125714E+04  d E =-.141257E+04  mag=     8.0000
  17 F= -.14125753E+04 E0= -.14125753E+04  d E =-.141258E+04  mag=     8.0000
  18 F= -.14125789E+04 E0= -.14125789E+04  d E =-.141258E+04  mag=     8.0000
  19 F= -.14125849E+04 E0= -.14125849E+04  d E =-.141258E+04  mag=     8.0000
  20 F= -.14125965E+04 E0= -.14125965E+04  d E =-.141260E+04  mag=     8.0000
  21 F= -.14126041E+04 E0= -.14126041E+04  d E =-.141260E+04  mag=     8.0000
  22 F= -.14126195E+04 E0= -.14126195E+04  d E =-.141262E+04  mag=     8.0000
  23 F= -.14126293E+04 E0= -.14126293E+04  d E =-.141263E+04  mag=     8.0000
  24 F= -.14126487E+04 E0= -.14126487E+04  d E =-.141265E+04  mag=     8.0000
  25 F= -.14126680E+04 E0= -.14126680E+04  d E =-.141267E+04  mag=     8.0000
  26 F= -.14126877E+04 E0= -.14126877E+04  d E =-.141269E+04  mag=     8.0000
  27 F= -.14127037E+04 E0= -.14127037E+04  d E =-.141270E+04  mag=     8.0000
  28 F= -.14127219E+04 E0= -.14127219E+04  d E =-.141272E+04  mag=     8.0000
  29 F= -.14127355E+04 E0= -.14127355E+04  d E =-.141274E+04  mag=     8.0000
  30 F= -.14127448E+04 E0= -.14127448E+04  d E =-.141274E+04  mag=     8.0000
  31 F= -.14127529E+04 E0= -.14127529E+04  d E =-.141275E+04  mag=     8.0000
  32 F= -.14127539E+04 E0= -.14127539E+04  d E =-.141275E+04  mag=     8.0000
  33 F= -.14126459E+04 E0= -.14126459E+04  d E =-.141265E+04  mag=     8.0000
  34 F= -.14127580E+04 E0= -.14127580E+04  d E =-.141276E+04  mag=     8.0000
  35 F= -.14127593E+04 E0= -.14127593E+04  d E =-.141276E+04  mag=     8.0000
  36 F= -.14127625E+04 E0= -.14127625E+04  d E =-.141276E+04  mag=     8.0000
  37 F= -.14127624E+04 E0= -.14127624E+04  d E =-.141276E+04  mag=     8.0000
  38 F= -.14125432E+04 E0= -.14125432E+04  d E =-.141254E+04  mag=     8.0000
  39 F= -.14127564E+04 E0= -.14127564E+04  d E =-.141276E+04  mag=     8.0000
  40 F= -.14127606E+04 E0= -.14127606E+04  d E =-.141276E+04  mag=     8.0000
  41 F= -.14127658E+04 E0= -.14127658E+04  d E =-.141277E+04  mag=     8.0000
   1 F= -.14127675E+04 E0= -.14127675E+04  d E =-.335921E-29  mag=     8.0000

       N       E                     dE             d eps       ncg     rms          rms(c)
DAV:   1    -0.141276749279E+04   -0.14128E+04   -0.19096E-04   576   0.319E-02    0.146E-02
DAV:   2    -0.141276749809E+04   -0.53061E-05   -0.32361E-05   576   0.192E-02    0.133E-02
DAV:   3    -0.141276749936E+04   -0.12652E-05   -0.10091E-05   576   0.108E-02
   1 F= -.14127675E+04 E0= -.14127675E+04  d E =-.335921E-29  mag=     8.0000

  free  energy   TOTEN  =     -1412.76749936 eV
  energy  without entropy=    -1412.76749936  energy(sigma->0) =    -1412.76749936
```

At this charge every ion could keep its nominal one. It started from PET-MAD's structure, slightly shaken. In 43 steps F fell by 11.12 eV, E0 ended at −1412.7675 eV, and the largest force ended at 0.124 eV/Å. The cell's moment is 8.00 μB, against 8.00 without the defect. The relaxation and the second sampling of k took 86 min of wall time on 16 CPU cores.

Its atoms are O 1 to 36, F 37 to 48, Cd 49 to 58, Pb 59 to 61 and Bi 62 to 73. These are the relaxed atoms nearest to the defect, and any others that moved far, with the moments that VASP found in their spheres.

| Atom | From the defect (Å) | Offset x, y, z (Å) | Moved (Å) | Moment (μB) |
|---|---|---|---|---|
| Pb61 (the defect's) | 0.00 | 0.00 0.00 0.00 |  | 0.01 |
| F43 | 2.23 | 0.55 2.15 0.18 | 0.39 | 0.00 |
| F46 | 2.36 | 1.57 −0.17 1.75 | 0.53 | 0.00 |
| F47 | 2.38 | 0.59 0.43 −2.26 | 0.60 | 0.01 |
| F44 | 2.61 | −2.15 1.41 −0.40 | 0.42 | 0.01 |
| O28 | 2.71 | −1.08 0.68 2.40 | 0.36 | 0.75 |
| O26 | 2.72 | −2.31 −1.38 0.41 | 0.60 | 0.70 |
| O30 | 2.86 | −2.53 −1.09 −0.79 | 1.66 | 0.74 |
| F48 | 3.09 | 0.74 −2.97 0.44 | 0.17 | 0.00 |
| O36 | 3.31 | −1.10 −0.32 3.11 | 0.37 | 0.85 |
| F38 | 3.45 | 3.07 1.52 −0.41 | 0.20 | 0.01 |
| Cd56 | 3.49 | 2.37 1.85 1.78 | 0.53 | 0.01 |
| Bi73 | 3.50 | 1.40 −2.49 −2.01 | 0.17 | 0.00 |
| Cd57 | 3.53 | 1.71 2.33 −2.03 | 0.16 | 0.00 |

VASP's levels round the last filled one were these, in eV.

```
 spin component 1
 k-point     1 :       0.2300    0.2280   -0.1670
  band No.  band energies     occupation
    259       1.8433      1.00000
    260       1.9153      1.00000
    261       1.9539      1.00000
    262       2.0545      1.00000
    263       2.0780      1.00000
    264       2.1770      1.00000
    265       4.4097      0.00000
    266       4.5112      0.00000
    267       4.9302      0.00000
    268       5.0917      0.00000
    269       5.9088      0.00000
    270       6.0473      0.00000
 spin component 2
 k-point     1 :       0.2300    0.2280   -0.1670
  band No.  band energies     occupation
    251       1.8461      1.00000
    252       1.8888      1.00000
    253       1.9391      1.00000
    254       1.9761      1.00000
    255       2.0833      1.00000
    256       2.1802      1.00000
    257       2.9377      0.00000
    258       3.3154      0.00000
    259       3.4161      0.00000
    260       3.4998      0.00000
    261       3.6925      0.00000
    262       3.8563      0.00000
```

The mean potential at the atoms differs from the perfect cell's so that −0.300 eV is added to each, and the perfect cell's highest filled level, 1.755 eV, is taken away. The shares are from VASP's projections on the atoms.

| Spin | Band | Level (eV) | Filling | Atoms spanned | Largest shares |
|---|---|---|---|---|---|
| up | 264 | 0.12 | 1.00 | 21.1 | O22 10%, O25 9%, O35 8% |
| up | 265 | 2.35 | 0.00 | 18 | Bi66 12%, Bi72 11%, O16 6% |
| down | 256 | 0.12 | 1.00 | 22.7 | O22 10%, O25 9%, O35 8% |
| down | 257 | 0.88 | 0.00 | 4.4 | O30 34%, O26 32%, Bi67 7% |
| down | 258 | 1.26 | 0.00 | 3.4 | O36 40%, O28 34%, O30 9% |
| down | 259 | 1.36 | 0.00 | 4.9 | O36 24%, O30 23%, O26 22% |
| down | 260 | 1.44 | 0.00 | 4.3 | O36 31%, O28 29%, O26 16% |

VASP's potentials at the atoms were these, in eV.

```
       1 -75.3700       2 -75.0503       3 -75.3432       4 -75.2763       5 -74.7257
       6 -75.4515       7 -75.2702       8 -79.3568       9 -75.5310      10 -79.1269
      11 -75.0386      12 -79.3514      13 -75.1380      14 -75.2809      15 -74.9425
      16 -74.9027      17 -75.1287      18 -79.1087      19 -75.3876      20 -75.0375
      21 -75.4500      22 -75.1814      23 -74.8985      24 -75.3486      25 -74.9887
      26 -79.3056      27 -75.4850      28 -79.6525      29 -74.7482      30 -79.4702
      31 -75.1670      32 -75.2978      33 -74.8594      34 -74.9121      35 -75.0554
      36 -79.6031      37 -79.8536      38 -79.6374      39 -79.3633      40 -79.6360
      41 -79.8237      42 -80.1580      43 -80.6785      44 -80.0805      45 -79.6647
      46 -80.1948      47 -80.4445      48 -80.1857      49 -42.2127      50 -42.2056
      51 -42.4115      52 -42.2429      53 -42.1109      54 -42.0819      55 -42.3148
      56 -42.4230      57 -42.2116      58 -42.1430      59 -99.3217      60 -99.3009
      61-100.1055      62 -68.4428      63 -68.3164      64 -68.3224      65 -68.4270
      66 -68.4869      67 -68.2951      68 -68.3274      69 -68.3857      70 -68.1859
      71 -68.3756      72 -68.4842      73 -68.3333
```

The point-charge model gives +0.493 eV for the images. Beyond 4.77 Å the 45 far atoms' potentials differ from the model's by −0.280 V, with a scatter of 0.095 V. So E_corr = 0.493 − (+2)(−0.280) = +1.054 eV.

E_defect − E_perfect = −1412.7675 − (−1349.2039) = −63.564 eV.

With the second sampling of k the same atoms gave this.

```
   1 F= -.14127710E+04 E0= -.14127710E+04  d E =-.336349E-14  mag=     8.0000
```

There the difference is −1412.7710 − (−1349.2134) = −63.558 eV. The error bar is √(0.006² + 0.189² + 0.005²), which is rounded to 0.19 eV.

Against the pure elements, with E_F = 0, E_f = −63.564 + (1.054) − (−55.900) + (+2)(1.828) = −2.95 ± 0.19 eV. It becomes −2.95 − (−3.39) = 0.44 eV when fixed by the rival phases.

##### Charge +1

VASP printed this energy after each step of the relaxation, in eV, and then these last iterations.

```
   1 F= -.13966347E+04 E0= -.13966347E+04  d E =-.941922E-08  mag=     7.0000
   1 F= -.14005846E+04 E0= -.14005846E+04  d E =-.140058E+04  mag=     7.0000
   2 F= -.14047114E+04 E0= -.14047114E+04  d E =-.140471E+04  mag=     7.0000
   3 F= -.14067143E+04 E0= -.14067143E+04  d E =-.140671E+04  mag=     7.0000
   4 F= -.14082296E+04 E0= -.14082296E+04  d E =-.140823E+04  mag=     7.0000
   5 F= -.14088676E+04 E0= -.14088676E+04  d E =-.140887E+04  mag=     7.0000
   6 F= -.14091834E+04 E0= -.14091834E+04  d E =-.140918E+04  mag=     7.0000
   7 F= -.14093495E+04 E0= -.14093495E+04  d E =-.140935E+04  mag=     7.0000
   8 F= -.14094434E+04 E0= -.14094434E+04  d E =-.140944E+04  mag=     7.0000
   9 F= -.14094987E+04 E0= -.14094987E+04  d E =-.140950E+04  mag=     7.0000
  10 F= -.14095362E+04 E0= -.14095362E+04  d E =-.140954E+04  mag=     7.0000
  11 F= -.14095539E+04 E0= -.14095539E+04  d E =-.140955E+04  mag=     7.0000
  12 F= -.14095753E+04 E0= -.14095753E+04  d E =-.140958E+04  mag=     7.0000
  13 F= -.14095906E+04 E0= -.14095906E+04  d E =-.140959E+04  mag=     7.0000
  14 F= -.14095986E+04 E0= -.14095986E+04  d E =-.140960E+04  mag=     7.0000
  15 F= -.14096101E+04 E0= -.14096101E+04  d E =-.140961E+04  mag=     7.0000
  16 F= -.14096349E+04 E0= -.14096349E+04  d E =-.140963E+04  mag=     7.0000
  17 F= -.14096610E+04 E0= -.14096610E+04  d E =-.140966E+04  mag=     7.0000
  18 F= -.14097001E+04 E0= -.14097001E+04  d E =-.140970E+04  mag=     7.0000
  19 F= -.14097675E+04 E0= -.14097675E+04  d E =-.140977E+04  mag=     7.0000
  20 F= -.14098012E+04 E0= -.14098012E+04  d E =-.140980E+04  mag=     7.0000
  21 F= -.14098512E+04 E0= -.14098512E+04  d E =-.140985E+04  mag=     7.0000
  22 F= -.14098910E+04 E0= -.14098910E+04  d E =-.140989E+04  mag=     7.0000
  23 F= -.14099215E+04 E0= -.14099215E+04  d E =-.140992E+04  mag=     7.0000
  24 F= -.14099469E+04 E0= -.14099469E+04  d E =-.140995E+04  mag=     7.0000
  25 F= -.14099630E+04 E0= -.14099630E+04  d E =-.140996E+04  mag=     7.0000
  26 F= -.14099708E+04 E0= -.14099708E+04  d E =-.140997E+04  mag=     7.0000
  27 F= -.14099784E+04 E0= -.14099784E+04  d E =-.140998E+04  mag=     7.0000
  28 F= -.14099843E+04 E0= -.14099843E+04  d E =-.140998E+04  mag=     7.0000
  29 F= -.14099892E+04 E0= -.14099892E+04  d E =-.140999E+04  mag=     7.0000
   1 F= -.14099922E+04 E0= -.14099922E+04  d E =-.271645E-11  mag=     7.0000
   1 F= -.14099933E+04 E0= -.14099933E+04  d E =-.282874E-11  mag=     7.0000

       N       E                     dE             d eps       ncg     rms          rms(c)
DAV:   1    -0.140999331525E+04   -0.14100E+04   -0.22977E-04   592   0.371E-02    0.166E-02
DAV:   2    -0.140999332379E+04   -0.85367E-05   -0.57429E-05   608   0.265E-02    0.158E-02
DAV:   3    -0.140999332619E+04   -0.24040E-05   -0.21985E-05   592   0.152E-02
   1 F= -.14099933E+04 E0= -.14099933E+04  d E =-.282874E-11  mag=     7.0000

  free  energy   TOTEN  =     -1409.99332619 eV
  energy  without entropy=    -1409.99332619  energy(sigma->0) =    -1409.99332619
```

It has 1 electron more than the nominal charges would give. It started from PET-MAD's structure, with the bonds round one or two ions bent to hold the extra charge, slightly shaken. In 32 steps F fell by 13.36 eV, E0 ended at −1409.9933 eV, and the largest force ended at 0.248 eV/Å. The cell's moment is 7.00 μB, against 8.00 without the defect. The relaxation and the second sampling of k took 84 min of wall time on 16 CPU cores.

Its atoms are O 1 to 36, F 37 to 48, Cd 49 to 58, Pb 59 to 61 and Bi 62 to 73. These are the relaxed atoms nearest to the defect, and any others that moved far, with the moments that VASP found in their spheres.

| Atom | From the defect (Å) | Offset x, y, z (Å) | Moved (Å) | Moment (μB) |
|---|---|---|---|---|
| Pb61 (the defect's) | 0.00 | 0.00 0.00 0.00 |  | 0.01 |
| F43 | 2.32 | 0.70 2.21 0.13 | 0.35 | 0.00 |
| F47 | 2.44 | 0.72 0.46 −2.28 | 0.62 | 0.00 |
| O30 | 2.49 | −1.92 −1.05 −1.18 | 1.38 | 0.41 |
| F44 | 2.53 | −2.00 1.49 −0.38 | 0.40 | 0.01 |
| O26 | 2.54 | −2.02 −1.54 0.07 | 0.51 | 0.43 |
| F46 | 2.56 | 1.75 −0.13 1.87 | 0.42 | 0.00 |
| O28 | 2.68 | −0.88 0.70 2.43 | 0.42 | 0.75 |
| F48 | 3.11 | 0.93 −2.94 0.42 | 0.13 | 0.00 |
| O36 | 3.28 | −0.98 −0.32 3.12 | 0.43 | 0.83 |
| Bi73 | 3.51 | 1.56 −2.39 −2.04 | 0.14 | 0.00 |
| Cd56 | 3.55 | 2.47 1.90 1.71 | 0.42 | 0.01 |
| Cd57 | 3.62 | 1.83 2.35 −2.07 | 0.07 | 0.00 |
| F38 | 3.64 | 3.26 1.57 −0.46 | 0.16 | 0.01 |

VASP's levels round the last filled one were these, in eV.

```
 spin component 1
 k-point     1 :       0.2300    0.2280   -0.1670
  band No.  band energies     occupation
    259       1.8488      1.00000
    260       1.9305      1.00000
    261       1.9577      1.00000
    262       2.0771      1.00000
    263       2.1233      1.00000
    264       2.1735      1.00000
    265       4.3709      0.00000
    266       4.4717      0.00000
    267       4.8842      0.00000
    268       5.0164      0.00000
    269       5.9337      0.00000
    270       6.0751      0.00000
 spin component 2
 k-point     1 :       0.2300    0.2280   -0.1670
  band No.  band energies     occupation
    252       1.8560      1.00000
    253       1.9291      1.00000
    254       1.9528      1.00000
    255       2.1016      1.00000
    256       2.1629      1.00000
    257       2.4417      1.00000
    258       3.2942      0.00000
    259       3.4592      0.00000
    260       3.6398      0.00000
    261       3.7857      0.00000
    262       3.9284      0.00000
    263       3.9822      0.00000
```

The mean potential at the atoms differs from the perfect cell's so that −0.347 eV is added to each, and the perfect cell's highest filled level, 1.755 eV, is taken away. The shares are from VASP's projections on the atoms.

| Spin | Band | Level (eV) | Filling | Atoms spanned | Largest shares |
|---|---|---|---|---|---|
| up | 264 | 0.07 | 1.00 | 21.7 | O22 11%, O25 9%, O35 7% |
| up | 265 | 2.27 | 0.00 | 17 | Bi72 15%, Bi66 9%, O34 7% |
| down | 257 | 0.34 | 1.00 | 3.5 | O26 38%, O30 36%, Bi67 4% |
| down | 258 | 1.19 | 0.00 | 2.6 | O36 46%, O28 42%, Pb61 3% |
| down | 259 | 1.36 | 0.00 | 2.5 | O36 48%, O28 42% |

VASP's potentials at the atoms were these, in eV.

```
       1 -75.3432       2 -75.0501       3 -75.3779       4 -75.2878       5 -74.7620
       6 -75.4483       7 -75.2678       8 -79.4139       9 -75.5764      10 -79.2056
      11 -75.0398      12 -79.4167      13 -75.2052      14 -75.3368      15 -74.9222
      16 -74.9336      17 -75.0345      18 -79.1996      19 -75.4303      20 -75.0274
      21 -75.4856      22 -75.1459      23 -74.8855      24 -75.4035      25 -74.9789
      26 -77.1014      27 -75.4387      28 -79.6635      29 -74.8162      30 -77.3133
      31 -75.1958      32 -75.1234      33 -74.8253      34 -74.9273      35 -75.1240
      36 -79.5881      37 -79.8790      38 -79.5677      39 -79.3984      40 -79.6391
      41 -79.7969      42 -80.1660      43 -80.4128      44 -80.2142      45 -79.6610
      46 -79.8706      47 -80.4152      48 -80.2239      49 -42.3056      50 -42.2738
      51 -42.4434      52 -42.2996      53 -42.1163      54 -42.1420      55 -42.3750
      56 -42.4006      57 -42.1798      58 -42.1526      59 -99.3601      60 -99.3937
      61 -99.8436      62 -68.4543      63 -68.3509      64 -68.3709      65 -68.4812
      66 -68.5254      67 -68.2650      68 -68.3743      69 -68.4448      70 -68.2801
      71 -68.4054      72 -68.5601      73 -68.4146
```

The point-charge model gives +0.123 eV for the images. Beyond 4.77 Å the 45 far atoms' potentials differ from the model's by −0.295 V, with a scatter of 0.089 V. So E_corr = 0.123 − (+1)(−0.295) = +0.418 eV.

E_defect − E_perfect = −1409.9933 − (−1349.2039) = −60.789 eV.

With the second sampling of k the same atoms gave this.

```
   1 F= -.14099987E+04 E0= -.14099987E+04  d E =-.828102E-14  mag=     7.0000
```

There the difference is −1409.9987 − (−1349.2134) = −60.785 eV. The error bar is √(0.004² + 0.089² + 0.009²), which is rounded to 0.09 eV.

Against the pure elements, with E_F = 0, E_f = −60.789 + (0.418) − (−55.900) + (+1)(1.828) = −2.64 ± 0.09 eV. It becomes −2.64 − (−3.39) = 0.75 eV when fixed by the rival phases.

##### Charge 0

VASP printed this energy after each step of the relaxation, in eV, and then these last iterations.

```
   1 F= -.14004228E+04 E0= -.14004226E+04  d E =-.355844E-03  mag=     6.0000
   1 F= -.14026550E+04 E0= -.14026537E+04  d E =-.140266E+04  mag=     6.0000
   2 F= -.14040155E+04 E0= -.14040126E+04  d E =-.140402E+04  mag=     6.0000
   3 F= -.14049843E+04 E0= -.14049831E+04  d E =-.140498E+04  mag=     6.0000
   4 F= -.14054651E+04 E0= -.14054644E+04  d E =-.140547E+04  mag=     6.0000
   5 F= -.14059291E+04 E0= -.14059291E+04  d E =-.140593E+04  mag=     6.0000
   6 F= -.14062893E+04 E0= -.14062893E+04  d E =-.140629E+04  mag=     6.0000
   7 F= -.14064839E+04 E0= -.14064839E+04  d E =-.140648E+04  mag=     6.0000
   8 F= -.14065976E+04 E0= -.14065976E+04  d E =-.140660E+04  mag=     6.0000
   9 F= -.14066674E+04 E0= -.14066674E+04  d E =-.140667E+04  mag=     6.0000
  10 F= -.14067307E+04 E0= -.14067307E+04  d E =-.140673E+04  mag=     6.0000
  11 F= -.14067711E+04 E0= -.14067711E+04  d E =-.140677E+04  mag=     6.0000
  12 F= -.14067862E+04 E0= -.14067862E+04  d E =-.140679E+04  mag=     6.0000
  13 F= -.14067963E+04 E0= -.14067963E+04  d E =-.140680E+04  mag=     6.0000
  14 F= -.14068029E+04 E0= -.14068029E+04  d E =-.140680E+04  mag=     6.0000
  15 F= -.14068082E+04 E0= -.14068082E+04  d E =-.140681E+04  mag=     6.0000
  16 F= -.14068117E+04 E0= -.14068117E+04  d E =-.140681E+04  mag=     6.0000
  17 F= -.14065579E+04 E0= -.14065579E+04  d E =-.140656E+04  mag=     6.0000
  18 F= -.14068190E+04 E0= -.14068190E+04  d E =-.140682E+04  mag=     6.0000
  19 F= -.14068271E+04 E0= -.14068271E+04  d E =-.140683E+04  mag=     6.0000
  20 F= -.14068365E+04 E0= -.14068365E+04  d E =-.140684E+04  mag=     6.0000
  21 F= -.14068428E+04 E0= -.14068428E+04  d E =-.140684E+04  mag=     6.0000
  22 F= -.14068466E+04 E0= -.14068466E+04  d E =-.140685E+04  mag=     6.0000
  23 F= -.14068517E+04 E0= -.14068517E+04  d E =-.140685E+04  mag=     6.0000
  24 F= -.14068567E+04 E0= -.14068567E+04  d E =-.140686E+04  mag=     6.0000
  25 F= -.14068608E+04 E0= -.14068608E+04  d E =-.140686E+04  mag=     6.0000
   1 F= -.14068630E+04 E0= -.14068630E+04  d E =-.206958E-26  mag=     6.0000

       N       E                     dE             d eps       ncg     rms          rms(c)
DAV:   1    -0.140686295501E+04   -0.14069E+04   -0.30396E-04   608   0.442E-02    0.235E-02
DAV:   2    -0.140686295746E+04   -0.24448E-05   -0.66057E-05   608   0.292E-02    0.246E-02
DAV:   3    -0.140686296021E+04   -0.27549E-05   -0.24764E-05   584   0.169E-02
   1 F= -.14068630E+04 E0= -.14068630E+04  d E =-.206958E-26  mag=     6.0000

  free  energy   TOTEN  =     -1406.86296021 eV
  energy  without entropy=    -1406.86296021  energy(sigma->0) =    -1406.86296021
```

It has 2 electrons more than the nominal charges would give. It started from PET-MAD's structure, with the bonds round one or two ions bent to hold the extra charge, slightly shaken. In 27 steps F fell by 6.44 eV, E0 ended at −1406.8630 eV, and the largest force ended at 0.171 eV/Å. The cell's moment is 6.00 μB, against 8.00 without the defect. The relaxation and the second sampling of k took 80 min of wall time on 16 CPU cores.

Its atoms are O 1 to 36, F 37 to 48, Cd 49 to 58, Pb 59 to 61 and Bi 62 to 73. These are the relaxed atoms nearest to the defect, and any others that moved far, with the moments that VASP found in their spheres.

| Atom | From the defect (Å) | Offset x, y, z (Å) | Moved (Å) | Moment (μB) |
|---|---|---|---|---|
| Pb61 (the defect's) | 0.00 | 0.00 0.00 0.00 |  | −0.01 |
| O28 | 2.33 | −1.13 0.94 1.82 | 0.39 | 0.29 |
| F43 | 2.38 | 0.69 2.27 −0.16 | 0.29 | 0.00 |
| F46 | 2.44 | 1.78 0.07 1.67 | 0.36 | 0.00 |
| O26 | 2.48 | −2.10 −1.30 −0.29 | 0.52 | 0.41 |
| O30 | 2.63 | −1.92 −0.90 −1.56 | 1.42 | 0.43 |
| O36 | 2.76 | −1.17 −0.23 2.49 | 0.42 | 0.52 |
| F47 | 2.81 | 0.81 0.53 −2.64 | 0.54 | 0.00 |
| F44 | 2.81 | −2.11 1.66 −0.83 | 0.22 | 0.01 |
| F48 | 2.99 | 0.99 −2.81 0.18 | 0.13 | 0.00 |
| Cd56 | 3.53 | 2.47 2.10 1.40 | 0.42 | 0.01 |
| Bi73 | 3.55 | 1.55 −2.19 −2.32 | 0.08 | 0.00 |
| F38 | 3.79 | 3.30 1.74 −0.72 | 0.19 | 0.01 |
| Cd57 | 3.83 | 1.82 2.44 −2.33 | 0.06 | 0.00 |
| F40 | 4.38 | −3.88 0.03 2.04 | 0.34 | 0.01 |
| Cd55 | 4.53 | −0.97 3.18 3.08 | 0.43 | 0.00 |
| O16 | 5.43 | 3.32 2.03 3.80 | 0.30 | 0.01 |
| F39 | 6.44 | −4.97 −1.93 3.61 | 0.33 | 0.01 |

VASP's levels round the last filled one were these, in eV.

```
 spin component 1
 k-point     1 :       0.2300    0.2280   -0.1670
  band No.  band energies     occupation
    259       1.9115      1.00000
    260       1.9381      1.00000
    261       2.0309      1.00000
    262       2.1326      1.00000
    263       2.1485      1.00000
    264       2.4448      1.00000
    265       4.3347      0.00000
    266       4.4201      0.00000
    267       4.8905      0.00000
    268       5.0342      0.00000
    269       5.9899      0.00000
    270       6.1171      0.00000
 spin component 2
 k-point     1 :       0.2300    0.2280   -0.1670
  band No.  band energies     occupation
    253       1.8911      1.00000
    254       1.9477      1.00000
    255       2.0383      1.00000
    256       2.1466      1.00000
    257       2.5014      1.00000
    258       2.8291      1.00000
    259       3.5437      0.00000
    260       3.6802      0.00000
    261       3.8465      0.00000
    262       3.9320      0.00000
    263       4.0149      0.00000
    264       4.0580      0.00000
```

The mean potential at the atoms differs from the perfect cell's so that −0.393 eV is added to each, and the perfect cell's highest filled level, 1.755 eV, is taken away. The shares are from VASP's projections on the atoms.

| Spin | Band | Level (eV) | Filling | Atoms spanned | Largest shares |
|---|---|---|---|---|---|
| up | 264 | 0.30 | 1.00 | 4.1 | O36 39%, O28 30%, Pb61 4% |
| up | 265 | 2.19 | 0.00 | 17.3 | Bi66 14%, Bi72 10%, O16 7% |
| down | 257 | 0.35 | 1.00 | 3.3 | O30 40%, O26 37%, Bi67 4% |
| down | 258 | 0.68 | 1.00 | 3.1 | O36 47%, O28 32%, Pb61 5% |
| down | 259 | 1.40 | 0.00 | 2.7 | O12 43%, O8 42%, O10 5% |

E_defect − E_perfect = −1406.8630 − (−1349.2039) = −57.659 eV.

With the second sampling of k the same atoms gave this.

```
   1 F= -.14068656E+04 E0= -.14068656E+04  d E =-.105876E-28  mag=     6.0000
```

There the difference is −1406.8655 − (−1349.2134) = −57.652 eV. The error bar is √(0.007² + 0.011²), which is rounded to 0.02 eV.

Against the pure elements, with E_F = 0, E_f = −57.659 − (−55.900) = −1.76 ± 0.02 eV. It becomes −1.76 − (−3.39) = 1.63 eV when fixed by the rival phases.

##### Charge −1

VASP printed this energy after each step of the relaxation, in eV, and then these last iterations.

```
   1 F= -.13959476E+04 E0= -.13959476E+04  d E =-.105067E-04  mag=     5.0009
   1 F= -.13982193E+04 E0= -.13982193E+04  d E =-.462888E-05  mag=     4.9996
   1 F= -.13995568E+04 E0= -.13995568E+04  d E =-.409771E-04  mag=     5.0003
   1 F= -.14009937E+04 E0= -.14009937E+04  d E =-.868493E-04  mag=     5.0000
   1 F= -.14017919E+04 E0= -.14017917E+04  d E =-.234072E-03  mag=     5.0000
   1 F= -.14022519E+04 E0= -.14022518E+04  d E =-.285255E-03  mag=     5.0000
   1 F= -.14026736E+04 E0= -.14026735E+04  d E =-.252640E-03  mag=     5.0000
   1 F= -.14029051E+04 E0= -.14029050E+04  d E =-.266049E-04  mag=     4.9999
   1 F= -.14030850E+04 E0= -.14030850E+04  d E =-.731251E-06  mag=     4.9714
   1 F= -.14032187E+04 E0= -.14032187E+04  d E =-.804203E-05  mag=     5.0000
   1 F= -.14033238E+04 E0= -.14033238E+04  d E =-.308698E-11  mag=     5.0000
   1 F= -.14033940E+04 E0= -.14033940E+04  d E =-.113458E-32  mag=     5.0000
   1 F= -.14034548E+04 E0= -.14034548E+04  d E =-.129266E-14  mag=     5.0000
   1 F= -.14034984E+04 E0= -.14034984E+04  d E =-.160313E-33  mag=     5.0000
   1 F= -.14035347E+04 E0= -.14035347E+04  d E =-.674712E-36  mag=     5.0000
   1 F= -.14035676E+04 E0= -.14035676E+04  d E =-.300495E-16  mag=     5.0000
   1 F= -.14035984E+04 E0= -.14035984E+04  d E =-.285101E-13  mag=     5.0000
   1 F= -.14036296E+04 E0= -.14036296E+04  d E =-.268448E-30  mag=     5.0000
   1 F= -.14036467E+04 E0= -.14036467E+04  d E =-.237694E-25  mag=     5.0000
   1 F= -.14036595E+04 E0= -.14036595E+04  d E =-.469711E-11  mag=     5.0000
   1 F= -.14036663E+04 E0= -.14036663E+04  d E =-.379055E-12  mag=     5.0000
   1 F= -.14036706E+04 E0= -.14036706E+04  d E =-.142232E-37  mag=     5.0000
   1 F= -.14036667E+04 E0= -.14036667E+04  d E =-.293247E-37  mag=     5.0000
   1 F= -.14036746E+04 E0= -.14036746E+04  d E =-.497411E-38  mag=     5.0000

       N       E                     dE             d eps       ncg     rms          rms(c)
...
DAV:   6    -0.140367726420E+04    0.70862E-02   -0.13555E-01  1424   0.994E-01    0.559E-01
DAV:   7    -0.140367572015E+04    0.15441E-02   -0.24797E-02  1256   0.441E-01    0.475E-01
DAV:   8    -0.140367544191E+04    0.27824E-03   -0.59763E-03  1536   0.280E-01    0.277E-01
DAV:   9    -0.140367467396E+04    0.76795E-03   -0.53325E-03  1536   0.257E-01    0.142E-01
DAV:  10    -0.140367459601E+04    0.77955E-04   -0.22751E-03  1352   0.160E-01    0.822E-02
DAV:  11    -0.140367459740E+04   -0.13932E-05   -0.86040E-04  1024   0.756E-02
   1 F= -.14036746E+04 E0= -.14036746E+04  d E =-.497411E-38  mag=     5.0000

  free  energy   TOTEN  =     -1403.67459740 eV
  energy  without entropy=    -1403.67459740  energy(sigma->0) =    -1403.67459740
```

It has 3 electrons more than the nominal charges would give. It started from PET-MAD's structure, with the bonds round one or two ions bent to hold the extra charge, slightly shaken. In 24 steps F fell by 7.73 eV, E0 ended at −1403.6746 eV, and the largest force ended at 0.121 eV/Å. The cell's moment is 5.00 μB, against 8.00 without the defect. The relaxation and the second sampling of k took 117 min of wall time on 16 CPU cores.

Its atoms are O 1 to 36, F 37 to 48, Cd 49 to 58, Pb 59 to 61 and Bi 62 to 73. These are the relaxed atoms nearest to the defect, and any others that moved far, with the moments that VASP found in their spheres.

| Atom | From the defect (Å) | Offset x, y, z (Å) | Moved (Å) | Moment (μB) |
|---|---|---|---|---|
| Pb61 (the defect's) | 0.00 | 0.00 0.00 0.00 |  | 0.00 |
| O28 | 2.23 | −1.57 0.91 1.30 | 0.89 | 0.01 |
| F46 | 2.37 | 1.58 0.65 1.63 | 0.53 | 0.00 |
| O26 | 2.45 | −2.09 −1.08 −0.68 | 0.58 | 0.39 |
| F43 | 2.51 | 0.58 2.41 −0.43 | 0.31 | 0.00 |
| O36 | 2.53 | −1.47 −0.40 2.01 | 0.95 | 0.00 |
| O30 | 2.73 | −1.86 −0.57 −1.91 | 1.38 | 0.45 |
| F48 | 2.80 | 1.07 −2.58 −0.13 | 0.15 | 0.00 |
| F47 | 3.31 | 0.98 0.80 −3.06 | 0.43 | 0.00 |
| F44 | 3.32 | −2.32 2.00 −1.28 | 0.09 | 0.01 |
| F45 | 3.48 | 0.82 −1.70 2.92 | 0.33 | 0.00 |
| Bi73 | 3.57 | 1.51 −1.83 −2.66 | 0.10 | 0.00 |
| Cd55 | 3.69 | −0.75 2.66 2.45 | 1.39 | 0.00 |
| Cd56 | 3.70 | 2.41 2.60 1.06 | 0.46 | 0.01 |
| O5 | 3.98 | −1.71 −3.46 0.98 | 0.39 | 0.01 |
| Bi65 | 4.11 | 2.72 −2.57 1.68 | 0.47 | 0.00 |
| Bi71 | 4.15 | −3.25 −2.02 1.60 | 0.32 | 0.00 |
| O23 | 4.43 | −2.03 3.82 0.97 | 0.37 | 0.00 |
| F40 | 4.59 | −4.20 0.32 1.83 | 0.63 | 0.00 |
| Cd50 | 4.68 | −0.50 −3.68 2.84 | 0.35 | 0.00 |
| O10 | 4.88 | 4.57 1.08 1.33 | 0.35 | 0.79 |
| O18 | 4.91 | 4.46 0.11 2.07 | 0.38 | 0.82 |
| O16 | 5.39 | 3.34 2.45 3.44 | 0.38 | 0.01 |
| F39 | 6.58 | −5.25 −1.49 3.68 | 0.71 | 0.01 |

VASP's levels round the last filled one were these, in eV.

```
 spin component 1
 k-point     1 :       0.2300    0.2280   -0.1670
  band No.  band energies     occupation
    259       1.9563      1.00000
    260       2.0215      1.00000
    261       2.1242      1.00000
    262       2.1479      1.00000
    263       2.4192      1.00000
    264       2.6385      1.00000
    265       4.3724      0.00000
    266       4.4732      0.00000
    267       4.9005      0.00000
    268       5.1098      0.00000
    269       5.9368      0.00000
    270       6.1030      0.00000
 spin component 2
 k-point     1 :       0.2300    0.2280   -0.1670
  band No.  band energies     occupation
    254       1.9609      1.00000
    255       2.0286      1.00000
    256       2.1409      1.00000
    257       2.3818      1.00000
    258       2.4904      1.00000
    259       2.6874      1.00000
    260       3.4155      0.00000
    261       3.5633      0.00000
    262       3.6850      0.00000
    263       3.7779      0.00000
    264       4.0139      0.00000
    265       4.3959      0.00000
```

The mean potential at the atoms differs from the perfect cell's so that −0.432 eV is added to each, and the perfect cell's highest filled level, 1.755 eV, is taken away. The shares are from VASP's projections on the atoms.

| Spin | Band | Level (eV) | Filling | Atoms spanned | Largest shares |
|---|---|---|---|---|---|
| up | 263 | 0.23 | 1.00 | 4.6 | O36 40%, O28 22%, Bi70 4% |
| up | 264 | 0.45 | 1.00 | 4.2 | O36 42%, O28 23%, Bi71 8% |
| up | 265 | 2.19 | 0.00 | 16.1 | Bi66 17%, O16 8%, O1 7% |
| down | 257 | 0.20 | 1.00 | 7.9 | O36 27%, O28 18%, O30 10% |
| down | 258 | 0.30 | 1.00 | 6.4 | O36 25%, O26 19%, O30 18% |
| down | 259 | 0.50 | 1.00 | 6 | O36 33%, O28 15%, O26 12% |
| down | 260 | 1.23 | 0.00 | 2.8 | O12 43%, O8 41%, O10 5% |
| down | 261 | 1.38 | 0.00 | 3 | O12 41%, O8 40%, O18 7% |

VASP's potentials at the atoms were these, in eV.

```
       1 -75.5070       2 -74.9472       3 -75.0989       4 -75.2520       5 -75.0299
       6 -75.4041       7 -75.1433       8 -79.6095       9 -75.6071      10 -79.4190
      11 -74.8939      12 -79.6071      13 -75.1563      14 -75.3198      15 -74.8524
      16 -74.9184      17 -74.9266      18 -79.4162      19 -75.2666      20 -75.1307
      21 -75.5233      22 -75.2717      23 -74.9257      24 -75.2823      25 -74.9248
      26 -77.1406      27 -75.3387      28 -76.2327      29 -74.7907      30 -77.1482
      31 -75.4299      32 -75.1659      33 -74.9376      34 -75.1345      35 -75.2222
      36 -75.4809      37 -79.8878      38 -79.9027      39 -79.4107      40 -79.5539
      41 -79.8697      42 -79.8030      43 -80.1816      44 -79.7252      45 -79.6894
      46 -80.3943      47 -79.9699      48 -80.0982      49 -42.3129      50 -42.4669
      51 -42.3679      52 -42.1709      53 -42.3616      54 -42.2925      55 -42.5013
      56 -42.6618      57 -42.3445      58 -42.2052      59 -99.3621      60 -99.4736
      61 -99.4468      62 -68.4835      63 -68.3182      64 -68.5399      65 -68.5309
      66 -68.6164      67 -68.2389      68 -68.3742      69 -68.5132      70 -68.1928
      71 -68.5051      72 -68.5945      73 -68.4745
```

The point-charge model gives +0.123 eV for the images. Beyond 4.77 Å the 40 far atoms' potentials differ from the model's by −0.382 V, with a scatter of 0.146 V. So E_corr = 0.123 − (−1)(−0.382) = −0.259 eV.

E_defect − E_perfect = −1403.6746 − (−1349.2039) = −54.471 eV.

With the second sampling of k the same atoms gave this.

```
   1 F= -.14036858E+04 E0= -.14036858E+04  d E =-.638021E-20  mag=     5.0002
```

There the difference is −1403.6858 − (−1349.2134) = −54.472 eV. The error bar is √(0.002² + 0.146² + 0.008²), which is rounded to 0.15 eV.

Against the pure elements, with E_F = 0, E_f = −54.471 + (−0.259) − (−55.900) + (−1)(1.828) = −0.66 ± 0.15 eV. It becomes −0.66 − (−3.39) = 2.73 eV when fixed by the rival phases.

##### Its transition levels

Its lowest states cross where E_F = (−2.64 − (−2.95))/1 = 0.31 eV, from +2 to +1, E_F = (−1.76 − (−2.64))/1 = 0.88 eV, from +1 to 0 and E_F = (−0.66 − (−1.76))/1 = 1.10 eV, from 0 to −1.

#### The Pb-on-Cd antisite, on site Cd5

##### Charge +2, started with one Pb oxidised by two

VASP printed this energy after each step of the relaxation, in eV, and then these last iterations.

```
   1 F= -.13873942E+04 E0= -.13873896E+04  d E =-.917585E-02  mag=     7.9972
   1 F= -.13886271E+04 E0= -.13886224E+04  d E =-.138863E+04  mag=     7.9999
   1 F= -.13894309E+04 E0= -.13894295E+04  d E =-.281294E-02  mag=     8.0007
   1 F= -.13897901E+04 E0= -.13897901E+04  d E =-.203559E-12  mag=     8.0010
   1 F= -.13902826E+04 E0= -.13902826E+04  d E =-.170798E-19  mag=     7.9979
   1 F= -.13904619E+04 E0= -.13904619E+04  d E =-.208011E-17  mag=     8.0000
   1 F= -.13905556E+04 E0= -.13905556E+04  d E =-.343241E-17  mag=     8.0000
   1 F= -.13906600E+04 E0= -.13906600E+04  d E =-.657618E-21  mag=     8.0000
   1 F= -.13906372E+04 E0= -.13906372E+04  d E =-.109036E-22  mag=     8.0002
   1 F= -.13907425E+04 E0= -.13907425E+04  d E =-.323294E-19  mag=     8.0000
   1 F= -.13907705E+04 E0= -.13907705E+04  d E =-.155197E-20  mag=     8.0000
   1 F= -.13907869E+04 E0= -.13907869E+04  d E =-.173068E-17  mag=     8.0000
   1 F= -.13907931E+04 E0= -.13907931E+04  d E =-.994465E-19  mag=     8.0000
   1 F= -.13907971E+04 E0= -.13907971E+04  d E =-.990214E-20  mag=     8.0000

       N       E                     dE             d eps       ncg     rms          rms(c)
...
DAV:   6    -0.139080496112E+04    0.22422E-02   -0.86839E-02  1288   0.806E-01    0.806E-01
DAV:   7    -0.139080090433E+04    0.40568E-02   -0.25576E-02  1240   0.467E-01    0.577E-01
DAV:   8    -0.139079817300E+04    0.27313E-02   -0.17566E-02  1384   0.446E-01    0.249E-01
DAV:   9    -0.139079746261E+04    0.71039E-03   -0.64129E-03  1432   0.273E-01    0.173E-01
DAV:  10    -0.139079723538E+04    0.22723E-03   -0.46211E-03  1312   0.218E-01    0.117E-01
DAV:  11    -0.139079709818E+04    0.13721E-03   -0.10004E-03  1088   0.113E-01
   1 F= -.13907971E+04 E0= -.13907971E+04  d E =-.990214E-20  mag=     8.0000

  free  energy   TOTEN  =     -1390.79709818 eV
  energy  without entropy=    -1390.79709818  energy(sigma->0) =    -1390.79709818
```

It has 2 holes more than the nominal charges would give. It started from the atoms of charge 0, with that cation's neighbours drawn in. In 14 steps F fell by 3.40 eV, E0 ended at −1390.7971 eV, and the largest force ended at 0.098 eV/Å. The cell's moment is 8.00 μB, against 8.00 without the defect. The relaxation and the second sampling of k took 56 min of wall time on 16 CPU cores.

Its atoms are O 1 to 36, F 37 to 48, Cd 49 to 57, Pb 58 to 60 and Bi 61 to 72. These are the relaxed atoms nearest to the defect, and any others that moved far, with the moments that VASP found in their spheres.

| Atom | From the defect (Å) | Offset x, y, z (Å) | Moved (Å) | Moment (μB) |
|---|---|---|---|---|
| Pb59 (the defect's) | 0.00 | 0.00 0.00 0.00 | 0.31 | 0.00 |
| F46 | 2.06 | −0.42 −2.00 0.21 | 0.38 | 0.00 |
| O5 | 2.10 | 1.10 1.78 −0.20 | 0.13 | 0.01 |
| F43 | 2.18 | −1.55 0.19 −1.52 | 0.33 | 0.00 |
| O27 | 2.19 | −1.32 1.35 1.10 | 0.18 | 0.00 |
| F38 | 2.22 | 0.93 −0.42 −1.97 | 0.28 | 0.01 |
| O16 | 2.27 | 0.85 −0.08 2.10 | 0.66 | 0.01 |
| O10 | 2.85 | 2.55 −1.23 0.29 | 0.11 | 0.78 |
| Cd50 | 3.39 | 2.29 1.77 1.76 | 0.26 | 0.00 |
| O28 | 3.40 | −3.17 −1.16 0.41 | 0.11 | 0.79 |
| Cd53 | 3.43 | 2.28 1.53 −2.06 | 0.09 | 0.00 |
| Bi65 | 3.46 | −0.51 1.11 3.24 | 0.07 | 0.00 |
| O18 | 3.47 | 2.48 −2.19 1.04 | 0.06 | 0.85 |
| Bi70 | 3.48 | −0.52 3.40 0.54 | 0.27 | 0.00 |

VASP's levels round the last filled one were these, in eV.

```
 spin component 1
 k-point     1 :       0.2300    0.2280   -0.1670
  band No.  band energies     occupation
    253       1.6212      1.00000
    254       1.6509      1.00000
    255       1.7211      1.00000
    256       1.7863      1.00000
    257       1.8935      1.00000
    258       1.9434      1.00000
    259       3.7242      0.00000
    260       4.2048      0.00000
    261       4.2604      0.00000
    262       4.7411      0.00000
    263       4.9335      0.00000
    264       5.8895      0.00000
 spin component 2
 k-point     1 :       0.2300    0.2280   -0.1670
  band No.  band energies     occupation
    245       1.6207      1.00000
    246       1.6478      1.00000
    247       1.7189      1.00000
    248       1.7806      1.00000
    249       1.8985      1.00000
    250       1.9422      1.00000
    251       3.4864      0.00000
    252       3.6634      0.00000
    253       3.6975      0.00000
    254       3.8198      0.00000
    255       3.8510      0.00000
    256       3.8841      0.00000
```

The mean potential at the atoms differs from the perfect cell's so that −0.116 eV is added to each, and the perfect cell's highest filled level, 1.755 eV, is taken away. The shares are from VASP's projections on the atoms.

| Spin | Band | Level (eV) | Filling | Atoms spanned | Largest shares |
|---|---|---|---|---|---|
| up | 258 | 0.07 | 1.00 | 21 | O35 10%, O25 9%, O2 8% |
| up | 259 | 1.85 | 0.00 | 12.1 | Pb59 21%, Bi65 10%, O5 8% |
| down | 250 | 0.07 | 1.00 | 21.1 | O35 10%, O25 9%, O2 7% |
| down | 251 | 1.62 | 0.00 | 9.4 | O18 22%, Pb59 15%, O10 14% |

VASP's potentials at the atoms were these, in eV.

```
       1 -75.6232       2 -75.0149       3 -75.5275       4 -75.3997       5 -75.7050
       6 -75.6954       7 -75.3834       8 -79.3858       9 -75.6840      10 -79.3061
      11 -74.9814      12 -79.3693      13 -75.3605      14 -75.4498      15 -75.0143
      16 -75.6048      17 -75.2534      18 -79.3029      19 -75.5673      20 -75.2721
      21 -75.5547      22 -75.5509      23 -75.0451      24 -75.4864      25 -75.2936
      26 -79.3917      27 -76.0531      28 -79.2481      29 -74.9808      30 -79.3883
      31 -75.4893      32 -75.4806      33 -75.0661      34 -75.1377      35 -75.2947
      36 -79.2555      37 -79.8683      38 -80.5605      39 -80.0771      40 -79.9187
      41 -79.9403      42 -80.4479      43 -80.5891      44 -79.7272      45 -79.8109
      46 -80.8143      47 -79.8539      48 -80.3419      49 -42.5124      50 -42.6082
      51 -42.4688      52 -42.1096      53 -42.3238      54 -42.3514      55 -42.5018
      56 -42.4069      57 -42.2207      58 -99.4270      59-100.2561      60 -99.5163
      61 -68.5904      62 -68.4950      63 -68.5044      64 -68.5638      65 -68.9106
      66 -68.5032      67 -68.4870      68 -68.5319      69 -68.3544      70 -68.9009
      71 -68.6796      72 -68.4658
```

The point-charge model gives +0.493 eV for the images. Beyond 4.77 Å the 43 far atoms' potentials differ from the model's by −0.105 V, with a scatter of 0.086 V. So E_corr = 0.493 − (+2)(−0.105) = +0.704 eV.

E_defect − E_perfect = −1390.7971 − (−1349.2039) = −41.593 eV.

With the second sampling of k the same atoms gave this.

```
   1 F= -.13908102E+04 E0= -.13908102E+04  d E =-.293674E-35  mag=     8.0002
```

There the difference is −1390.8102 − (−1349.2134) = −41.597 eV. The error bar is √(0.004² + 0.173² + 0.027²), which is rounded to 0.18 eV.

Against the pure elements, with E_F = 0, E_f = −41.593 + (0.704) + (−19.718) − (−55.900) + (+2)(1.828) = −1.05 ± 0.18 eV. It becomes −1.05 + (−2.63) − (−3.39) = −0.29 eV when fixed by the rival phases.

##### Charge +1

VASP printed this energy after each step of the relaxation, in eV, and then these last iterations.

```
   1 F= -.13870743E+04 E0= -.13870743E+04  d E =-.934253E-14  mag=     9.0000
   1 F= -.13875146E+04 E0= -.13875146E+04  d E =-.138751E+04  mag=     9.0022
   2 F= -.13877667E+04 E0= -.13877667E+04  d E =-.138777E+04  mag=     8.9994
   3 F= -.13877842E+04 E0= -.13877842E+04  d E =-.138778E+04  mag=     9.0029
   4 F= -.13877966E+04 E0= -.13877966E+04  d E =-.138780E+04  mag=     8.9985
   5 F= -.13877991E+04 E0= -.13877991E+04  d E =-.138780E+04  mag=     8.9998
   6 F= -.13878011E+04 E0= -.13878011E+04  d E =-.138780E+04  mag=     9.0003
   7 F= -.13878014E+04 E0= -.13878014E+04  d E =-.138780E+04  mag=     9.0001
   1 F= -.13878019E+04 E0= -.13878019E+04  d E =-.638889E-25  mag=     9.0000

       N       E                     dE             d eps       ncg     rms          rms(c)
...
DAV:   2    -0.138782068269E+04    0.42503E-02   -0.94222E-02  1144   0.850E-01    0.781E-01
DAV:   3    -0.138781270434E+04    0.79784E-02   -0.55816E-03  1232   0.271E-01    0.596E-01
DAV:   4    -0.138780121959E+04    0.11485E-01   -0.29583E-02  1320   0.718E-01    0.183E-01
DAV:   5    -0.138780227967E+04   -0.10601E-02   -0.13437E-02  1184   0.287E-01    0.172E-01
DAV:   6    -0.138780197144E+04    0.30822E-03   -0.25147E-03  1336   0.154E-01    0.821E-02
DAV:   7    -0.138780192892E+04    0.42528E-04   -0.36867E-04   688   0.580E-02
   1 F= -.13878019E+04 E0= -.13878019E+04  d E =-.638889E-25  mag=     9.0000

  free  energy   TOTEN  =     -1387.80192892 eV
  energy  without entropy=    -1387.80192892  energy(sigma->0) =    -1387.80192892
```

It has 1 hole more than the nominal charges would give. It started from the perfect crystal's positions, with the bonds round one or two ions bent to hold the extra charge, slightly shaken. In 9 steps F fell by 0.73 eV, E0 ended at −1387.8019 eV, and the largest force ended at 0.023 eV/Å. The cell's moment is 9.00 μB, against 8.00 without the defect. The relaxation and the second sampling of k took 21 min of wall time on 16 CPU cores.

Its atoms are O 1 to 36, F 37 to 48, Cd 49 to 57, Pb 58 to 60 and Bi 61 to 72. These are the relaxed atoms nearest to the defect, and any others that moved far, with the moments that VASP found in their spheres.

| Atom | From the defect (Å) | Offset x, y, z (Å) | Moved (Å) | Moment (μB) |
|---|---|---|---|---|
| Pb59 (the defect's) | 0.00 | 0.00 0.00 0.00 | 0.03 | 0.24 |
| O23 | 2.19 | −1.07 0.13 1.90 | 0.06 | 0.22 |
| O11 | 2.29 | −1.60 0.89 −1.38 | 0.01 | 0.12 |
| F43 | 2.32 | 1.74 −1.52 0.22 | 0.06 | 0.06 |
| F44 | 2.33 | −1.25 −1.95 −0.26 | 0.05 | 0.04 |
| O32 | 2.37 | 1.21 0.39 −2.00 | 0.04 | 0.14 |
| F42 | 2.37 | 1.70 1.49 0.71 | 0.03 | 0.04 |
| Cd51 | 3.44 | −2.40 −1.70 1.79 | 0.12 | 0.00 |
| Cd52 | 3.49 | −2.79 −1.13 −1.77 | 0.07 | 0.00 |
| O8 | 3.49 | −0.94 3.35 0.30 | 0.02 | 0.81 |
| Pb58 | 3.52 | −0.53 0.85 −3.37 | 0.06 | 0.00 |
| Cd57 | 3.60 | 2.93 −1.15 −1.74 | 0.05 | 0.00 |
| O28 | 3.60 | 0.34 −2.68 2.38 | 0.03 | 0.79 |
| Bi66 | 3.67 | 2.29 2.29 −1.73 | 0.06 | 0.00 |

These pairs are much closer than any of their kind in the perfect crystal: Pb–Pb at 3.52 Å.

VASP's levels round the last filled one were these, in eV.

```
 spin component 1
 k-point     1 :       0.2300    0.2280   -0.1670
  band No.  band energies     occupation
    254       1.6764      1.00000
    255       1.7326      1.00000
    256       1.7864      1.00000
    257       1.8893      1.00000
    258       1.9278      1.00000
    259       2.7762      1.00000
    260       4.2135      0.00000
    261       4.3072      0.00000
    262       4.8128      0.00000
    263       4.9533      0.00000
    264       5.8995      0.00000
    265       5.9677      0.00000
 spin component 2
 k-point     1 :       0.2300    0.2280   -0.1670
  band No.  band energies     occupation
    245       1.6564      1.00000
    246       1.6834      1.00000
    247       1.7479      1.00000
    248       1.7945      1.00000
    249       1.9024      1.00000
    250       1.9350      1.00000
    251       3.4018      0.00000
    252       3.5662      0.00000
    253       3.5762      0.00000
    254       3.6868      0.00000
    255       3.7121      0.00000
    256       3.8331      0.00000
```

The mean potential at the atoms differs from the perfect cell's so that −0.158 eV is added to each, and the perfect cell's highest filled level, 1.755 eV, is taken away. The shares are from VASP's projections on the atoms.

| Spin | Band | Level (eV) | Filling | Atoms spanned | Largest shares |
|---|---|---|---|---|---|
| up | 259 | 0.86 | 1.00 | 6.7 | Pb59 30%, O23 15%, O32 11% |
| up | 260 | 2.30 | 0.00 | 16.3 | Bi65 15%, Bi71 10%, O16 6% |
| down | 250 | 0.02 | 1.00 | 28.9 | O33 7%, O17 6%, O20 6% |
| down | 251 | 1.49 | 0.00 | 8.3 | Pb59 26%, O23 17%, O32 11% |

VASP's potentials at the atoms were these, in eV.

```
       1 -75.5890       2 -75.1091       3 -75.6185       4 -75.4422       5 -74.8802
       6 -75.5340       7 -75.2971       8 -79.5220       9 -75.7405      10 -79.2996
      11 -75.2407      12 -79.5234      13 -75.3679      14 -75.4564      15 -75.0711
      16 -75.1487      17 -75.3068      18 -79.3019      19 -75.5817      20 -75.0922
      21 -75.6270      22 -75.4505      23 -75.4965      24 -75.5320      25 -75.2603
      26 -79.5319      27 -75.6714      28 -79.2239      29 -74.9561      30 -79.5221
      31 -75.3703      32 -75.7232      33 -75.0008      34 -75.0875      35 -75.3312
      36 -79.2286      37 -79.8581      38 -79.7358      39 -79.5808      40 -79.7155
      41 -79.9041      42 -80.5007      43 -80.2454      44 -80.2158      45 -79.9086
      46 -79.7589      47 -79.8997      48 -80.2739      49 -42.3354      50 -42.5123
      51 -42.6131      52 -42.2683      53 -42.1306      54 -42.3030      55 -42.5583
      56 -42.5273      57 -42.2251      58 -99.5801      59 -99.4728      60 -99.4818
      61 -68.5468      62 -68.5678      63 -68.4105      64 -68.7541      65 -68.7352
      66 -68.5977      67 -68.5462      68 -68.5828      69 -68.4122      70 -68.5639
      71 -68.7220      72 -68.6133
```

The point-charge model gives +0.123 eV for the images. Beyond 4.77 Å the 41 far atoms' potentials differ from the model's by −0.151 V, with a scatter of 0.060 V. So E_corr = 0.123 − (+1)(−0.151) = +0.274 eV.

E_defect − E_perfect = −1387.8019 − (−1349.2039) = −38.598 eV.

With the second sampling of k the same atoms gave this.

```
   1 F= -.13878121E+04 E0= -.13878121E+04  d E =-.128621E-11  mag=     9.0003
```

There the difference is −1387.8121 − (−1349.2134) = −38.599 eV. The error bar is √(0.001² + 0.060² + 0.001²), which is rounded to 0.06 eV.

Against the pure elements, with E_F = 0, E_f = −38.598 + (0.274) + (−19.718) − (−55.900) + (+1)(1.828) = −0.31 ± 0.06 eV. It becomes −0.31 + (−2.63) − (−3.39) = 0.44 eV when fixed by the rival phases.

##### Charge 0, from Cd3

VASP printed this energy after each step of the relaxation, in eV, and then these last iterations.

```
   1 F= -.13851854E+04 E0= -.13851854E+04  d E =-.103434E-22  mag=     8.0000
   1 F= -.13852491E+04 E0= -.13852491E+04  d E =-.138525E+04  mag=     8.0000
   2 F= -.13852737E+04 E0= -.13852737E+04  d E =-.138527E+04  mag=     8.0000
   3 F= -.13852833E+04 E0= -.13852833E+04  d E =-.138528E+04  mag=     8.0000
   4 F= -.13852881E+04 E0= -.13852881E+04  d E =-.138529E+04  mag=     8.0000
   5 F= -.13852892E+04 E0= -.13852892E+04  d E =-.138529E+04  mag=     8.0000
   6 F= -.13852899E+04 E0= -.13852899E+04  d E =-.138529E+04  mag=     8.0000
   7 F= -.13852903E+04 E0= -.13852903E+04  d E =-.138529E+04  mag=     8.0000
   1 F= -.13852907E+04 E0= -.13852907E+04  d E =-.102230E-34  mag=     8.0000
   1 F= -.13852801E+04 E0= -.13852801E+04  d E =-.832350E-11  mag=     8.0000
   1 F= -.13852908E+04 E0= -.13852908E+04  d E =-.325051E-37  mag=     8.0000
   1 F= -.13852912E+04 E0= -.13852912E+04  d E =-.249621E-34  mag=     8.0000

       N       E                     dE             d eps       ncg     rms          rms(c)
...
DAV:   4    -0.138530007502E+04    0.24178E-01   -0.36948E-02  1288   0.722E-01    0.561E-01
DAV:   5    -0.138529229967E+04    0.77754E-02   -0.31750E-02  1376   0.595E-01    0.246E-01
DAV:   6    -0.138529166906E+04    0.63061E-03   -0.90114E-03  1456   0.308E-01    0.178E-01
DAV:   7    -0.138529160871E+04    0.60347E-04   -0.22247E-03  1232   0.118E-01    0.170E-01
DAV:   8    -0.138529121725E+04    0.39146E-03   -0.18695E-03  1080   0.140E-01    0.808E-02
DAV:   9    -0.138529118073E+04    0.36523E-04   -0.42932E-04   768   0.678E-02
   1 F= -.13852912E+04 E0= -.13852912E+04  d E =-.249621E-34  mag=     8.0000

  free  energy   TOTEN  =     -1385.29118073 eV
  energy  without entropy=    -1385.29118073  energy(sigma->0) =    -1385.29118073
```

At this charge every ion could keep its nominal one. It started from PET-OMat's structure, slightly shaken. In 12 steps F fell by 0.11 eV, E0 ended at −1385.2912 eV, and the largest force ended at 0.048 eV/Å. The cell's moment is 8.00 μB, against 8.00 without the defect. The relaxation and the second sampling of k took 24 min of wall time on 16 CPU cores.

Its atoms are O 1 to 36, F 37 to 48, Cd 49 to 57, Pb 58 to 60 and Bi 61 to 72. These are the relaxed atoms nearest to the defect, and any others that moved far, with the moments that VASP found in their spheres.

| Atom | From the defect (Å) | Offset x, y, z (Å) | Moved (Å) | Moment (μB) |
|---|---|---|---|---|
| Pb59 (the defect's) | 0.00 | 0.00 0.00 0.00 | 0.19 | 0.01 |
| F43 | 2.32 | −1.68 0.37 −1.56 | 0.10 | 0.01 |
| F46 | 2.38 | −0.31 −2.11 1.05 | 0.36 | 0.00 |
| O5 | 2.41 | 1.21 2.07 0.18 | 0.08 | 0.01 |
| O27 | 2.48 | −1.17 1.58 1.51 | 0.02 | 0.01 |
| F38 | 2.50 | 1.12 −0.07 −2.23 | 0.31 | 0.00 |
| O10 | 2.93 | 2.67 −0.93 0.75 | 0.12 | 0.78 |
| O16 | 3.21 | 1.11 0.13 3.01 | 0.02 | 0.00 |
| O28 | 3.23 | −3.01 −0.93 0.71 | 0.08 | 0.78 |
| Cd53 | 3.42 | 2.25 1.91 −1.73 | 0.08 | 0.00 |
| O8 | 3.48 | 1.63 −2.79 −1.29 | 0.08 | 0.80 |
| O18 | 3.54 | 2.58 −1.91 1.49 | 0.11 | 0.83 |
| Cd50 | 3.64 | 2.35 1.85 2.07 | 0.02 | 0.00 |
| Bi70 | 3.64 | −0.33 3.52 0.85 | 0.02 | 0.00 |

VASP's levels round the last filled one were these, in eV.

```
 spin component 1
 k-point     1 :       0.2300    0.2280   -0.1670
  band No.  band energies     occupation
    254       1.7225      1.00000
    255       1.7842      1.00000
    256       1.8179      1.00000
    257       1.9358      1.00000
    258       1.9691      1.00000
    259       2.1541      1.00000
    260       4.2154      0.00000
    261       4.3062      0.00000
    262       4.8267      0.00000
    263       4.9721      0.00000
    264       5.9215      0.00000
    265       5.9672      0.00000
 spin component 2
 k-point     1 :       0.2300    0.2280   -0.1670
  band No.  band energies     occupation
    246       1.7242      1.00000
    247       1.7904      1.00000
    248       1.8160      1.00000
    249       1.9400      1.00000
    250       1.9658      1.00000
    251       2.1101      1.00000
    252       3.4347      0.00000
    253       3.4726      0.00000
    254       3.5421      0.00000
    255       3.6427      0.00000
    256       3.7163      0.00000
    257       3.7781      0.00000
```

The mean potential at the atoms differs from the perfect cell's so that −0.192 eV is added to each, and the perfect cell's highest filled level, 1.755 eV, is taken away. The shares are from VASP's projections on the atoms.

| Spin | Band | Level (eV) | Filling | Atoms spanned | Largest shares |
|---|---|---|---|---|---|
| up | 259 | 0.21 | 1.00 | 9.8 | O5 20%, Pb59 18%, F46 13% |
| up | 260 | 2.27 | 0.00 | 15.2 | Bi65 16%, Bi71 9%, O16 7% |
| down | 251 | 0.16 | 1.00 | 10 | O5 21%, Pb59 16%, F46 12% |
| down | 252 | 1.49 | 0.00 | 2.9 | O12 42%, O8 41%, O10 5% |

E_defect − E_perfect = −1385.2912 − (−1349.2039) = −36.087 eV.

With the second sampling of k the same atoms gave this.

```
   1 F= -.13852960E+04 E0= -.13852960E+04  d E =-.842208E-13  mag=     8.0002
```

There the difference is −1385.2960 − (−1349.2134) = −36.083 eV. The error bar is √(0.005² + 0.001²), which is rounded to 0.01 eV.

Against the pure elements, with E_F = 0, E_f = −36.087 + (−19.718) − (−55.900) = 0.09 ± 0.01 eV. It becomes 0.09 + (−2.63) − (−3.39) = 0.85 eV when fixed by the rival phases.

##### Charge 0, another start

VASP printed this energy after each step of the relaxation, in eV, and then these last iterations.

```
   1 F= -.13808857E+04 E0= -.13808846E+04  d E =-.222361E-02  mag=     6.0000
   1 F= -.13822647E+04 E0= -.13822634E+04  d E =-.138226E+04  mag=     6.0000
   2 F= -.13829743E+04 E0= -.13829689E+04  d E =-.138297E+04  mag=     6.6138
   3 F= -.13837322E+04 E0= -.13837286E+04  d E =-.138373E+04  mag=     7.6541
   4 F= -.13837356E+04 E0= -.13837356E+04  d E =-.138374E+04  mag=     8.0000
   5 F= -.13843939E+04 E0= -.13843939E+04  d E =-.138439E+04  mag=     8.0000
   6 F= -.13846537E+04 E0= -.13846537E+04  d E =-.138465E+04  mag=     8.0000
   7 F= -.13847611E+04 E0= -.13847611E+04  d E =-.138476E+04  mag=     8.0000
   8 F= -.13848092E+04 E0= -.13848092E+04  d E =-.138481E+04  mag=     8.0000
   9 F= -.13848362E+04 E0= -.13848362E+04  d E =-.138484E+04  mag=     8.0000
  10 F= -.13848492E+04 E0= -.13848492E+04  d E =-.138485E+04  mag=     8.0000
  11 F= -.13848569E+04 E0= -.13848569E+04  d E =-.138486E+04  mag=     8.0000
  12 F= -.13848638E+04 E0= -.13848638E+04  d E =-.138486E+04  mag=     8.0000
  13 F= -.13848708E+04 E0= -.13848708E+04  d E =-.138487E+04  mag=     8.0000
  14 F= -.13848765E+04 E0= -.13848765E+04  d E =-.138488E+04  mag=     8.0000
  15 F= -.13848782E+04 E0= -.13848782E+04  d E =-.138488E+04  mag=     8.0000
  16 F= -.13842255E+04 E0= -.13842255E+04  d E =-.138423E+04  mag=     8.0000
  17 F= -.13848738E+04 E0= -.13848738E+04  d E =-.138487E+04  mag=     8.0000
  18 F= -.13848856E+04 E0= -.13848856E+04  d E =-.138489E+04  mag=     8.0000
  19 F= -.13848894E+04 E0= -.13848894E+04  d E =-.138489E+04  mag=     8.0000
  20 F= -.13848912E+04 E0= -.13848912E+04  d E =-.138489E+04  mag=     8.0000
   1 F= -.13848931E+04 E0= -.13848931E+04  d E =-.212447E-18  mag=     8.0000

       N       E                     dE             d eps       ncg     rms          rms(c)
DAV:   1    -0.138489309432E+04   -0.13849E+04   -0.20055E-04   592   0.395E-02    0.128E-02
DAV:   2    -0.138489309870E+04   -0.43723E-05   -0.41445E-05   544   0.246E-02    0.138E-02
DAV:   3    -0.138489310123E+04   -0.25373E-05   -0.15320E-05   544   0.139E-02
   1 F= -.13848931E+04 E0= -.13848931E+04  d E =-.212447E-18  mag=     8.0000

  free  energy   TOTEN  =     -1384.89310123 eV
  energy  without entropy=    -1384.89310123  energy(sigma->0) =    -1384.89310123
```

At this charge every ion could keep its nominal one. It started from PET-MAD's structure, slightly shaken. In 22 steps F fell by 4.01 eV, E0 ended at −1384.8931 eV, and the largest force ended at 0.088 eV/Å. The cell's moment is 8.00 μB, against 8.00 without the defect. The relaxation and the second sampling of k took 90 min of wall time on 16 CPU cores.

Its atoms are O 1 to 36, F 37 to 48, Cd 49 to 57, Pb 58 to 60 and Bi 61 to 72. These are the relaxed atoms nearest to the defect, and any others that moved far, with the moments that VASP found in their spheres.

| Atom | From the defect (Å) | Offset x, y, z (Å) | Moved (Å) | Moment (μB) |
|---|---|---|---|---|
| Pb59 (the defect's) | 0.00 | 0.00 0.00 0.00 | 0.29 | 0.00 |
| O23 | 2.31 | −1.20 0.48 1.92 | 0.11 | 0.01 |
| F44 | 2.44 | −1.50 −1.91 −0.23 | 0.33 | 0.01 |
| O11 | 2.44 | −1.64 1.15 −1.40 | 0.05 | 0.01 |
| F42 | 2.47 | 1.73 1.65 0.63 | 0.14 | 0.00 |
| F43 | 2.48 | 1.86 −1.64 0.11 | 0.50 | 0.01 |
| O32 | 2.57 | 1.25 0.64 −2.16 | 0.21 | 0.00 |
| O28 | 3.34 | 0.24 −2.40 2.30 | 0.08 | 0.79 |
| Cd51 | 3.37 | −2.47 −1.40 1.83 | 0.14 | 0.00 |
| Cd52 | 3.44 | −2.83 −0.88 −1.74 | 0.03 | 0.00 |
| Cd57 | 3.54 | 2.92 −0.92 −1.78 | 0.12 | 0.00 |
| Pb58 | 3.58 | −0.56 1.08 −3.37 | 0.05 | 0.00 |
| O8 | 3.72 | −1.00 3.57 0.30 | 0.04 | 0.81 |
| Cd55 | 3.76 | 0.04 0.31 3.75 | 0.04 | 0.00 |

These pairs are much closer than any of their kind in the perfect crystal: Pb–Pb at 3.58 Å.

VASP's levels round the last filled one were these, in eV.

```
 spin component 1
 k-point     1 :       0.2300    0.2280   -0.1670
  band No.  band energies     occupation
    254       1.6724      1.00000
    255       1.7467      1.00000
    256       1.7817      1.00000
    257       1.9097      1.00000
    258       1.9510      1.00000
    259       2.4096      1.00000
    260       4.2173      0.00000
    261       4.3356      0.00000
    262       4.8421      0.00000
    263       4.9667      0.00000
    264       5.9446      0.00000
    265       5.9859      0.00000
 spin component 2
 k-point     1 :       0.2300    0.2280   -0.1670
  band No.  band energies     occupation
    246       1.6738      1.00000
    247       1.7487      1.00000
    248       1.7763      1.00000
    249       1.9130      1.00000
    250       1.9522      1.00000
    251       2.4156      1.00000
    252       3.4814      0.00000
    253       3.5674      0.00000
    254       3.6301      0.00000
    255       3.6602      0.00000
    256       3.7409      0.00000
    257       3.8239      0.00000
```

The mean potential at the atoms differs from the perfect cell's so that −0.187 eV is added to each, and the perfect cell's highest filled level, 1.755 eV, is taken away. The shares are from VASP's projections on the atoms.

| Spin | Band | Level (eV) | Filling | Atoms spanned | Largest shares |
|---|---|---|---|---|---|
| up | 259 | 0.47 | 1.00 | 7.5 | Pb59 25%, O23 20%, O32 13% |
| up | 260 | 2.28 | 0.00 | 13 | Bi65 19%, O16 8%, O22 8% |
| down | 251 | 0.47 | 1.00 | 7.6 | Pb59 25%, O23 19%, O32 13% |
| down | 252 | 1.54 | 0.00 | 4.4 | O12 32%, O8 32%, O30 8% |

E_defect − E_perfect = −1384.8931 − (−1349.2039) = −35.689 eV.

With the second sampling of k the same atoms gave this.

```
   1 F= -.13848998E+04 E0= -.13848998E+04  d E =-.245965E-31  mag=     8.0000
```

There the difference is −1384.8998 − (−1349.2134) = −35.686 eV. The error bar is √(0.003² + 0.007²), which is rounded to 0.01 eV.

Against the pure elements, with E_F = 0, E_f = −35.689 + (−19.718) − (−55.900) = 0.49 ± 0.01 eV. It becomes 0.49 + (−2.63) − (−3.39) = 1.25 eV when fixed by the rival phases. The first start shown for this charge has a formation energy lower by 0.398 eV, and that one counts.

##### Its transition levels

Its lowest states cross where E_F = (0.09 − (−1.05))/2 = 0.57 eV, from +2 to 0. This leaves out charge −1, for which no run reached a usable energy, and which could add a level or replace one.

#### The Pb-on-Bi antisite, on site Bi5

##### Charge +1

VASP printed this energy after each step of the relaxation, in eV, and then these last iterations.

```
   1 F= -.13456290E+04 E0= -.13456290E+04  d E =-.118996E-07  mag=    10.0001
   1 F= -.13466917E+04 E0= -.13466909E+04  d E =-.134669E+04  mag=     6.0020
   2 F= -.13471494E+04 E0= -.13471494E+04  d E =-.134715E+04  mag=     5.9945
   3 F= -.13472282E+04 E0= -.13472282E+04  d E =-.134723E+04  mag=     5.9985
   4 F= -.13473282E+04 E0= -.13473282E+04  d E =-.134733E+04  mag=     6.0009
   5 F= -.13473609E+04 E0= -.13473609E+04  d E =-.134736E+04  mag=     6.0075
   6 F= -.13473870E+04 E0= -.13473870E+04  d E =-.134739E+04  mag=     6.0001
   7 F= -.13474021E+04 E0= -.13474021E+04  d E =-.134740E+04  mag=     6.0002
   8 F= -.13474085E+04 E0= -.13474085E+04  d E =-.134741E+04  mag=     5.9998
   9 F= -.13474122E+04 E0= -.13474122E+04  d E =-.134741E+04  mag=     5.9998
  10 F= -.13474130E+04 E0= -.13474130E+04  d E =-.134741E+04  mag=     6.0011
  11 F= -.13474146E+04 E0= -.13474146E+04  d E =-.134741E+04  mag=     6.0013
  12 F= -.13474162E+04 E0= -.13474162E+04  d E =-.134742E+04  mag=     6.0000
   1 F= -.13474167E+04 E0= -.13474167E+04  d E =-.280291E-20  mag=     6.0000

       N       E                     dE             d eps       ncg     rms          rms(c)
...
DAV:   2    -0.134745218021E+04    0.22949E-01   -0.15350E-01  1184   0.112E+00    0.105E+00
DAV:   3    -0.134742675670E+04    0.25424E-01   -0.48653E-02  1272   0.673E-01    0.684E-01
DAV:   4    -0.134742352050E+04    0.32362E-02   -0.17212E-02  1304   0.326E-01    0.524E-01
DAV:   5    -0.134741623935E+04    0.72812E-02   -0.20096E-02  1256   0.457E-01    0.179E-01
DAV:   6    -0.134741658027E+04   -0.34092E-03   -0.78934E-03  1448   0.221E-01    0.125E-01
DAV:   7    -0.134741665670E+04   -0.76424E-04   -0.77419E-04   912   0.668E-02
   1 F= -.13474167E+04 E0= -.13474167E+04  d E =-.280291E-20  mag=     6.0000

  free  energy   TOTEN  =     -1347.41665670 eV
  energy  without entropy=    -1347.41665670  energy(sigma->0) =    -1347.41665670
```

It started from the perfect crystal's positions, with the bonds round one or two ions bent to hold the extra charge, slightly shaken. In 14 steps F fell by 1.79 eV, E0 ended at −1347.4167 eV, and the largest force ended at 0.059 eV/Å. The cell's moment is 6.00 μB, against 8.00 without the defect. The relaxation and the second sampling of k took 23 min of wall time on 16 CPU cores.

Its atoms are O 1 to 36, F 37 to 48, Cd 49 to 58, Pb 59 to 61 and Bi 62 to 72. These are the relaxed atoms nearest to the defect, and any others that moved far, with the moments that VASP found in their spheres.

| Atom | From the defect (Å) | Offset x, y, z (Å) | Moved (Å) | Moment (μB) |
|---|---|---|---|---|
| Pb61 (the defect's) | 0.00 | 0.00 0.00 0.00 | 0.05 | 0.01 |
| O19 | 2.14 | −1.91 0.64 0.74 | 0.09 | −0.01 |
| O34 | 2.15 | 1.53 −1.40 −0.59 | 0.13 | −0.09 |
| O13 | 2.18 | −1.16 −1.84 −0.02 | 0.14 | −0.04 |
| O24 | 2.19 | 1.14 0.22 1.86 | 0.13 | −0.06 |
| O4 | 2.22 | 1.17 1.79 −0.60 | 0.18 | −0.19 |
| O9 | 2.25 | −0.69 0.24 −2.13 | 0.08 | −0.01 |
| Cd50 | 3.20 | −2.78 0.37 −1.54 | 0.08 | 0.00 |
| Cd55 | 3.21 | 2.79 0.34 −1.55 | 0.08 | 0.00 |
| Bi70 | 3.36 | 0.24 −3.34 −0.25 | 0.13 | −0.09 |
| F45 | 3.37 | −1.58 2.68 −1.29 | 0.12 | 0.01 |
| Cd49 | 3.45 | −2.76 −1.41 1.51 | 0.05 | −0.01 |
| Bi65 | 3.48 | 0.17 2.12 −2.76 | 0.06 | −0.01 |
| Cd54 | 3.54 | 2.84 −1.45 1.53 | 0.09 | 0.00 |
| F47 | 5.72 | 2.00 −3.14 4.35 | 0.34 | −0.01 |

These pairs are much closer than any of their kind in the perfect crystal: Pb–Pb at 3.60 Å.

VASP's levels round the last filled one were these, in eV.

```
 spin component 1
 k-point     1 :       0.2300    0.2280   -0.1670
  band No.  band energies     occupation
    256       1.4215      1.00000
    257       1.4704      1.00000
    258       1.4882      1.00000
    259       1.5535      1.00000
    260       1.6378      1.00000
    261       1.7038      1.00000
    262       1.9904      0.00000
    263       2.1542      0.00000
    264       4.0057      0.00000
    265       4.3868      0.00000
    266       4.6660      0.00000
    267       4.8711      0.00000
 spin component 2
 k-point     1 :       0.2300    0.2280   -0.1670
  band No.  band energies     occupation
    250       1.4177      1.00000
    251       1.4429      1.00000
    252       1.5247      1.00000
    253       1.5663      1.00000
    254       1.6689      1.00000
    255       1.7239      1.00000
    256       3.3525      0.00000
    257       3.4017      0.00000
    258       3.4936      0.00000
    259       3.5423      0.00000
    260       3.7262      0.00000
    261       3.7527      0.00000
```

The mean potential at the atoms differs from the perfect cell's so that +0.051 eV is added to each, and the perfect cell's highest filled level, 1.755 eV, is taken away. The shares are from VASP's projections on the atoms.

| Spin | Band | Level (eV) | Filling | Atoms spanned | Largest shares |
|---|---|---|---|---|---|
| up | 261 | 0.00 | 1.00 | 29.5 | O20 6%, Bi69 6%, O33 6% |
| up | 262 | 0.29 | 0.00 | 14.2 | O2 14%, Bi70 13%, O25 9% |
| up | 263 | 0.45 | 0.00 | 12 | Bi63 16%, O4 15%, O2 13% |
| down | 255 | 0.02 | 1.00 | 25.1 | Bi63 9%, O4 8%, O7 7% |
| down | 256 | 1.65 | 0.00 | 2.9 | O12 42%, O8 41%, O10 4% |

The orbital that holds the hole, or part of it, spans 14.2 atoms and lies near the valence band's edge, so the hole has gone to the band. From this start the defect doesn't localise that carrier, so this isn't counted as a charge state of its own. The carrier is taken as free, which leaves out any weaker binding.

##### Charge 0

VASP printed this energy after each step of the relaxation, in eV, and then these last iterations.

```
   1 F= -.13442227E+04 E0= -.13442227E+04  d E =-.844785E-16  mag=     9.0000
   1 F= -.13448887E+04 E0= -.13448887E+04  d E =-.134489E+04  mag=     6.9998
   2 F= -.13453793E+04 E0= -.13453775E+04  d E =-.134538E+04  mag=     7.0008
   3 F= -.13454028E+04 E0= -.13454013E+04  d E =-.134540E+04  mag=     6.9994
   4 F= -.13454479E+04 E0= -.13454478E+04  d E =-.134545E+04  mag=     6.9994
   5 F= -.13454650E+04 E0= -.13454650E+04  d E =-.134547E+04  mag=     6.9999
   6 F= -.13454791E+04 E0= -.13454791E+04  d E =-.134548E+04  mag=     7.0002
   7 F= -.13454836E+04 E0= -.13454836E+04  d E =-.134548E+04  mag=     6.9998
   8 F= -.13454867E+04 E0= -.13454867E+04  d E =-.134549E+04  mag=     6.9998
   9 F= -.13454875E+04 E0= -.13454875E+04  d E =-.134549E+04  mag=     7.0002
  10 F= -.13454886E+04 E0= -.13454886E+04  d E =-.134549E+04  mag=     7.0001
  11 F= -.13454910E+04 E0= -.13454910E+04  d E =-.134549E+04  mag=     6.9998
  12 F= -.13454913E+04 E0= -.13454913E+04  d E =-.134549E+04  mag=     7.0000
  13 F= -.13454919E+04 E0= -.13454919E+04  d E =-.134549E+04  mag=     7.0001
  14 F= -.13454933E+04 E0= -.13454933E+04  d E =-.134549E+04  mag=     7.0000
  15 F= -.13454932E+04 E0= -.13454932E+04  d E =-.134549E+04  mag=     6.9999
  16 F= -.13454946E+04 E0= -.13454946E+04  d E =-.134549E+04  mag=     7.0000
   1 F= -.13454953E+04 E0= -.13454953E+04  d E =-.541526E-11  mag=     7.0000
   1 F= -.13452170E+04 E0= -.13452170E+04  d E =-.230723E-11  mag=     7.0017
   1 F= -.13454950E+04 E0= -.13454950E+04  d E =-.603262E-12  mag=     7.0000

       N       E                     dE             d eps       ncg     rms          rms(c)
...
DAV:  11    -0.134549572716E+04    0.18201E-02   -0.44112E-02  1408   0.654E-01    0.348E-01
DAV:  12    -0.134549570650E+04    0.20657E-04   -0.59798E-03  1232   0.237E-01    0.250E-01
DAV:  13    -0.134549532975E+04    0.37675E-03   -0.75313E-03  1224   0.292E-01    0.154E-01
DAV:  14    -0.134549503075E+04    0.29900E-03   -0.17056E-03  1368   0.178E-01    0.117E-01
DAV:  15    -0.134549502358E+04    0.71699E-05   -0.30381E-03  1168   0.164E-01    0.794E-02
DAV:  16    -0.134549503633E+04   -0.12755E-04   -0.34526E-04   808   0.778E-02
   1 F= -.13454950E+04 E0= -.13454950E+04  d E =-.603262E-12  mag=     7.0000

  free  energy   TOTEN  =     -1345.49503633 eV
  energy  without entropy=    -1345.49503633  energy(sigma->0) =    -1345.49503633
```

It has 3 holes more than the nominal charges would give. It started from PET-MAD's structure, with the bonds round one or two ions bent to hold the extra charge, slightly shaken. In 20 steps F fell by 1.27 eV, E0 ended at −1345.4950 eV, and the largest force ended at 0.042 eV/Å. The cell's moment is 7.00 μB, against 8.00 without the defect. The relaxation and the second sampling of k took 46 min of wall time on 16 CPU cores.

Its atoms are O 1 to 36, F 37 to 48, Cd 49 to 58, Pb 59 to 61 and Bi 62 to 72. These are the relaxed atoms nearest to the defect, and any others that moved far, with the moments that VASP found in their spheres.

| Atom | From the defect (Å) | Offset x, y, z (Å) | Moved (Å) | Moment (μB) |
|---|---|---|---|---|
| Pb61 (the defect's) | 0.00 | 0.00 0.00 0.00 | 0.02 | 0.00 |
| O19 | 2.15 | −1.92 0.64 0.73 | 0.07 | −0.01 |
| O4 | 2.17 | 1.13 1.71 −0.72 | 0.09 | −0.01 |
| O34 | 2.17 | 1.55 −1.41 −0.56 | 0.12 | −0.11 |
| O24 | 2.18 | 1.11 0.23 1.86 | 0.10 | −0.02 |
| O13 | 2.18 | −1.12 −1.87 0.06 | 0.09 | −0.04 |
| O9 | 2.28 | −0.74 0.19 −2.15 | 0.07 | 0.01 |
| Cd55 | 3.20 | 2.79 0.30 −1.54 | 0.10 | 0.00 |
| Cd50 | 3.21 | −2.79 0.40 −1.53 | 0.03 | 0.00 |
| F45 | 3.34 | −1.58 2.67 −1.23 | 0.14 | 0.01 |
| Bi70 | 3.36 | 0.33 −3.34 −0.16 | 0.08 | −0.10 |
| Bi65 | 3.43 | 0.17 2.06 −2.73 | 0.05 | 0.00 |
| Cd49 | 3.44 | −2.74 −1.37 1.56 | 0.01 | 0.00 |
| Cd54 | 3.55 | 2.86 −1.39 1.58 | 0.02 | 0.00 |

These pairs are much closer than any of their kind in the perfect crystal: Pb–Pb at 3.62 Å.

VASP's levels round the last filled one were these, in eV.

```
 spin component 1
 k-point     1 :       0.2300    0.2280   -0.1670
  band No.  band energies     occupation
    257       1.4946      1.00000
    258       1.5188      1.00000
    259       1.5708      1.00000
    260       1.6483      1.00000
    261       1.7031      1.00000
    262       1.8138      1.00000
    263       2.0350      0.00000
    264       3.9968      0.00000
    265       4.4965      0.00000
    266       4.7334      0.00000
    267       4.9721      0.00000
    268       5.7086      0.00000
 spin component 2
 k-point     1 :       0.2300    0.2280   -0.1670
  band No.  band energies     occupation
    250       1.4778      1.00000
    251       1.5044      1.00000
    252       1.5838      1.00000
    253       1.6221      1.00000
    254       1.7121      1.00000
    255       1.7795      1.00000
    256       3.2981      0.00000
    257       3.3283      0.00000
    258       3.4381      0.00000
    259       3.4705      0.00000
    260       3.6565      0.00000
    261       3.6728      0.00000
```

The mean potential at the atoms differs from the perfect cell's so that +0.011 eV is added to each, and the perfect cell's highest filled level, 1.755 eV, is taken away. The shares are from VASP's projections on the atoms.

| Spin | Band | Level (eV) | Filling | Atoms spanned | Largest shares |
|---|---|---|---|---|---|
| up | 262 | 0.07 | 1.00 | 22.9 | O4 11%, O7 8%, Bi63 7% |
| up | 263 | 0.29 | 0.00 | 12.1 | Bi70 16%, O2 15%, O34 10% |
| down | 255 | 0.04 | 1.00 | 22.8 | O4 11%, O7 8%, O17 7% |
| down | 256 | 1.55 | 0.00 | 3.1 | O12 41%, O8 39%, O10 5% |

E_defect − E_perfect = −1345.4950 − (−1349.2039) = 3.709 eV.

With the second sampling of k the same atoms gave this.

```
   1 F= -.13454885E+04 E0= -.13454885E+04  d E =-.335426E-11  mag=     7.0002
```

There the difference is −1345.4885 − (−1349.2134) = 3.725 eV. The error bar is √(0.016² + 0.001²), which is rounded to 0.02 eV.

Against the pure elements, with E_F = 0, E_f = 3.709 + (−58.217) − (−55.900) = 1.39 ± 0.02 eV. It becomes 1.39 + (−3.70) − (−3.39) = 1.09 eV when fixed by the rival phases.

##### Charge −1

VASP printed this energy after each step of the relaxation, in eV, and then these last iterations.

```
   1 F= -.13418643E+04 E0= -.13418643E+04  d E =-.490408E-16  mag=     7.9987
   1 F= -.13430192E+04 E0= -.13430192E+04  d E =-.134302E+04  mag=     4.0002
   2 F= -.13435143E+04 E0= -.13435143E+04  d E =-.134351E+04  mag=     3.9995
   3 F= -.13435642E+04 E0= -.13435642E+04  d E =-.134356E+04  mag=     3.9998
   4 F= -.13435879E+04 E0= -.13435879E+04  d E =-.134359E+04  mag=     4.0003
   5 F= -.13435957E+04 E0= -.13435957E+04  d E =-.134360E+04  mag=     4.0003
   6 F= -.13435998E+04 E0= -.13435998E+04  d E =-.134360E+04  mag=     3.9999
   7 F= -.13436017E+04 E0= -.13436017E+04  d E =-.134360E+04  mag=     4.0002
   8 F= -.13436026E+04 E0= -.13436026E+04  d E =-.134360E+04  mag=     4.0001
   9 F= -.13436032E+04 E0= -.13436032E+04  d E =-.134360E+04  mag=     3.9997
  10 F= -.13436043E+04 E0= -.13436043E+04  d E =-.134360E+04  mag=     4.0000
  11 F= -.13436045E+04 E0= -.13436045E+04  d E =-.134360E+04  mag=     3.9999
  12 F= -.13436048E+04 E0= -.13436048E+04  d E =-.134360E+04  mag=     4.0000
  13 F= -.13436054E+04 E0= -.13436054E+04  d E =-.134361E+04  mag=     4.0000
   1 F= -.13436059E+04 E0= -.13436059E+04  d E =-.481082E-11  mag=     4.0000

       N       E                     dE             d eps       ncg     rms          rms(c)
DAV:   1    -0.134362812135E+04   -0.13436E+04   -0.13033E+00  1120   0.289E+00    0.841E-01
DAV:   2    -0.134362160531E+04    0.65160E-02   -0.64640E-02  1160   0.636E-01    0.706E-01
DAV:   3    -0.134361089827E+04    0.10707E-01   -0.92550E-03  1168   0.315E-01    0.442E-01
DAV:   4    -0.134360620789E+04    0.46904E-02   -0.11763E-02  1208   0.311E-01    0.205E-01
DAV:   5    -0.134360584527E+04    0.36262E-03   -0.53241E-03  1344   0.192E-01    0.105E-01
DAV:   6    -0.134360592702E+04   -0.81756E-04   -0.59922E-04   832   0.712E-02
   1 F= -.13436059E+04 E0= -.13436059E+04  d E =-.481082E-11  mag=     4.0000

  free  energy   TOTEN  =     -1343.60592702 eV
  energy  without entropy=    -1343.60592702  energy(sigma->0) =    -1343.60592702
```

It has 2 holes more than the nominal charges would give. It started from the perfect crystal's positions, with the bonds round one or two ions bent to hold the extra charge, slightly shaken. In 15 steps F fell by 1.74 eV, E0 ended at −1343.6059 eV, and the largest force ended at 0.078 eV/Å. The cell's moment is 4.00 μB, against 8.00 without the defect. The relaxation and the second sampling of k took 35 min of wall time on 16 CPU cores.

Its atoms are O 1 to 36, F 37 to 48, Cd 49 to 58, Pb 59 to 61 and Bi 62 to 72. These are the relaxed atoms nearest to the defect, and any others that moved far, with the moments that VASP found in their spheres.

| Atom | From the defect (Å) | Offset x, y, z (Å) | Moved (Å) | Moment (μB) |
|---|---|---|---|---|
| Pb61 (the defect's) | 0.00 | 0.00 0.00 0.00 | 0.04 | 0.00 |
| O34 | 2.15 | 1.57 −1.36 −0.56 | 0.06 | 0.00 |
| O19 | 2.16 | −1.94 0.63 0.71 | 0.06 | 0.00 |
| O13 | 2.17 | −1.09 −1.87 0.04 | 0.06 | 0.00 |
| O24 | 2.17 | 1.08 0.24 1.87 | 0.11 | 0.00 |
| O4 | 2.17 | 1.08 1.74 −0.74 | 0.08 | 0.00 |
| O9 | 2.31 | −0.75 0.18 −2.17 | 0.08 | 0.01 |
| Cd55 | 3.19 | 2.77 0.34 −1.54 | 0.05 | 0.00 |
| Cd50 | 3.21 | −2.80 0.35 −1.54 | 0.05 | 0.00 |
| Bi70 | 3.38 | 0.37 −3.35 −0.17 | 0.08 | 0.00 |
| F45 | 3.38 | −1.63 2.67 −1.28 | 0.11 | −0.01 |
| Cd49 | 3.44 | −2.73 −1.42 1.53 | 0.05 | 0.00 |
| Bi65 | 3.44 | 0.14 2.05 −2.76 | 0.03 | 0.00 |
| Cd54 | 3.50 | 2.82 −1.37 1.55 | 0.04 | 0.00 |

On the way, 2 of the magnetic ions' moments turned over, so this energy also has that change of spin order in it.

These pairs are much closer than any of their kind in the perfect crystal: Pb–Pb at 3.61 Å.

VASP's levels round the last filled one were these, in eV.

```
 spin component 1
 k-point     1 :       0.2300    0.2280   -0.1670
  band No.  band energies     occupation
    256       1.5381      1.00000
    257       1.5766      1.00000
    258       1.6496      1.00000
    259       1.7061      1.00000
    260       1.8105      1.00000
    261       1.8238      1.00000
    262       3.5948      0.00000
    263       3.6313      0.00000
    264       4.0635      0.00000
    265       4.5588      0.00000
    266       4.7430      0.00000
    267       5.0674      0.00000
 spin component 2
 k-point     1 :       0.2300    0.2280   -0.1670
  band No.  band energies     occupation
    252       1.5329      1.00000
    253       1.5755      1.00000
    254       1.6548      1.00000
    255       1.7028      1.00000
    256       1.8145      1.00000
    257       1.8264      1.00000
    258       3.2311      0.00000
    259       3.2844      0.00000
    260       3.3759      0.00000
    261       3.3916      0.00000
    262       3.5849      0.00000
    263       3.6795      0.00000
```

The mean potential at the atoms differs from the perfect cell's so that −0.023 eV is added to each, and the perfect cell's highest filled level, 1.755 eV, is taken away. The shares are from VASP's projections on the atoms.

| Spin | Band | Level (eV) | Filling | Atoms spanned | Largest shares |
|---|---|---|---|---|---|
| up | 261 | 0.05 | 1.00 | 27.5 | O2 8%, O25 7%, O15 6% |
| up | 262 | 1.82 | 0.00 | 2.2 | O36 50%, O28 45% |
| down | 257 | 0.05 | 1.00 | 27.4 | O25 8%, O2 7%, O15 6% |
| down | 258 | 1.45 | 0.00 | 3 | O12 41%, O8 39%, O10 5% |

VASP's potentials at the atoms were these, in eV.

```
       1 -75.7946       2 -75.1377       3 -75.7670       4 -75.2999       5 -75.0740
       6 -75.7144       7 -75.4782       8 -79.8566       9 -75.5928      10 -79.5590
      11 -75.1694      12 -79.8487      13 -75.1763      14 -75.6441      15 -75.1952
      16 -75.2853      17 -75.4387      18 -79.5646      19 -75.5137      20 -75.3179
      21 -75.7273      22 -75.6181      23 -75.1027      24 -75.4561      25 -75.3841
      26 -79.8394      27 -75.8866      28 -79.5492      29 -75.1777      30 -79.8355
      31 -75.5674      32 -75.6730      33 -75.2197      34 -74.9510      35 -75.4289
      36 -79.5644      37 -80.0715      38 -80.0376      39 -79.7711      40 -79.8792
      41 -80.1394      42 -80.4872      43 -80.0923      44 -80.0256      45 -79.7581
      46 -79.8841      47 -80.0339      48 -80.3523      49 -42.5374      50 -42.6823
      51 -42.7116      52 -42.4600      53 -42.4531      54 -42.5037      55 -42.6745
      56 -42.7488      57 -42.4618      58 -42.4725      59 -99.7167      60 -99.7532
      61 -99.6017      62 -68.8114      63 -68.7914      64 -68.6769      65 -68.6438
      66 -68.9834      67 -68.8072      68 -68.7139      69 -68.7247      70 -68.4645
      71 -68.8298      72 -68.7785
```

The point-charge model gives +0.123 eV for the images. Beyond 4.77 Å the 42 far atoms' potentials differ from the model's by −0.016 V, with a scatter of 0.044 V. So E_corr = 0.123 − (−1)(−0.016) = +0.107 eV.

E_defect − E_perfect = −1343.6059 − (−1349.2039) = 5.598 eV.

With the second sampling of k the same atoms gave this.

```
   1 F= -.13436119E+04 E0= -.13436119E+04  d E =-.168406E-29  mag=     4.0002
```

There the difference is −1343.6119 − (−1349.2134) = 5.601 eV. The error bar is √(0.003² + 0.044² + 0.006²), which is rounded to 0.05 eV.

Against the pure elements, with E_F = 0, E_f = 5.598 + (0.107) + (−58.217) − (−55.900) + (−1)(1.828) = 1.56 ± 0.05 eV. It becomes 1.56 + (−3.70) − (−3.39) = 1.25 eV when fixed by the rival phases.

##### Charge −2

VASP printed this energy after each step of the relaxation, in eV, and then these last iterations.

```
   1 F= -.13390084E+04 E0= -.13390031E+04  d E =-.106136E-01  mag=     7.0000
   1 F= -.13395715E+04 E0= -.13395664E+04  d E =-.133957E+04  mag=     7.0000
   2 F= -.13399584E+04 E0= -.13399532E+04  d E =-.133996E+04  mag=     7.0000
   3 F= -.13399421E+04 E0= -.13399369E+04  d E =-.133994E+04  mag=     7.0000
   4 F= -.13401583E+04 E0= -.13401531E+04  d E =-.134016E+04  mag=     7.0000
   5 F= -.13401882E+04 E0= -.13401830E+04  d E =-.134019E+04  mag=     7.0000
   6 F= -.13401988E+04 E0= -.13401936E+04  d E =-.134020E+04  mag=     7.0000
   7 F= -.13402168E+04 E0= -.13402116E+04  d E =-.134022E+04  mag=     7.0000
   8 F= -.13401670E+04 E0= -.13401621E+04  d E =-.134017E+04  mag=     7.0000
   9 F= -.13402241E+04 E0= -.13402192E+04  d E =-.134022E+04  mag=     7.0000
  10 F= -.13402310E+04 E0= -.13402262E+04  d E =-.134023E+04  mag=     7.0000
  11 F= -.13402375E+04 E0= -.13402333E+04  d E =-.134024E+04  mag=     7.0000
  12 F= -.13402431E+04 E0= -.13402389E+04  d E =-.134024E+04  mag=     7.0000
  13 F= -.13402474E+04 E0= -.13402434E+04  d E =-.134025E+04  mag=     7.0000
  14 F= -.13399194E+04 E0= -.13399179E+04  d E =-.133992E+04  mag=     7.0000
  15 F= -.13402436E+04 E0= -.13402416E+04  d E =-.134024E+04  mag=     7.0000
  16 F= -.13401284E+04 E0= -.13401274E+04  d E =-.134013E+04  mag=     7.0000
  17 F= -.13402382E+04 E0= -.13402367E+04  d E =-.134024E+04  mag=     7.0000
  18 F= -.13401879E+04 E0= -.13401872E+04  d E =-.134019E+04  mag=     7.0000
  19 F= -.13402393E+04 E0= -.13402383E+04  d E =-.134024E+04  mag=     7.0000
   1 F= -.13402432E+04 E0= -.13402421E+04  d E =-.219255E-02  mag=     7.0000

       N       E                     dE             d eps       ncg     rms          rms(c)
DAV:   1    -0.134024313225E+04   -0.13402E+04   -0.81039E-04   656   0.519E-02    0.138E-01
DAV:   2    -0.134024316957E+04   -0.37317E-04   -0.14911E-04   576   0.378E-02    0.231E-01
DAV:   3    -0.134024316969E+04   -0.12446E-06   -0.80397E-05   576   0.249E-02
   1 F= -.13402432E+04 E0= -.13402421E+04  d E =-.219255E-02  mag=     7.0000

  free  energy   TOTEN  =     -1340.24316969 eV
  energy  without entropy=    -1340.24097714  energy(sigma->0) =    -1340.24207342
```

It started from the perfect crystal's positions, with the bonds round one or two ions bent to hold the extra charge, slightly shaken. In 21 steps F fell by 1.23 eV, E0 ended at −1340.2421 eV, and the largest force ended at 0.255 eV/Å. The cell's moment is 7.00 μB, against 8.00 without the defect. The relaxation and the second sampling of k took 109 min of wall time on 16 CPU cores.

Its atoms are O 1 to 36, F 37 to 48, Cd 49 to 58, Pb 59 to 61 and Bi 62 to 72. These are the relaxed atoms nearest to the defect, and any others that moved far, with the moments that VASP found in their spheres.

| Atom | From the defect (Å) | Offset x, y, z (Å) | Moved (Å) | Moment (μB) |
|---|---|---|---|---|
| Pb61 (the defect's) | 0.00 | 0.00 0.00 0.00 | 0.12 | 0.00 |
| O19 | 2.15 | −1.93 0.62 0.73 | 0.07 | 0.00 |
| O34 | 2.15 | 1.57 −1.36 −0.57 | 0.10 | 0.00 |
| O13 | 2.17 | −1.10 −1.87 0.01 | 0.08 | 0.00 |
| O24 | 2.17 | 1.06 0.21 1.88 | 0.17 | 0.00 |
| O4 | 2.18 | 1.10 1.73 −0.74 | 0.16 | 0.00 |
| O9 | 2.30 | −0.77 0.20 −2.16 | 0.13 | 0.01 |
| Cd55 | 3.19 | 2.77 0.33 −1.54 | 0.06 | 0.00 |
| Cd50 | 3.21 | −2.81 0.27 −1.53 | 0.12 | 0.00 |
| Bi70 | 3.38 | 0.34 −3.36 −0.17 | 0.13 | 0.00 |
| F45 | 3.40 | −1.62 2.74 −1.19 | 0.28 | 0.00 |
| Bi65 | 3.45 | 0.14 2.07 −2.76 | 0.11 | 0.00 |
| Cd49 | 3.45 | −2.74 −1.45 1.52 | 0.09 | 0.00 |
| Cd54 | 3.50 | 2.81 −1.39 1.55 | 0.07 | 0.00 |
| O36 | 5.15 | 2.82 −3.47 −2.55 | 0.33 | 0.82 |
| O8 | 6.24 | 1.37 3.47 −5.01 | 0.36 | 0.64 |
| O26 | 7.04 | 1.77 −4.50 −5.12 | 0.36 | 0.65 |
| O12 | 7.26 | 2.36 3.93 −5.64 | 0.32 | 0.68 |
| O30 | 7.61 | 2.72 −4.05 −5.83 | 0.42 | 0.67 |

These pairs are much closer than any of their kind in the perfect crystal: Pb–Pb at 3.61 Å.

VASP's levels round the last filled one were these, in eV.

```
 spin component 1
 k-point     1 :       0.2300    0.2280   -0.1670
  band No.  band energies     occupation
    258       1.5568      1.00000
    259       1.5856      1.00000
    260       1.6904      1.00000
    261       1.7211      1.00000
    262       1.7556      1.00000
    263       1.8128      1.00000
    264       3.9591      0.00000
    265       4.4803      0.00000
    266       4.6373      0.00000
    267       4.9673      0.00000
    268       5.6894      0.00000
    269       5.7999      0.00000
 spin component 2
 k-point     1 :       0.2300    0.2280   -0.1670
  band No.  band energies     occupation
    251       1.5061      1.00000
    252       1.5754      1.00000
    253       1.6168      1.00000
    254       1.7503      1.00000
    255       1.7658      1.00000
    256       3.3483      0.96486
    257       3.3995      0.03514
    258       3.7517      0.00000
    259       3.7696      0.00000
    260       3.8042      0.00000
    261       3.8281      0.00000
    262       3.9666      0.00000
```

The mean potential at the atoms differs from the perfect cell's so that −0.073 eV is added to each, and the perfect cell's highest filled level, 1.755 eV, is taken away. The shares are from VASP's projections on the atoms.

| Spin | Band | Level (eV) | Filling | Atoms spanned | Largest shares |
|---|---|---|---|---|---|
| up | 263 | −0.01 | 1.00 | 14.5 | O30 15%, O26 14%, Bi68 7% |
| up | 264 | 2.13 | 0.00 | 8.6 | Bi66 25%, O22 11%, O16 10% |
| down | 256 | 1.52 | 0.96 | 7 | O12 19%, O30 19%, O8 18% |
| down | 257 | 1.57 | 0.04 | 7.3 | O30 21%, O26 19%, O12 15% |

The defect, or an ion beside it, has given up one or more of the electrons that its nominal charge would keep. The orbital that holds the electron, or part of it, spans 7 atoms and lies near the conduction band's edge, so the electron has gone to the band. From this start the defect doesn't localise that carrier, so this isn't counted as a charge state of its own. The carrier is taken as free, which leaves out any weaker binding.

##### Charge −3

VASP printed this energy after each step of the relaxation, in eV, and then these last iterations.

```
   1 F= -.13355835E+04 E0= -.13355780E+04  d E =-.108161E-01  mag=     6.0000
   1 F= -.13363431E+04 E0= -.13363381E+04  d E =-.133634E+04  mag=     6.0000
   2 F= -.13365922E+04 E0= -.13365860E+04  d E =-.133659E+04  mag=     6.1880
   3 F= -.13343862E+04 E0= -.13343853E+04  d E =-.133439E+04  mag=     7.9727
   4 F= -.13364873E+04 E0= -.13364817E+04  d E =-.133649E+04  mag=     7.1872
   5 F= -.13366384E+04 E0= -.13366328E+04  d E =-.133664E+04  mag=     6.6765
   6 F= -.13366668E+04 E0= -.13366613E+04  d E =-.133667E+04  mag=     6.8196
   7 F= -.13366955E+04 E0= -.13366902E+04  d E =-.133670E+04  mag=     6.7074
   8 F= -.13359336E+04 E0= -.13359293E+04  d E =-.133593E+04  mag=     6.3176
   9 F= -.13365111E+04 E0= -.13365058E+04  d E =-.133651E+04  mag=     6.7345
  10 F= -.13366869E+04 E0= -.13366820E+04  d E =-.133669E+04  mag=     6.6050
  11 F= -.13366032E+04 E0= -.13365977E+04  d E =-.133660E+04  mag=     6.8502
  12 F= -.13360680E+04 E0= -.13360628E+04  d E =-.133607E+04  mag=     6.6463
  13 F= -.13366058E+04 E0= -.13366004E+04  d E =-.133661E+04  mag=     6.7555
  14 F= -.13365713E+04 E0= -.13365657E+04  d E =-.133657E+04  mag=     6.8574
   1 F= -.13366192E+04 E0= -.13366164E+04  d E =-.551955E-02  mag=     6.8027
   1 F= -.13367154E+04 E0= -.13367097E+04  d E =-.112773E-01  mag=     6.7856

       N       E                     dE             d eps       ncg     rms          rms(c)
DAV:   1    -0.133671378721E+04   -0.13367E+04   -0.20366E-02   792   0.128E-01    0.120E+00
DAV:   2    -0.133671585470E+04   -0.20675E-02   -0.73088E-03   664   0.114E-01    0.164E+00
DAV:   3    -0.133671537441E+04    0.48029E-03   -0.68498E-04   624   0.773E-02
   1 F= -.13367154E+04 E0= -.13367097E+04  d E =-.112773E-01  mag=     6.7856

  free  energy   TOTEN  =     -1336.71537441 eV
  energy  without entropy=    -1336.70409713  energy(sigma->0) =    -1336.70973577
```

It started from the perfect crystal's positions, slightly shaken. In 17 steps F fell by 1.13 eV, E0 ended at −1336.7097 eV, and the largest force ended at 0.382 eV/Å. The cell's moment is 6.97 μB, against 8.00 without the defect. The relaxation and the second sampling of k took 185 min of wall time on 16 CPU cores.

Its atoms are O 1 to 36, F 37 to 48, Cd 49 to 58, Pb 59 to 61 and Bi 62 to 72. These are the relaxed atoms nearest to the defect, and any others that moved far, with the moments that VASP found in their spheres.

| Atom | From the defect (Å) | Offset x, y, z (Å) | Moved (Å) | Moment (μB) |
|---|---|---|---|---|
| Pb61 (the defect's) | 0.00 | 0.00 0.00 0.00 | 0.02 | 0.00 |
| O34 | 2.13 | 1.55 −1.35 −0.58 | 0.06 | 0.00 |
| O19 | 2.15 | −1.91 0.66 0.73 | 0.05 | 0.00 |
| O24 | 2.17 | 1.03 0.23 1.89 | 0.08 | 0.00 |
| O13 | 2.17 | −1.09 −1.87 0.09 | 0.05 | 0.00 |
| O4 | 2.17 | 1.10 1.73 −0.72 | 0.07 | 0.00 |
| O9 | 2.29 | −0.75 0.19 −2.15 | 0.07 | 0.01 |
| Cd55 | 3.21 | 2.83 0.35 −1.49 | 0.09 | 0.00 |
| Cd50 | 3.22 | −2.82 0.35 −1.51 | 0.07 | 0.00 |
| F45 | 3.36 | −1.58 2.66 −1.31 | 0.09 | 0.01 |
| Bi70 | 3.40 | 0.36 −3.38 −0.17 | 0.02 | 0.00 |
| Bi65 | 3.42 | 0.17 2.08 −2.71 | 0.07 | 0.00 |
| Cd49 | 3.45 | −2.76 −1.37 1.54 | 0.02 | 0.00 |
| Cd54 | 3.50 | 2.83 −1.38 1.53 | 0.03 | 0.00 |

These pairs are much closer than any of their kind in the perfect crystal: Pb–Pb at 3.64 Å.

VASP's levels round the last filled one were these, in eV.

```
 spin component 1
 k-point     1 :       0.2300    0.2280   -0.1670
  band No.  band energies     occupation
    258       1.5712      1.00000
    259       1.6343      1.00000
    260       1.7193      1.00000
    261       1.7629      1.00000
    262       1.8719      1.00000
    263       1.9210      1.00000
    264       3.3316      0.48565
    265       4.4971      0.00000
    266       4.6615      0.00000
    267       5.1138      0.00000
    268       5.6829      0.00000
    269       5.8449      0.00000
 spin component 2
 k-point     1 :       0.2300    0.2280   -0.1670
  band No.  band energies     occupation
    252       1.6982      1.00000
    253       1.7319      1.00000
    254       1.8493      1.00000
    255       1.8981      1.00000
    256       2.9605      1.00000
    257       3.3306      0.51434
    258       3.3907      0.00001
    259       3.5846      0.00000
    260       3.6138      0.00000
    261       3.6484      0.00000
    262       3.7065      0.00000
    263       3.7845      0.00000
```

The mean potential at the atoms differs from the perfect cell's so that −0.109 eV is added to each, and the perfect cell's highest filled level, 1.755 eV, is taken away. The shares are from VASP's projections on the atoms.

| Spin | Band | Level (eV) | Filling | Atoms spanned | Largest shares |
|---|---|---|---|---|---|
| up | 263 | 0.06 | 1.00 | 20.9 | O22 13%, Bi70 7%, O34 6% |
| up | 264 | 1.47 | 0.49 | 7.9 | Bi66 22%, O22 14%, O1 13% |
| down | 256 | 1.10 | 1.00 | 8 | Bi66 22%, O1 13%, O22 13% |
| down | 257 | 1.47 | 0.51 | 4.4 | O30 33%, O26 31%, O12 7% |
| down | 258 | 1.53 | 0.00 | 5.5 | O12 27%, O8 27%, O10 12% |

The defect, or an ion beside it, has given up one or more of the electrons that its nominal charge would keep. The orbital that holds the electron, or part of it, spans 7.9 atoms and lies near the conduction band's edge, so the electron has gone to the band. From this start the defect doesn't localise that carrier, so this isn't counted as a charge state of its own. The carrier is taken as free, which leaves out any weaker binding.

##### Its transition levels

Its lowest states cross where E_F = (1.56 − (1.39))/1 = 0.17 eV, from 0 to −1.

#### The O vacancy, on site O12

##### Charge +2, from O16

VASP printed this energy after each step of the relaxation, in eV, and then these last iterations.

```
   1 F= -.13452544E+04 E0= -.13452544E+04  d E =-.106730E-05  mag=     8.0010
   1 F= -.13466363E+04 E0= -.13466363E+04  d E =-.134664E+04  mag=     8.0000
   2 F= -.13469174E+04 E0= -.13469174E+04  d E =-.134692E+04  mag=     8.0000
   3 F= -.13470225E+04 E0= -.13470225E+04  d E =-.134702E+04  mag=     8.0000
   4 F= -.13470593E+04 E0= -.13470593E+04  d E =-.134706E+04  mag=     8.0000
   5 F= -.13470771E+04 E0= -.13470771E+04  d E =-.134708E+04  mag=     8.0000
   6 F= -.13470881E+04 E0= -.13470881E+04  d E =-.134709E+04  mag=     8.0000
   7 F= -.13470931E+04 E0= -.13470931E+04  d E =-.134709E+04  mag=     8.0000
   8 F= -.13470963E+04 E0= -.13470963E+04  d E =-.134710E+04  mag=     8.0000
   9 F= -.13470973E+04 E0= -.13470973E+04  d E =-.134710E+04  mag=     8.0000
  10 F= -.13470977E+04 E0= -.13470977E+04  d E =-.134710E+04  mag=     8.0000
  11 F= -.13470986E+04 E0= -.13470986E+04  d E =-.134710E+04  mag=     8.0000
  12 F= -.13470989E+04 E0= -.13470989E+04  d E =-.134710E+04  mag=     8.0000
  13 F= -.13470999E+04 E0= -.13470999E+04  d E =-.134710E+04  mag=     8.0000
   1 F= -.13471001E+04 E0= -.13471001E+04  d E =-.272191E-43  mag=     8.0000

       N       E                     dE             d eps       ncg     rms          rms(c)
...
DAV:   2    -0.134714855779E+04    0.16235E-01   -0.19892E-01  1152   0.115E+00    0.115E+00
DAV:   3    -0.134712220720E+04    0.26351E-01   -0.16870E-02  1208   0.495E-01    0.799E-01
DAV:   4    -0.134709888261E+04    0.23325E-01   -0.69273E-02  1296   0.934E-01    0.282E-01
DAV:   5    -0.134710064856E+04   -0.17660E-02   -0.24622E-02  1192   0.387E-01    0.253E-01
DAV:   6    -0.134710017510E+04    0.47346E-03   -0.61264E-03  1312   0.210E-01    0.136E-01
DAV:   7    -0.134710013468E+04    0.40420E-04   -0.11079E-03  1056   0.975E-02
   1 F= -.13471001E+04 E0= -.13471001E+04  d E =-.272191E-43  mag=     8.0000

  free  energy   TOTEN  =     -1347.10013468 eV
  energy  without entropy=    -1347.10013468  energy(sigma->0) =    -1347.10013468
```

At this charge every ion could keep its nominal one. It started from the perfect crystal's positions, slightly shaken. In 15 steps F fell by 1.85 eV, E0 ended at −1347.1001 eV, and the largest force ended at 0.050 eV/Å. The cell's moment is 8.00 μB, against 8.00 without the defect. The relaxation and the second sampling of k took 27 min of wall time on 16 CPU cores.

Its atoms are O 1 to 35, F 36 to 47, Cd 48 to 57, Pb 58 to 59 and Bi 60 to 71. These are the relaxed atoms nearest to the defect, and any others that moved far, with the moments that VASP found in their spheres.

| Atom | From the defect (Å) | Offset x, y, z (Å) | Moved (Å) | Moment (μB) |
|---|---|---|---|---|
| Bi70 | 2.26 | −1.66 1.41 0.61 | 0.19 | 0.00 |
| O13 | 2.53 | −2.39 −0.53 0.65 | 0.22 | 0.00 |
| O28 | 2.66 | 1.42 −0.83 −2.09 | 0.31 | 0.79 |
| O24 | 2.71 | −0.44 1.35 2.31 | 0.17 | 0.00 |
| Cd53 | 2.71 | 1.40 −0.18 2.32 | 0.21 | 0.00 |
| Cd54 | 2.72 | 1.31 2.13 −1.07 | 0.46 | 0.00 |
| O35 | 2.72 | 1.40 −1.85 −1.42 | 0.28 | 0.85 |
| Bi68 | 2.73 | −1.29 −2.37 0.44 | 0.26 | 0.00 |
| O25 | 2.95 | −0.01 −1.89 2.27 | 0.05 | 0.00 |
| F39 | 3.03 | −1.29 −1.84 −2.03 | 0.20 | 0.01 |
| O9 | 3.05 | −2.26 1.43 −1.47 | 0.04 | 0.01 |
| O31 | 3.06 | 2.93 −0.52 0.68 | 0.09 | 0.00 |
| O1 | 3.08 | 2.08 1.95 1.16 | 0.17 | 0.00 |
| O4 | 3.09 | −0.55 3.04 −0.09 | 0.06 | 0.00 |

VASP's levels round the last filled one were these, in eV.

```
 spin component 1
 k-point     1 :       0.2300    0.2280   -0.1670
  band No.  band energies     occupation
    249       1.4120      1.00000
    250       1.4409      1.00000
    251       1.4583      1.00000
    252       1.5369      1.00000
    253       1.6681      1.00000
    254       1.7073      1.00000
    255       3.0589      0.00000
    256       3.9634      0.00000
    257       4.4303      0.00000
    258       4.7316      0.00000
    259       5.3818      0.00000
    260       5.6708      0.00000
 spin component 2
 k-point     1 :       0.2300    0.2280   -0.1670
  band No.  band energies     occupation
    241       1.4108      1.00000
    242       1.4383      1.00000
    243       1.4550      1.00000
    244       1.5367      1.00000
    245       1.6698      1.00000
    246       1.7087      1.00000
    247       3.0518      0.00000
    248       3.4877      0.00000
    249       3.5244      0.00000
    250       3.5712      0.00000
    251       3.6383      0.00000
    252       3.7080      0.00000
```

The mean potential at the atoms differs from the perfect cell's so that +0.074 eV is added to each, and the perfect cell's highest filled level, 1.755 eV, is taken away. The shares are from VASP's projections on the atoms.

| Spin | Band | Level (eV) | Filling | Atoms spanned | Largest shares |
|---|---|---|---|---|---|
| up | 254 | 0.03 | 1.00 | 24.5 | O17 8%, O7 8%, O20 8% |
| up | 255 | 1.38 | 0.00 | 7.4 | Bi70 24%, O4 15%, O24 14% |
| down | 246 | 0.03 | 1.00 | 25.1 | O7 8%, O17 8%, O20 7% |
| down | 247 | 1.37 | 0.00 | 7.8 | Bi70 24%, O4 15%, O24 14% |

VASP's potentials at the atoms were these, in eV.

```
       1 -75.8238       2 -75.5921       3 -75.7971       4 -76.2261       5 -75.3326
       6 -75.7355       7 -75.5046       8 -79.5849       9 -76.1917      10 -79.3982
      11 -75.1608      12 -79.5776      13 -76.0197      14 -75.6644      15 -75.3566
      16 -75.4205      17 -75.5970      18 -79.3952      19 -76.1382      20 -75.2772
      21 -75.7491      22 -75.6613      23 -75.2298      24 -76.1603      25 -75.5560
      26 -79.5267      27 -75.9735      28 -79.5440      29 -75.2050      30 -79.5315
      31 -75.6772      32 -75.6544      33 -75.2656      34 -75.4779      35 -79.5664
      36 -80.0393      37 -79.9104      38 -80.3879      39 -79.8028      40 -79.9963
      41 -80.5028      42 -79.9374      43 -79.9016      44 -80.0090      45 -79.9105
      46 -80.1934      47 -80.7681      48 -42.7560      49 -42.8414      50 -42.6616
      51 -42.3169      52 -42.3221      53 -42.9054      54 -43.1209      55 -42.6354
      56 -42.2944      57 -42.2862      58 -99.8042      59 -99.6302      60 -68.7344
      61 -68.7782      62 -68.6263      63 -68.9987      64 -68.9485      65 -68.7130
      66 -68.8447      67 -68.7685      68 -68.8554      69 -68.8938      70 -69.5265
      71 -68.6796
```

The point-charge model gives +0.493 eV for the images. Beyond 4.77 Å the 47 far atoms' potentials differ from the model's by +0.090 V, with a scatter of 0.121 V. So E_corr = 0.493 − (+2)(0.090) = +0.313 eV.

E_defect − E_perfect = −1347.1001 − (−1349.2039) = 2.104 eV.

With the second sampling of k the same atoms gave this.

```
   1 F= -.13471141E+04 E0= -.13471141E+04  d E =-.157160E-31  mag=     8.0003
```

There the difference is −1347.1141 − (−1349.2134) = 2.099 eV. The error bar is √(0.004² + 0.243² + 0.002²), which is rounded to 0.24 eV.

Against the pure elements, with E_F = 0, E_f = 2.104 + (0.313) + (−5.676) + (+2)(1.828) = 0.40 ± 0.24 eV. It becomes 0.40 + (0.06) = 0.46 eV when fixed by the rival phases.

##### Charge +2, another start

VASP printed this energy after each step of the relaxation, in eV, and then these last iterations.

```
   1 F= -.13440769E+04 E0= -.13440769E+04  d E =-.336016E-04  mag=    10.0399
   1 F= -.13442714E+04 E0= -.13442714E+04  d E =-.134427E+04  mag=     9.9988
   2 F= -.13444022E+04 E0= -.13444022E+04  d E =-.134440E+04  mag=     9.9982
   3 F= -.13445170E+04 E0= -.13445170E+04  d E =-.134452E+04  mag=     9.9998
   4 F= -.13445958E+04 E0= -.13445958E+04  d E =-.134460E+04  mag=    10.0000
   5 F= -.13446673E+04 E0= -.13446673E+04  d E =-.134467E+04  mag=     9.9999
   6 F= -.13447551E+04 E0= -.13447551E+04  d E =-.134476E+04  mag=     9.9999
   7 F= -.13448077E+04 E0= -.13448077E+04  d E =-.134481E+04  mag=     9.9999
   8 F= -.13448454E+04 E0= -.13448454E+04  d E =-.134485E+04  mag=    10.0001
   9 F= -.13448785E+04 E0= -.13448785E+04  d E =-.134488E+04  mag=     9.9999
  10 F= -.13448917E+04 E0= -.13448917E+04  d E =-.134489E+04  mag=    10.0000
  11 F= -.13449050E+04 E0= -.13449050E+04  d E =-.134490E+04  mag=    10.0000
  12 F= -.13449129E+04 E0= -.13449129E+04  d E =-.134491E+04  mag=    10.0000
  13 F= -.13449175E+04 E0= -.13449175E+04  d E =-.134492E+04  mag=    10.0000
  14 F= -.13449193E+04 E0= -.13449193E+04  d E =-.134492E+04  mag=    10.0000
   1 F= -.13449200E+04 E0= -.13449200E+04  d E =-.255701E-19  mag=    10.0000
   1 F= -.13447877E+04 E0= -.13447877E+04  d E =-.736714E-07  mag=     9.9989
   1 F= -.13449119E+04 E0= -.13449119E+04  d E =-.249131E-11  mag=     7.9994

       N       E                     dE             d eps       ncg     rms          rms(c)
...
DAV:  11    -0.134490441782E+04   -0.67293E-02   -0.33759E-02  1336   0.527E-01    0.395E-01
DAV:  12    -0.134490731390E+04   -0.28961E-02   -0.54082E-03  1296   0.214E-01    0.312E-01
DAV:  13    -0.134490964510E+04   -0.23312E-02   -0.39607E-03  1216   0.221E-01    0.158E-01
DAV:  14    -0.134491114874E+04   -0.15036E-02   -0.37920E-03  1320   0.186E-01    0.115E-01
DAV:  15    -0.134491186386E+04   -0.71512E-03   -0.18758E-03  1288   0.138E-01    0.730E-02
DAV:  16    -0.134491188909E+04   -0.25228E-04   -0.45030E-04   832   0.623E-02
   1 F= -.13449119E+04 E0= -.13449119E+04  d E =-.249131E-11  mag=     7.9994

  free  energy   TOTEN  =     -1344.91188909 eV
  energy  without entropy=    -1344.91188909  energy(sigma->0) =    -1344.91188909
```

At this charge every ion could keep its nominal one. It started from the perfect crystal's positions, slightly shaken. In 18 steps F fell by 0.84 eV, E0 ended at −1344.9119 eV, and the largest force ended at 0.038 eV/Å. The cell's moment is 8.00 μB, against 8.00 without the defect. The relaxation and the second sampling of k took 47 min of wall time on 16 CPU cores.

Its atoms are O 1 to 35, F 36 to 47, Cd 48 to 57, Pb 58 to 59 and Bi 60 to 71. These are the relaxed atoms nearest to the defect, and any others that moved far, with the moments that VASP found in their spheres.

| Atom | From the defect (Å) | Offset x, y, z (Å) | Moved (Å) | Moment (μB) |
|---|---|---|---|---|
| O26 | 2.07 | −1.03 −1.65 0.71 | 1.20 | 1.18 |
| F43 | 2.80 | −1.59 2.30 0.00 | 0.05 | 0.00 |
| O28 | 2.83 | −0.10 1.38 2.47 | 0.23 | 0.80 |
| F46 | 2.97 | 1.47 1.26 −2.26 | 0.19 | −0.01 |
| Bi71 | 3.05 | 2.27 −1.54 −1.33 | 0.05 | 0.00 |
| O35 | 3.18 | −0.15 0.36 3.15 | 0.24 | 0.84 |
| F42 | 3.20 | 1.35 2.85 0.56 | 0.15 | 0.00 |
| F47 | 3.29 | 1.97 −2.42 1.04 | 0.31 | −0.01 |
| O34 | 3.48 | 0.59 −1.11 −3.24 | 0.19 | 0.10 |
| Bi66 | 3.48 | −0.52 0.80 −3.35 | 0.09 | −0.01 |
| O29 | 3.50 | −1.67 −2.90 −1.05 | 0.04 | 0.27 |
| Cd52 | 3.76 | 0.10 −3.74 0.35 | 0.12 | 0.00 |
| Bi65 | 3.89 | −3.33 −1.50 −1.35 | 0.06 | −0.01 |
| O14 | 3.91 | 1.16 −3.36 −1.64 | 0.03 | 0.00 |
| O22 | 5.89 | −1.52 −2.36 5.18 | 0.30 | 0.20 |
| O20 | 6.50 | 3.87 0.33 −5.22 | 0.31 | 0.12 |

VASP's levels round the last filled one were these, in eV.

```
 spin component 1
 k-point     1 :       0.2300    0.2280   -0.1670
  band No.  band energies     occupation
    249       1.2595      1.00000
    250       1.3075      1.00000
    251       1.3346      1.00000
    252       1.4104      1.00000
    253       1.4431      1.00000
    254       1.6383      1.00000
    255       1.9773      0.00000
    256       3.8252      0.00000
    257       3.9025      0.00000
    258       4.2687      0.00000
    259       4.3749      0.00000
    260       5.6304      0.00000
 spin component 2
 k-point     1 :       0.2300    0.2280   -0.1670
  band No.  band energies     occupation
    241       1.2668      1.00000
    242       1.3188      1.00000
    243       1.3565      1.00000
    244       1.4015      1.00000
    245       1.4555      1.00000
    246       1.5803      1.00000
    247       2.0933      0.00000
    248       2.8348      0.00000
    249       3.1525      0.00000
    250       3.3418      0.00000
    251       3.4553      0.00000
    252       3.7484      0.00000
```

The mean potential at the atoms differs from the perfect cell's so that +0.143 eV is added to each, and the perfect cell's highest filled level, 1.755 eV, is taken away. The shares are from VASP's projections on the atoms.

| Spin | Band | Level (eV) | Filling | Atoms spanned | Largest shares |
|---|---|---|---|---|---|
| up | 254 | 0.03 | 1.00 | 16.4 | Bi67 14%, O22 9%, O20 8% |
| up | 255 | 0.36 | 0.00 | 11.5 | Bi61 17%, O4 14%, O2 12% |
| down | 246 | −0.03 | 1.00 | 19.8 | Bi61 11%, O4 8%, O7 8% |
| down | 247 | 0.48 | 0.00 | 10.6 | Bi67 18%, O22 17%, O20 11% |
| down | 248 | 1.22 | 0.00 | 2.4 | O26 61%, O5 22%, O29 3% |

VASP's potentials at the atoms were these, in eV.

```
       1 -75.9307       2 -75.6748       3 -76.0984       4 -76.1105       5 -75.6678
       6 -75.9660       7 -75.7618       8 -79.7753       9 -76.0596      10 -79.3631
      11 -75.4989      12 -79.7647      13 -75.6987      14 -75.9115      15 -75.3760
      16 -75.3580      17 -75.9789      18 -79.3662      19 -75.8559      20 -75.6728
      21 -76.0888      22 -76.1093      23 -75.3320      24 -75.9940      25 -75.7900
      26 -76.6815      27 -75.9773      28 -79.3150      29 -75.8976      30 -75.7285
      31 -75.8604      32 -75.4932      33 -75.3633      34 -75.9325      35 -79.3207
      36 -80.0624      37 -79.9719      38 -79.8056      39 -80.0397      40 -80.2300
      41 -80.9554      42 -80.0378      43 -79.8950      44 -80.0033      45 -79.9313
      46 -80.2487      47 -80.8030      48 -42.6532      49 -42.8701      50 -42.6983
      51 -42.4430      52 -42.5114      53 -42.7079      54 -42.8316      55 -42.7206
      56 -42.5009      57 -42.4635      58 -99.9409      59 -99.9998      60 -68.9744
      61 -69.2358      62 -68.8013      63 -69.0156      64 -69.0474      65 -69.0342
      66 -68.9754      67 -69.2323      68 -68.7738      69 -69.0753      70 -69.0533
      71 -68.9944
```

The point-charge model gives +0.493 eV for the images. Beyond 4.77 Å the 42 far atoms' potentials differ from the model's by +0.286 V, with a scatter of 0.156 V. So E_corr = 0.493 − (+2)(0.286) = −0.079 eV.

E_defect − E_perfect = −1344.9119 − (−1349.2039) = 4.292 eV.

With the second sampling of k the same atoms gave this.

```
   1 F= -.13449182E+04 E0= -.13449182E+04  d E =-.263910E-15  mag=     8.0001
```

There the difference is −1344.9182 − (−1349.2134) = 4.295 eV. The error bar is √(0.003² + 0.312² + 0.009²), which is rounded to 0.31 eV.

Against the pure elements, with E_F = 0, E_f = 4.292 + (−0.079) + (−5.676) + (+2)(1.828) = 2.19 ± 0.31 eV. It becomes 2.19 + (0.06) = 2.25 eV when fixed by the rival phases. The first start shown for this charge has a formation energy lower by 1.796 eV, and that one counts.

##### Charge +1

VASP printed this energy after each step of the relaxation, in eV, and then these last iterations.

```
   1 F= -.13425556E+04 E0= -.13425506E+04  d E =-.100983E-01  mag=     9.0000
   1 F= -.13426474E+04 E0= -.13426429E+04  d E =-.134265E+04  mag=     9.0000
   2 F= -.13427071E+04 E0= -.13427038E+04  d E =-.134271E+04  mag=     9.0000
   3 F= -.13427341E+04 E0= -.13427322E+04  d E =-.134273E+04  mag=     9.0000
   4 F= -.13427705E+04 E0= -.13427705E+04  d E =-.134277E+04  mag=     9.0000
   5 F= -.13428061E+04 E0= -.13428061E+04  d E =-.134281E+04  mag=     9.0000
   6 F= -.13428545E+04 E0= -.13428545E+04  d E =-.134285E+04  mag=     9.0000
   7 F= -.13428542E+04 E0= -.13428542E+04  d E =-.134285E+04  mag=     9.0000
   8 F= -.13429435E+04 E0= -.13429435E+04  d E =-.134294E+04  mag=     9.0000
   9 F= -.13429971E+04 E0= -.13429971E+04  d E =-.134300E+04  mag=     9.0000
  10 F= -.13430436E+04 E0= -.13430436E+04  d E =-.134304E+04  mag=     9.0000
  11 F= -.13430364E+04 E0= -.13430364E+04  d E =-.134304E+04  mag=     9.0000
  12 F= -.13430783E+04 E0= -.13430783E+04  d E =-.134308E+04  mag=     9.0000
  13 F= -.13431409E+04 E0= -.13431409E+04  d E =-.134314E+04  mag=     9.0000
  14 F= -.13431664E+04 E0= -.13431664E+04  d E =-.134317E+04  mag=     9.0000
  15 F= -.13431719E+04 E0= -.13431719E+04  d E =-.134317E+04  mag=     9.0000
  16 F= -.13431774E+04 E0= -.13431774E+04  d E =-.134318E+04  mag=     9.0000
  17 F= -.13431802E+04 E0= -.13431802E+04  d E =-.134318E+04  mag=     9.0000
  18 F= -.13431840E+04 E0= -.13431840E+04  d E =-.134318E+04  mag=     9.0000
   1 F= -.13431840E+04 E0= -.13431840E+04  d E =-.352501E-25  mag=     9.0000

       N       E                     dE             d eps       ncg     rms          rms(c)
DAV:   1    -0.134318405226E+04   -0.13432E+04   -0.11900E-04   560   0.300E-02    0.179E-02
DAV:   2    -0.134318404644E+04    0.58258E-05   -0.28807E-05   560   0.192E-02    0.178E-02
DAV:   3    -0.134318404789E+04   -0.14532E-05   -0.10059E-05   560   0.107E-02
   1 F= -.13431840E+04 E0= -.13431840E+04  d E =-.352501E-25  mag=     9.0000

  free  energy   TOTEN  =     -1343.18404789 eV
  energy  without entropy=    -1343.18404789  energy(sigma->0) =    -1343.18404789
```

It has 1 electron more than the nominal charges would give. It started from the perfect crystal's positions, slightly shaken. In 20 steps F fell by 0.63 eV, E0 ended at −1343.1841 eV, and the largest force ended at 0.084 eV/Å. The cell's moment is 9.00 μB, against 8.00 without the defect. The relaxation and the second sampling of k took 98 min of wall time on 16 CPU cores.

Its atoms are O 1 to 35, F 36 to 47, Cd 48 to 57, Pb 58 to 59 and Bi 60 to 71. These are the relaxed atoms nearest to the defect, and any others that moved far, with the moments that VASP found in their spheres.

| Atom | From the defect (Å) | Offset x, y, z (Å) | Moved (Å) | Moment (μB) |
|---|---|---|---|---|
| O26 | 2.06 | −1.14 −1.60 0.62 | 1.16 | 1.18 |
| F43 | 2.78 | −1.62 2.25 −0.03 | 0.04 | 0.00 |
| O28 | 2.80 | −0.11 1.34 2.45 | 0.27 | 0.80 |
| F46 | 2.97 | 1.62 1.15 −2.20 | 0.05 | 0.00 |
| Bi71 | 3.04 | 2.26 −1.54 −1.33 | 0.05 | 0.00 |
| F42 | 3.16 | 1.34 2.80 0.56 | 0.10 | 0.00 |
| O35 | 3.16 | −0.15 0.33 3.14 | 0.28 | 0.83 |
| F47 | 3.23 | 1.89 −2.43 0.98 | 0.24 | 0.00 |
| O34 | 3.46 | 0.59 −1.10 −3.23 | 0.18 | 0.09 |
| Bi66 | 3.47 | −0.45 0.84 −3.34 | 0.03 | 0.00 |
| O29 | 3.54 | −1.70 −2.91 −1.07 | 0.08 | 0.33 |
| Cd52 | 3.73 | 0.05 −3.72 0.33 | 0.08 | 0.00 |
| O14 | 3.91 | 1.13 −3.35 −1.66 | 0.06 | 0.00 |
| Bi65 | 3.96 | −3.40 −1.49 −1.37 | 0.06 | −0.01 |

VASP's levels round the last filled one were these, in eV.

```
 spin component 1
 k-point     1 :       0.2300    0.2280   -0.1670
  band No.  band energies     occupation
    250       1.3055      1.00000
    251       1.3441      1.00000
    252       1.4110      1.00000
    253       1.4407      1.00000
    254       1.5956      1.00000
    255       1.6283      1.00000
    256       3.8398      0.00000
    257       3.9420      0.00000
    258       4.3186      0.00000
    259       4.5261      0.00000
    260       5.6050      0.00000
    261       5.6787      0.00000
 spin component 2
 k-point     1 :       0.2300    0.2280   -0.1670
  band No.  band energies     occupation
    241       1.3015      1.00000
    242       1.3609      1.00000
    243       1.3988      1.00000
    244       1.4539      1.00000
    245       1.4936      1.00000
    246       1.6259      1.00000
    247       2.0636      0.00000
    248       2.8762      0.00000
    249       3.2516      0.00000
    250       3.2870      0.00000
    251       3.4032      0.00000
    252       3.6781      0.00000
```

The mean potential at the atoms differs from the perfect cell's so that +0.101 eV is added to each, and the perfect cell's highest filled level, 1.755 eV, is taken away. The shares are from VASP's projections on the atoms.

| Spin | Band | Level (eV) | Filling | Atoms spanned | Largest shares |
|---|---|---|---|---|---|
| up | 255 | −0.03 | 1.00 | 21.4 | Bi67 11%, O25 8%, O22 8% |
| up | 256 | 2.19 | 0.00 | 13.4 | Bi64 19%, O16 9%, O1 8% |
| down | 246 | −0.03 | 1.00 | 22.6 | O7 10%, O4 8%, Bi61 7% |
| down | 247 | 0.41 | 0.00 | 11.2 | Bi67 17%, O22 16%, O20 10% |
| down | 248 | 1.22 | 0.00 | 2.3 | O26 64%, O5 16%, O29 4% |

VASP's potentials at the atoms were these, in eV.

```
       1 -75.8472       2 -75.4585       3 -75.9538       4 -75.7243       5 -75.5949
       6 -75.9128       7 -75.5685       8 -79.8220       9 -75.9765      10 -79.4537
      11 -75.4155      12 -79.8175      13 -75.6985      14 -75.8535      15 -75.3343
      16 -75.3830      17 -75.6592      18 -79.4583      19 -75.8611      20 -75.6192
      21 -76.0164      22 -76.0660      23 -75.2354      24 -75.8308      25 -75.7520
      26 -76.5757      27 -76.0239      28 -79.3979      29 -75.8275      30 -75.6630
      31 -75.7938      32 -75.4732      33 -75.3720      34 -75.8866      35 -79.4051
      36 -80.0795      37 -80.0076      38 -79.8102      39 -80.1062      40 -80.2652
      41 -80.8513      42 -80.0831      43 -79.9465      44 -79.9521      45 -79.9041
      46 -80.1632      47 -80.6172      48 -42.6498      49 -42.8744      50 -42.7348
      51 -42.4794      52 -42.4996      53 -42.6755      54 -42.8617      55 -42.7748
      56 -42.5191      57 -42.4919      58 -99.8473      59 -99.9876      60 -68.9284
      61 -68.9080      62 -68.7680      63 -68.8574      64 -69.0575      65 -68.9534
      66 -68.9203      67 -69.2130      68 -68.7603      69 -69.0950      70 -69.0196
      71 -68.9614
```

The point-charge model gives +0.123 eV for the images. Beyond 4.77 Å the 41 far atoms' potentials differ from the model's by +0.185 V, with a scatter of 0.099 V. So E_corr = 0.123 − (+1)(0.185) = −0.062 eV.

E_defect − E_perfect = −1343.1841 − (−1349.2039) = 6.020 eV.

With the second sampling of k the same atoms gave this.

```
   1 F= -.13431917E+04 E0= -.13431917E+04  d E =-.997137E-25  mag=     9.0000
```

There the difference is −1343.1917 − (−1349.2134) = 6.022 eV. The error bar is √(0.002² + 0.099² + 0.007²), which is rounded to 0.10 eV.

Against the pure elements, with E_F = 0, E_f = 6.020 + (−0.062) + (−5.676) + (+1)(1.828) = 2.11 ± 0.10 eV. It becomes 2.11 + (0.06) = 2.17 eV when fixed by the rival phases.

##### Charge 0, from O16

VASP printed this energy after each step of the relaxation, in eV, and then these last iterations.

```
   1 F= -.13420008E+04 E0= -.13420008E+04  d E =-.152630E-11  mag=     8.0000
   1 F= -.13421134E+04 E0= -.13421134E+04  d E =-.134211E+04  mag=     8.0000
   2 F= -.13421670E+04 E0= -.13421670E+04  d E =-.134217E+04  mag=     8.0000
   3 F= -.13421847E+04 E0= -.13421847E+04  d E =-.134218E+04  mag=     8.0000
   4 F= -.13421939E+04 E0= -.13421939E+04  d E =-.134219E+04  mag=     8.0000
   5 F= -.13422026E+04 E0= -.13422026E+04  d E =-.134220E+04  mag=     8.0000
   6 F= -.13422070E+04 E0= -.13422070E+04  d E =-.134221E+04  mag=     8.0000
   7 F= -.13422091E+04 E0= -.13422091E+04  d E =-.134221E+04  mag=     8.0000
   8 F= -.13422106E+04 E0= -.13422106E+04  d E =-.134221E+04  mag=     8.0000
   9 F= -.13422121E+04 E0= -.13422121E+04  d E =-.134221E+04  mag=     8.0000
  10 F= -.13422136E+04 E0= -.13422136E+04  d E =-.134221E+04  mag=     8.0000
   1 F= -.13422142E+04 E0= -.13422142E+04  d E =-.627729E-30  mag=     8.0000
   1 F= -.13420584E+04 E0= -.13420584E+04  d E =-.236448E-24  mag=     8.0016
   1 F= -.13422141E+04 E0= -.13422141E+04  d E =-.218765E-30  mag=     8.0005

       N       E                     dE             d eps       ncg     rms          rms(c)
...
DAV:  10    -0.134221143910E+04    0.33880E-02   -0.51314E-02  1432   0.724E-01    0.484E-01
DAV:  11    -0.134221303306E+04   -0.15940E-02   -0.19789E-02  1176   0.370E-01    0.290E-01
DAV:  12    -0.134221373845E+04   -0.70539E-03   -0.74451E-03  1384   0.245E-01    0.184E-01
DAV:  13    -0.134221388526E+04   -0.14680E-03   -0.19698E-03  1240   0.143E-01    0.118E-01
DAV:  14    -0.134221409019E+04   -0.20493E-03   -0.12457E-03  1056   0.117E-01    0.659E-02
DAV:  15    -0.134221411816E+04   -0.27970E-04   -0.19722E-04   648   0.600E-02
   1 F= -.13422141E+04 E0= -.13422141E+04  d E =-.218765E-30  mag=     8.0005

  free  energy   TOTEN  =     -1342.21411816 eV
  energy  without entropy=    -1342.21411816  energy(sigma->0) =    -1342.21411816
```

It has 2 electrons more than the nominal charges would give. It started from PET-OMat's structure, slightly shaken. In 14 steps F fell by 0.21 eV, E0 ended at −1342.2141 eV, and the largest force ended at 0.071 eV/Å. The cell's moment is 8.00 μB, against 8.00 without the defect. The relaxation and the second sampling of k took 27 min of wall time on 16 CPU cores.

Its atoms are O 1 to 35, F 36 to 47, Cd 48 to 57, Pb 58 to 59 and Bi 60 to 71. These are the relaxed atoms nearest to the defect, and any others that moved far, with the moments that VASP found in their spheres.

| Atom | From the defect (Å) | Offset x, y, z (Å) | Moved (Å) | Moment (μB) |
|---|---|---|---|---|
| Bi70 | 1.90 | −1.43 1.15 0.48 | 0.21 | 0.00 |
| O28 | 2.46 | 1.30 −0.66 −1.98 | 0.52 | 0.78 |
| O35 | 2.62 | 1.33 −1.75 −1.42 | 0.34 | 0.86 |
| Cd53 | 2.73 | 1.33 −0.09 2.39 | 0.25 | 0.00 |
| Bi68 | 2.77 | −1.42 −2.32 0.49 | 0.31 | 0.00 |
| Cd54 | 2.82 | 1.22 2.31 −1.07 | 0.62 | 0.00 |
| O25 | 2.86 | −0.16 −1.70 2.30 | 0.18 | 0.00 |
| O13 | 2.88 | −2.74 −0.69 0.57 | 0.22 | 0.00 |
| O24 | 2.95 | −0.39 1.53 2.49 | 0.18 | 0.00 |
| O31 | 3.03 | 2.87 −0.55 0.77 | 0.15 | 0.00 |
| O1 | 3.03 | 2.00 1.97 1.14 | 0.23 | 0.00 |
| F39 | 3.03 | −1.31 −1.78 −2.08 | 0.20 | 0.01 |
| O9 | 3.27 | −2.40 1.49 −1.64 | 0.18 | 0.01 |
| Cd50 | 3.30 | −1.28 0.12 −3.04 | 0.15 | 0.00 |
| O30 | 5.58 | 1.70 −2.34 −4.78 | 0.32 | 0.84 |

VASP's levels round the last filled one were these, in eV.

```
 spin component 1
 k-point     1 :       0.2300    0.2280   -0.1670
  band No.  band energies     occupation
    250       1.5325      1.00000
    251       1.5919      1.00000
    252       1.6206      1.00000
    253       1.7835      1.00000
    254       1.8570      1.00000
    255       2.1201      1.00000
    256       3.9613      0.00000
    257       4.5935      0.00000
    258       4.7841      0.00000
    259       5.2761      0.00000
    260       5.6056      0.00000
    261       5.7796      0.00000
 spin component 2
 k-point     1 :       0.2300    0.2280   -0.1670
  band No.  band energies     occupation
    242       1.5265      1.00000
    243       1.5989      1.00000
    244       1.6183      1.00000
    245       1.7821      1.00000
    246       1.8609      1.00000
    247       2.1221      1.00000
    248       3.2271      0.00000
    249       3.3507      0.00000
    250       3.4051      0.00000
    251       3.5049      0.00000
    252       3.5535      0.00000
    253       3.6032      0.00000
```

The mean potential at the atoms differs from the perfect cell's so that +0.014 eV is added to each, and the perfect cell's highest filled level, 1.755 eV, is taken away. The shares are from VASP's projections on the atoms.

| Spin | Band | Level (eV) | Filling | Atoms spanned | Largest shares |
|---|---|---|---|---|---|
| up | 254 | 0.12 | 1.00 | 22.7 | O4 12%, O17 7%, Bi61 6% |
| up | 255 | 0.38 | 1.00 | 7.9 | O4 22%, O13 19%, Bi70 15% |
| up | 256 | 2.22 | 0.00 | 8.8 | Bi64 24%, O22 11%, O1 10% |
| down | 246 | 0.12 | 1.00 | 21.8 | O4 13%, O17 7%, O23 6% |
| down | 247 | 0.38 | 1.00 | 8 | O4 22%, O13 19%, Bi70 15% |
| down | 248 | 1.49 | 0.00 | 3.3 | O12 39%, O8 37%, O10 9% |

E_defect − E_perfect = −1342.2141 − (−1349.2039) = 6.990 eV.

With the second sampling of k the same atoms gave this.

```
   1 F= -.13422158E+04 E0= -.13422158E+04  d E =-.304546E-40  mag=     8.0004
```

There the difference is −1342.2158 − (−1349.2134) = 6.998 eV. The error bar is √(0.008² + 0.001²), which is rounded to 0.01 eV.

Against the pure elements, with E_F = 0, E_f = 6.990 + (−5.676) = 1.31 ± 0.01 eV. It becomes 1.31 + (0.06) = 1.38 eV when fixed by the rival phases.

##### Charge 0, another start

VASP printed this energy after each step of the relaxation, in eV, and then these last iterations.

```
   1 F= -.13401761E+04 E0= -.13401761E+04  d E =-.129126E-21  mag=     7.9953
   1 F= -.13404796E+04 E0= -.13404796E+04  d E =-.134048E+04  mag=     7.9971
   2 F= -.13407670E+04 E0= -.13407670E+04  d E =-.134077E+04  mag=     7.9998
   3 F= -.13408770E+04 E0= -.13408770E+04  d E =-.134088E+04  mag=     7.9997
   4 F= -.13409786E+04 E0= -.13409786E+04  d E =-.134098E+04  mag=     8.0009
   5 F= -.13409670E+04 E0= -.13409670E+04  d E =-.134097E+04  mag=     8.0015
   6 F= -.13411119E+04 E0= -.13411119E+04  d E =-.134111E+04  mag=     8.0000
   7 F= -.13411696E+04 E0= -.13411696E+04  d E =-.134117E+04  mag=     8.0000
   8 F= -.13411941E+04 E0= -.13411941E+04  d E =-.134119E+04  mag=     7.9994
   1 F= -.13411080E+04 E0= -.13411080E+04  d E =-.128462E-35  mag=     8.0000
   1 F= -.13412079E+04 E0= -.13412079E+04  d E =-.288643E-23  mag=     7.9949
   1 F= -.13412418E+04 E0= -.13412418E+04  d E =-.134653E-27  mag=     8.0000
   1 F= -.13412576E+04 E0= -.13412576E+04  d E =-.334085E-35  mag=     8.0000
   1 F= -.13412677E+04 E0= -.13412677E+04  d E =-.312715E-41  mag=     8.0000
   1 F= -.13412747E+04 E0= -.13412747E+04  d E =-.864156E-12  mag=     8.0000

       N       E                     dE             d eps       ncg     rms          rms(c)
...
DAV:   7    -0.134127451586E+04   -0.64161E-03   -0.13781E-02  1360   0.244E-01    0.656E-01
DAV:   8    -0.134127385090E+04    0.66497E-03   -0.74278E-03  1184   0.269E-01    0.372E-01
DAV:   9    -0.134127422512E+04   -0.37422E-03   -0.35602E-03  1288   0.167E-01    0.225E-01
DAV:  10    -0.134127445542E+04   -0.23030E-03   -0.19677E-03  1184   0.183E-01    0.117E-01
DAV:  11    -0.134127464754E+04   -0.19213E-03   -0.85621E-04  1104   0.811E-02    0.974E-02
DAV:  12    -0.134127470806E+04   -0.60519E-04   -0.16010E-04   696   0.369E-02
   1 F= -.13412747E+04 E0= -.13412747E+04  d E =-.864156E-12  mag=     8.0000

  free  energy   TOTEN  =     -1341.27470806 eV
  energy  without entropy=    -1341.27470806  energy(sigma->0) =    -1341.27470806
```

It has 2 electrons more than the nominal charges would give. It started from PET-MAD's structure, slightly shaken. In 15 steps F fell by 1.10 eV, E0 ended at −1341.2747 eV, and the largest force ended at 0.142 eV/Å. The cell's moment is 8.00 μB, against 8.00 without the defect. The relaxation and the second sampling of k took 67 min of wall time on 16 CPU cores.

Its atoms are O 1 to 35, F 36 to 47, Cd 48 to 57, Pb 58 to 59 and Bi 60 to 71. These are the relaxed atoms nearest to the defect, and any others that moved far, with the moments that VASP found in their spheres.

| Atom | From the defect (Å) | Offset x, y, z (Å) | Moved (Å) | Moment (μB) |
|---|---|---|---|---|
| O35 | 1.89 | 0.17 0.17 1.88 | 1.54 | 0.85 |
| O26 | 2.47 | −2.45 −0.20 0.31 | 1.56 | 1.16 |
| F43 | 2.75 | −1.58 2.25 −0.01 | 0.05 | 0.03 |
| O28 | 2.78 | −0.15 1.16 2.52 | 0.41 | 0.80 |
| F46 | 2.96 | 1.68 1.11 −2.17 | 0.10 | 0.00 |
| Bi71 | 3.04 | 2.25 −1.53 −1.35 | 0.03 | 0.00 |
| F42 | 3.07 | 1.33 2.71 0.53 | 0.04 | 0.00 |
| F47 | 3.08 | 1.70 −2.35 1.02 | 0.03 | 0.00 |
| O34 | 3.28 | 0.57 −1.10 −3.04 | 0.02 | 0.00 |
| Bi66 | 3.40 | −0.44 0.85 −3.26 | 0.04 | 0.00 |
| O29 | 3.52 | −1.63 −2.93 −1.07 | 0.06 | 0.04 |
| Cd52 | 3.77 | 0.01 −3.75 0.31 | 0.01 | 0.00 |
| Bi65 | 3.92 | −3.33 −1.57 −1.36 | 0.05 | 0.09 |
| O14 | 3.95 | 1.17 −3.39 −1.65 | 0.03 | 0.01 |

VASP's levels round the last filled one were these, in eV.

```
 spin component 1
 k-point     1 :       0.2300    0.2280   -0.1670
  band No.  band energies     occupation
    250       1.3891      1.00000
    251       1.4472      1.00000
    252       1.4972      1.00000
    253       1.5836      1.00000
    254       1.6216      1.00000
    255       1.6623      1.00000
    256       3.8719      0.00000
    257       3.9760      0.00000
    258       4.4820      0.00000
    259       4.6393      0.00000
    260       5.5982      0.00000
    261       5.6796      0.00000
 spin component 2
 k-point     1 :       0.2300    0.2280   -0.1670
  band No.  band energies     occupation
    242       1.3749      1.00000
    243       1.3995      1.00000
    244       1.4737      1.00000
    245       1.5139      1.00000
    246       1.6125      1.00000
    247       1.6584      1.00000
    248       2.6379      0.00000
    249       3.1279      0.00000
    250       3.3472      0.00000
    251       3.4632      0.00000
    252       3.6263      0.00000
    253       3.7237      0.00000
```

The mean potential at the atoms differs from the perfect cell's so that +0.062 eV is added to each, and the perfect cell's highest filled level, 1.755 eV, is taken away. The shares are from VASP's projections on the atoms.

| Spin | Band | Level (eV) | Filling | Atoms spanned | Largest shares |
|---|---|---|---|---|---|
| up | 255 | −0.03 | 1.00 | 26.5 | O25 8%, Bi65 7%, Bi68 6% |
| up | 256 | 2.18 | 0.00 | 13.8 | Bi64 18%, O16 8%, O22 8% |
| down | 247 | −0.04 | 1.00 | 24.1 | O25 9%, O22 8%, Bi68 7% |
| down | 248 | 0.94 | 0.00 | 4.9 | O26 39%, Bi65 17%, O31 10% |
| down | 249 | 1.43 | 0.00 | 1.7 | O26 76%, Bi65 4%, F43 3% |

E_defect − E_perfect = −1341.2747 − (−1349.2039) = 7.929 eV.

With the second sampling of k the same atoms gave this.

```
   1 F= -.13412850E+04 E0= -.13412850E+04  d E =-.550541E-30  mag=     8.0002
```

There the difference is −1341.2850 − (−1349.2134) = 7.928 eV. The error bar is √(0.001² + 0.033²), which is rounded to 0.03 eV.

Against the pure elements, with E_F = 0, E_f = 7.929 + (−5.676) = 2.25 ± 0.03 eV. It becomes 2.25 + (0.06) = 2.31 eV when fixed by the rival phases. The first start shown for this charge has a formation energy lower by 0.939 eV, and that one counts.

##### Charge −1

VASP printed this energy after each step of the relaxation, in eV, and then these last iterations.

```
   1 F= -.13379431E+04 E0= -.13379429E+04  d E =-.358552E-03  mag=     7.0000
   1 F= -.13384527E+04 E0= -.13384527E+04  d E =-.133845E+04  mag=     7.0000
   2 F= -.13387703E+04 E0= -.13387703E+04  d E =-.133877E+04  mag=     7.0000
   3 F= -.13390509E+04 E0= -.13390509E+04  d E =-.133905E+04  mag=     7.0000
   4 F= -.13391114E+04 E0= -.13391114E+04  d E =-.133911E+04  mag=     7.0000
   5 F= -.13391610E+04 E0= -.13391610E+04  d E =-.133916E+04  mag=     7.0000
   6 F= -.13392196E+04 E0= -.13392196E+04  d E =-.133922E+04  mag=     7.0000
   7 F= -.13392446E+04 E0= -.13392446E+04  d E =-.133924E+04  mag=     7.0000
   8 F= -.13392629E+04 E0= -.13392629E+04  d E =-.133926E+04  mag=     7.0000
   9 F= -.13392714E+04 E0= -.13392714E+04  d E =-.133927E+04  mag=     7.0000
  10 F= -.13392712E+04 E0= -.13392712E+04  d E =-.133927E+04  mag=     7.0000
  11 F= -.13388446E+04 E0= -.13388446E+04  d E =-.133884E+04  mag=     7.0000
  12 F= -.13392562E+04 E0= -.13392562E+04  d E =-.133926E+04  mag=     7.0000
  13 F= -.13392739E+04 E0= -.13392739E+04  d E =-.133927E+04  mag=     7.0000
  14 F= -.13392827E+04 E0= -.13392827E+04  d E =-.133928E+04  mag=     7.0000
  15 F= -.13392850E+04 E0= -.13392850E+04  d E =-.133929E+04  mag=     7.0000
  16 F= -.13392856E+04 E0= -.13392856E+04  d E =-.133929E+04  mag=     7.0000
  17 F= -.13388678E+04 E0= -.13388678E+04  d E =-.133887E+04  mag=     7.0000
  18 F= -.13392702E+04 E0= -.13392702E+04  d E =-.133927E+04  mag=     7.0000
  19 F= -.13392819E+04 E0= -.13392819E+04  d E =-.133928E+04  mag=     7.0000
  20 F= -.13392885E+04 E0= -.13392885E+04  d E =-.133929E+04  mag=     7.0000
  21 F= -.13392908E+04 E0= -.13392908E+04  d E =-.133929E+04  mag=     7.0000
  22 F= -.13387772E+04 E0= -.13387772E+04  d E =-.133878E+04  mag=     7.0000
   1 F= -.13392914E+04 E0= -.13392914E+04  d E =-.115609E-22  mag=     7.0000

       N       E                     dE             d eps       ncg     rms          rms(c)
DAV:   1    -0.133929134434E+04   -0.13393E+04   -0.17931E-04   576   0.443E-02    0.217E-02
DAV:   2    -0.133929135277E+04   -0.84319E-05   -0.43827E-05   592   0.247E-02    0.181E-02
DAV:   3    -0.133929135526E+04   -0.24904E-05   -0.17162E-05   608   0.141E-02
   1 F= -.13392914E+04 E0= -.13392914E+04  d E =-.115609E-22  mag=     7.0000

  free  energy   TOTEN  =     -1339.29135526 eV
  energy  without entropy=    -1339.29135526  energy(sigma->0) =    -1339.29135526
```

It has 3 electrons more than the nominal charges would give. It started from the perfect crystal's positions, slightly shaken. In 24 steps F fell by 1.35 eV, E0 ended at −1339.2914 eV, and the largest force ended at 0.051 eV/Å. The cell's moment is 7.00 μB, against 8.00 without the defect. The relaxation and the second sampling of k took 78 min of wall time on 16 CPU cores.

Its atoms are O 1 to 35, F 36 to 47, Cd 48 to 57, Pb 58 to 59 and Bi 60 to 71. These are the relaxed atoms nearest to the defect, and any others that moved far, with the moments that VASP found in their spheres.

| Atom | From the defect (Å) | Offset x, y, z (Å) | Moved (Å) | Moment (μB) |
|---|---|---|---|---|
| O26 | 2.07 | −1.59 −1.20 0.56 | 1.00 | 0.71 |
| F43 | 2.76 | −1.64 2.22 0.00 | 0.05 | 0.00 |
| O28 | 2.81 | −0.11 1.35 2.46 | 0.27 | 0.80 |
| F46 | 2.99 | 1.72 1.08 −2.19 | 0.13 | 0.00 |
| Bi71 | 3.03 | 2.22 −1.53 −1.38 | 0.04 | 0.00 |
| F42 | 3.04 | 1.29 2.70 0.50 | 0.04 | 0.00 |
| F47 | 3.12 | 1.74 −2.38 1.04 | 0.08 | 0.00 |
| O35 | 3.15 | −0.16 0.33 3.13 | 0.30 | 0.83 |
| O34 | 3.33 | 0.57 −1.12 −3.08 | 0.05 | 0.00 |
| Bi66 | 3.42 | −0.42 0.83 −3.29 | 0.03 | 0.00 |
| O29 | 3.59 | −1.65 −3.01 −1.06 | 0.13 | 0.12 |
| Cd52 | 3.75 | 0.02 −3.74 0.31 | 0.03 | 0.00 |
| Bi65 | 3.76 | −3.23 −1.53 −1.19 | 0.22 | −0.02 |
| F45 | 3.95 | 2.71 0.58 2.81 | 0.03 | 0.01 |

VASP's levels round the last filled one were these, in eV.

```
 spin component 1
 k-point     1 :       0.2300    0.2280   -0.1670
  band No.  band energies     occupation
    250       1.4275      1.00000
    251       1.4550      1.00000
    252       1.5175      1.00000
    253       1.6009      1.00000
    254       1.6968      1.00000
    255       1.7593      1.00000
    256       3.9499      0.00000
    257       4.0545      0.00000
    258       4.4746      0.00000
    259       4.6129      0.00000
    260       5.6507      0.00000
    261       5.6967      0.00000
 spin component 2
 k-point     1 :       0.2300    0.2280   -0.1670
  band No.  band energies     occupation
    243       1.4684      1.00000
    244       1.4939      1.00000
    245       1.5765      1.00000
    246       1.6793      1.00000
    247       1.7432      1.00000
    248       1.8487      1.00000
    249       3.1270      0.00000
    250       3.2712      0.00000
    251       3.4929      0.00000
    252       3.5415      0.00000
    253       3.5848      0.00000
    254       3.6096      0.00000
```

The mean potential at the atoms differs from the perfect cell's so that +0.030 eV is added to each, and the perfect cell's highest filled level, 1.755 eV, is taken away. The shares are from VASP's projections on the atoms.

| Spin | Band | Level (eV) | Filling | Atoms spanned | Largest shares |
|---|---|---|---|---|---|
| up | 255 | 0.03 | 1.00 | 16.4 | O22 16%, Bi67 10%, O25 7% |
| up | 256 | 2.22 | 0.00 | 15 | Bi70 17%, O33 8%, O19 7% |
| down | 248 | 0.12 | 1.00 | 9.7 | O26 27%, O22 11%, Bi69 8% |
| down | 249 | 1.40 | 0.00 | 2.7 | O12 43%, O8 42%, O10 5% |

VASP's potentials at the atoms were these, in eV.

```
       1 -75.7383       2 -75.4817       3 -75.7983       4 -75.6830       5 -75.3787
       6 -75.7264       7 -75.5493       8 -79.9314       9 -75.9954      10 -79.6293
      11 -75.2378      12 -79.9272      13 -75.6350      14 -75.7638      15 -75.2628
      16 -75.3476      17 -75.4312      18 -79.6352      19 -75.7985      20 -75.3933
      21 -75.8080      22 -75.4736      23 -75.2190      24 -75.7324      25 -75.4673
      26 -75.2651      27 -75.7611      28 -79.5581      29 -75.5562      30 -75.6353
      31 -75.5300      32 -75.3163      33 -75.2601      34 -75.6141      35 -79.5659
      36 -80.1265      37 -79.9930      38 -79.6649      39 -80.0849      40 -80.1359
      41 -80.8603      42 -80.1423      43 -80.0571      44 -79.9746      45 -79.9846
      46 -80.2816      47 -80.6048      48 -42.6927      49 -42.8544      50 -42.8566
      51 -42.5333      52 -42.5246      53 -42.6353      54 -42.8544      55 -42.8462
      56 -42.5463      57 -42.5238      58 -99.8141      59 -99.9120      60 -68.8371
      61 -68.8898      62 -68.7755      63 -68.9562      64 -68.9710      65 -68.8112
      66 -68.9020      67 -68.9066      68 -68.7859      69 -68.9107      70 -69.0259
      71 -68.8985
```

O26, 2.1 Å away, lies 4.3 V from the far atoms' median. So the alignment leaves out F41.

The point-charge model gives +0.123 eV for the images. Beyond 4.77 Å the 40 remaining far atoms' potentials differ from the model's by +0.008 V, with a scatter of 0.085 V. So E_corr = 0.123 − (−1)(0.008) = +0.132 eV.

E_defect − E_perfect = −1339.2914 − (−1349.2039) = 9.913 eV.

With the second sampling of k the same atoms gave this.

```
   1 F= -.13393010E+04 E0= -.13393010E+04  d E =-.495503E-13  mag=     7.0000
```

There the difference is −1339.3010 − (−1349.2134) = 9.912 eV. The error bar is √(0.000² + 0.085² + 0.001²), which is rounded to 0.09 eV.

Against the pure elements, with E_F = 0, E_f = 9.913 + (0.132) + (−5.676) + (−1)(1.828) = 2.54 ± 0.09 eV. It becomes 2.54 + (0.06) = 2.60 eV when fixed by the rival phases.

##### Its transition levels

Its lowest states cross where E_F = (1.31 − (0.40))/2 = 0.46 eV, from +2 to 0 and E_F = (2.54 − (1.31))/1 = 1.23 eV, from 0 to −1.

#### The O interstitial, from void 2

##### Charge +1

VASP printed this energy after each step of the relaxation, in eV, and then these last iterations.

```
   1 F= -.13547277E+04 E0= -.13547276E+04  d E =-.104277E-03  mag=     9.0013
   1 F= -.13553437E+04 E0= -.13553414E+04  d E =-.135534E+04  mag=     9.0006
   2 F= -.13559755E+04 E0= -.13559755E+04  d E =-.135598E+04  mag=     9.0012
   3 F= -.13561582E+04 E0= -.13561582E+04  d E =-.135616E+04  mag=     8.9998
   4 F= -.13563003E+04 E0= -.13563003E+04  d E =-.135630E+04  mag=     9.0013
   5 F= -.13563325E+04 E0= -.13563325E+04  d E =-.135633E+04  mag=     8.9991
   6 F= -.13563496E+04 E0= -.13563496E+04  d E =-.135635E+04  mag=     8.9993
   7 F= -.13563595E+04 E0= -.13563595E+04  d E =-.135636E+04  mag=     9.0007
   8 F= -.13563642E+04 E0= -.13563642E+04  d E =-.135636E+04  mag=     9.0019
   9 F= -.13563670E+04 E0= -.13563670E+04  d E =-.135637E+04  mag=     8.9999
  10 F= -.13563683E+04 E0= -.13563683E+04  d E =-.135637E+04  mag=     8.9999
  11 F= -.13563679E+04 E0= -.13563679E+04  d E =-.135637E+04  mag=     8.9999
  12 F= -.13563691E+04 E0= -.13563691E+04  d E =-.135637E+04  mag=     9.0007
  13 F= -.13563701E+04 E0= -.13563701E+04  d E =-.135637E+04  mag=     8.9996
  14 F= -.13563705E+04 E0= -.13563705E+04  d E =-.135637E+04  mag=     9.0000
  15 F= -.13563714E+04 E0= -.13563714E+04  d E =-.135637E+04  mag=     8.9998
  16 F= -.13563723E+04 E0= -.13563723E+04  d E =-.135637E+04  mag=     9.0001
   1 F= -.13563726E+04 E0= -.13563726E+04  d E =-.118632E-39  mag=     9.0000

       N       E                     dE             d eps       ncg     rms          rms(c)
...
DAV:   2    -0.135643941197E+04    0.27608E-01   -0.26685E-01  1160   0.130E+00    0.144E+00
DAV:   3    -0.135639443865E+04    0.44973E-01   -0.40570E-02  1176   0.671E-01    0.908E-01
DAV:   4    -0.135637596153E+04    0.18477E-01   -0.45724E-02  1248   0.582E-01    0.479E-01
DAV:   5    -0.135637225434E+04    0.37072E-02   -0.21815E-02  1296   0.403E-01    0.202E-01
DAV:   6    -0.135637262376E+04   -0.36942E-03   -0.41176E-03  1368   0.175E-01    0.155E-01
DAV:   7    -0.135637264641E+04   -0.22649E-04   -0.76543E-04   968   0.671E-02
   1 F= -.13563726E+04 E0= -.13563726E+04  d E =-.118632E-39  mag=     9.0000

  free  energy   TOTEN  =     -1356.37264641 eV
  energy  without entropy=    -1356.37264641  energy(sigma->0) =    -1356.37264641
```

It has 3 holes more than the nominal charges would give. It started from PET-MAD's structure, with the bonds round one or two ions bent to hold the extra charge, slightly shaken. In 18 steps F fell by 1.64 eV, E0 ended at −1356.3727 eV, and the largest force ended at 0.085 eV/Å. The cell's moment is 9.00 μB, against 8.00 without the defect. The relaxation and the second sampling of k took 26 min of wall time on 16 CPU cores.

Its atoms are O 1 to 37, F 38 to 49, Cd 50 to 59, Pb 60 to 61 and Bi 62 to 73. These are the relaxed atoms nearest to the defect, and any others that moved far, with the moments that VASP found in their spheres.

| Atom | From the defect (Å) | Offset x, y, z (Å) | Moved (Å) | Moment (μB) |
|---|---|---|---|---|
| O37 (the defect's) | 0.00 | 0.00 0.00 0.00 |  | 0.00 |
| Bi62 | 2.04 | 1.49 0.36 −1.34 | 0.18 | 0.00 |
| Bi73 | 2.33 | −1.09 −1.97 0.61 | 0.22 | 0.00 |
| Cd58 | 2.39 | −0.81 2.16 0.60 | 0.41 | 0.00 |
| O33 | 2.82 | 0.44 2.41 −1.40 | 0.32 | 0.00 |
| O21 | 2.93 | −0.36 −2.58 −1.34 | 0.49 | 0.01 |
| F39 | 2.94 | 0.65 1.76 2.26 | 0.30 | 0.01 |
| F48 | 3.04 | −2.73 1.35 −0.10 | 1.13 | 0.04 |
| O12 | 3.15 | 2.22 −0.57 2.16 | 0.18 | 0.84 |
| O17 | 3.15 | 2.56 −1.50 −1.04 | 0.18 | 0.01 |
| O8 | 3.16 | 1.24 −1.04 2.71 | 0.12 | 0.80 |
| O20 | 3.16 | 0.50 −0.33 −3.11 | 0.12 | 0.00 |
| F42 | 3.21 | 3.02 1.08 −0.04 | 0.87 | 0.00 |
| O35 | 3.47 | −2.99 −1.47 −0.97 | 0.19 | 0.22 |

VASP's levels round the last filled one were these, in eV.

```
 spin component 1
 k-point     1 :       0.2300    0.2280   -0.1670
  band No.  band energies     occupation
    256       1.4508      1.00000
    257       1.4938      1.00000
    258       1.5706      1.00000
    259       1.6589      1.00000
    260       1.7004      1.00000
    261       1.7249      1.00000
    262       3.6175      0.00000
    263       3.9139      0.00000
    264       4.0157      0.00000
    265       4.4346      0.00000
    266       4.6154      0.00000
    267       5.8655      0.00000
 spin component 2
 k-point     1 :       0.2300    0.2280   -0.1670
  band No.  band energies     occupation
    247       1.4259      1.00000
    248       1.4716      1.00000
    249       1.5148      1.00000
    250       1.6187      1.00000
    251       1.6920      1.00000
    252       1.7303      1.00000
    253       2.3558      0.00000
    254       3.4672      0.00000
    255       3.5581      0.00000
    256       3.6635      0.00000
    257       3.7110      0.00000
    258       3.7342      0.00000
```

The mean potential at the atoms differs from the perfect cell's so that +0.035 eV is added to each, and the perfect cell's highest filled level, 1.755 eV, is taken away. The shares are from VASP's projections on the atoms.

| Spin | Band | Level (eV) | Filling | Atoms spanned | Largest shares |
|---|---|---|---|---|---|
| up | 261 | 0.00 | 1.00 | 24.4 | Bi68 10%, O2 9%, O35 7% |
| up | 262 | 1.90 | 0.00 | 11.5 | Bi62 20%, O37 14%, O7 10% |
| down | 252 | 0.01 | 1.00 | 30.4 | O5 8%, O22 8%, Bi69 5% |
| down | 253 | 0.64 | 0.00 | 8 | Bi68 20%, O35 18%, O15 17% |

VASP's potentials at the atoms were these, in eV.

```
       1 -75.8680       2 -75.5512       3 -75.7825       4 -75.6581       5 -75.0397
       6 -76.0313       7 -75.7145       8 -79.3093       9 -75.8525      10 -79.3426
      11 -75.3997      12 -79.3224      13 -75.6748      14 -75.4575      15 -75.7837
      16 -75.3431      17 -75.4243      18 -79.3264      19 -75.8372      20 -75.5770
      21 -75.6860      22 -75.6365      23 -75.0511      24 -76.0258      25 -75.6333
      26 -79.6033      27 -75.9341      28 -79.4190      29 -75.4502      30 -79.5990
      31 -75.6278      32 -75.6094      33 -75.5990      34 -75.3841      35 -75.6270
      36 -79.4296      37 -75.3503      38 -79.8819      39 -79.6915      40 -79.6421
      41 -80.0083      42 -80.6645      43 -80.5600      44 -79.8728      45 -79.9061
      46 -79.7443      47 -79.9453      48 -80.3825      49 -80.4002      50 -42.8037
      51 -42.6719      52 -42.5655      53 -42.4860      54 -42.2022      55 -42.8369
      56 -42.6804      57 -42.4922      58 -42.3462      59 -42.3420      60 -99.8769
      61 -99.8773      62 -68.9661      63 -68.8484      64 -68.7404      65 -68.7800
      66 -69.0168      67 -68.7544      68 -68.9354      69 -68.8217      70 -68.7189
      71 -68.7316      72 -69.0004      73 -68.6332
```

The point-charge model gives +0.123 eV for the images. Beyond 4.77 Å the 44 far atoms' potentials differ from the model's by +0.072 V, with a scatter of 0.142 V. So E_corr = 0.123 − (+1)(0.072) = +0.052 eV.

E_defect − E_perfect = −1356.3727 − (−1349.2039) = −7.169 eV.

With the second sampling of k the same atoms gave this.

```
   1 F= -.13563535E+04 E0= -.13563535E+04  d E =-.399894E-16  mag=     9.0003
```

There the difference is −1356.3535 − (−1349.2134) = −7.140 eV. The error bar is √(0.029² + 0.142² + 0.006²), which is rounded to 0.15 eV.

Against the pure elements, with E_F = 0, E_f = −7.169 + (0.052) − (−5.676) + (+1)(1.828) = 0.39 ± 0.15 eV. It becomes 0.39 − (0.06) = 0.32 eV when fixed by the rival phases.

##### Charge 0, started with one Pb oxidised by two

VASP printed this energy after each step of the relaxation, in eV, and then these last iterations.

```
   1 F= -.13522703E+04 E0= -.13522703E+04  d E =-.810698E-12  mag=     8.0005
   1 F= -.13536289E+04 E0= -.13536289E+04  d E =-.135363E+04  mag=     8.0011
   2 F= -.13538929E+04 E0= -.13538929E+04  d E =-.135389E+04  mag=     8.0001
   3 F= -.13541486E+04 E0= -.13541486E+04  d E =-.135415E+04  mag=     8.0001
   4 F= -.13542264E+04 E0= -.13542264E+04  d E =-.135423E+04  mag=     8.0000
   5 F= -.13542731E+04 E0= -.13542731E+04  d E =-.135427E+04  mag=     8.0001
   6 F= -.13542978E+04 E0= -.13542978E+04  d E =-.135430E+04  mag=     8.0001
   7 F= -.13543098E+04 E0= -.13543098E+04  d E =-.135431E+04  mag=     7.9998
   8 F= -.13543164E+04 E0= -.13543164E+04  d E =-.135432E+04  mag=     8.0000
   9 F= -.13543186E+04 E0= -.13543186E+04  d E =-.135432E+04  mag=     8.0000
  10 F= -.13543206E+04 E0= -.13543206E+04  d E =-.135432E+04  mag=     8.0002
  11 F= -.13543210E+04 E0= -.13543210E+04  d E =-.135432E+04  mag=     8.0001
  12 F= -.13543215E+04 E0= -.13543215E+04  d E =-.135432E+04  mag=     8.0001
  13 F= -.13543215E+04 E0= -.13543215E+04  d E =-.135432E+04  mag=     8.0000
  14 F= -.13543219E+04 E0= -.13543219E+04  d E =-.135432E+04  mag=     7.9999
  15 F= -.13543221E+04 E0= -.13543221E+04  d E =-.135432E+04  mag=     8.0000
   1 F= -.13543221E+04 E0= -.13543221E+04  d E =-.764979E-32  mag=     8.0000

       N       E                     dE             d eps       ncg     rms          rms(c)
...
DAV:   2    -0.135439139944E+04    0.34165E-01   -0.23871E-01  1136   0.111E+00    0.139E+00
DAV:   3    -0.135433946744E+04    0.51932E-01   -0.52260E-02  1208   0.694E-01    0.806E-01
DAV:   4    -0.135432729054E+04    0.12177E-01   -0.34505E-02  1272   0.443E-01    0.483E-01
DAV:   5    -0.135432144871E+04    0.58418E-02   -0.22401E-02  1360   0.398E-01    0.180E-01
DAV:   6    -0.135432208654E+04   -0.63784E-03   -0.58512E-03  1248   0.177E-01    0.154E-01
DAV:   7    -0.135432214017E+04   -0.53632E-04   -0.68515E-04   968   0.566E-02
   1 F= -.13543221E+04 E0= -.13543221E+04  d E =-.764979E-32  mag=     8.0000

  free  energy   TOTEN  =     -1354.32214017 eV
  energy  without entropy=    -1354.32214017  energy(sigma->0) =    -1354.32214017
```

It has 2 holes more than the nominal charges would give. It started from the atoms of charge −1, with that cation's neighbours drawn in. In 17 steps F fell by 2.05 eV, E0 ended at −1354.3221 eV, and the largest force ended at 0.068 eV/Å. The cell's moment is 8.00 μB, against 8.00 without the defect. The relaxation and the second sampling of k took 27 min of wall time on 16 CPU cores.

Its atoms are O 1 to 37, F 38 to 49, Cd 50 to 59, Pb 60 to 61 and Bi 62 to 73. These are the relaxed atoms nearest to the defect, and any others that moved far, with the moments that VASP found in their spheres.

| Atom | From the defect (Å) | Offset x, y, z (Å) | Moved (Å) | Moment (μB) |
|---|---|---|---|---|
| O37 (the defect's) | 0.00 | 0.00 0.00 0.00 |  | 0.00 |
| Bi62 | 2.03 | 1.44 0.34 −1.39 | 0.17 | 0.00 |
| Bi73 | 2.34 | −1.15 −1.96 0.55 | 0.24 | 0.00 |
| Cd58 | 2.39 | −0.85 2.17 0.55 | 0.40 | 0.00 |
| O33 | 2.84 | 0.40 2.40 −1.46 | 0.32 | 0.00 |
| F39 | 2.89 | 0.60 1.75 2.22 | 0.33 | 0.01 |
| O21 | 2.91 | −0.39 −2.52 −1.39 | 0.40 | 0.00 |
| F48 | 2.97 | −2.67 1.28 −0.22 | 1.02 | 0.00 |
| O12 | 3.13 | 2.22 −0.56 2.13 | 0.26 | 0.84 |
| O8 | 3.14 | 1.24 −1.04 2.69 | 0.20 | 0.80 |
| O17 | 3.14 | 2.51 −1.53 −1.10 | 0.17 | 0.00 |
| O20 | 3.18 | 0.40 −0.31 −3.14 | 0.19 | 0.00 |
| F42 | 3.19 | 3.01 1.06 −0.12 | 0.84 | 0.00 |
| O35 | 3.52 | −2.95 −1.55 −1.12 | 0.14 | 0.01 |

VASP's levels round the last filled one were these, in eV.

```
 spin component 1
 k-point     1 :       0.2300    0.2280   -0.1670
  band No.  band energies     occupation
    256       1.4978      1.00000
    257       1.5407      1.00000
    258       1.6328      1.00000
    259       1.7242      1.00000
    260       1.7711      1.00000
    261       1.8683      1.00000
    262       3.6208      0.00000
    263       3.9601      0.00000
    264       4.0781      0.00000
    265       4.5199      0.00000
    266       4.7489      0.00000
    267       5.8359      0.00000
 spin component 2
 k-point     1 :       0.2300    0.2280   -0.1670
  band No.  band energies     occupation
    248       1.5004      1.00000
    249       1.5345      1.00000
    250       1.6301      1.00000
    251       1.7169      1.00000
    252       1.7684      1.00000
    253       1.8705      1.00000
    254       3.3488      0.00000
    255       3.4610      0.00000
    256       3.6306      0.00000
    257       3.6450      0.00000
    258       3.6579      0.00000
    259       3.6996      0.00000
```

The mean potential at the atoms differs from the perfect cell's so that 0.000 eV is added to each, and the perfect cell's highest filled level, 1.755 eV, is taken away. The shares are from VASP's projections on the atoms.

| Spin | Band | Level (eV) | Filling | Atoms spanned | Largest shares |
|---|---|---|---|---|---|
| up | 261 | 0.11 | 1.00 | 14.1 | O35 13%, Bi68 12%, O15 12% |
| up | 262 | 1.87 | 0.00 | 11 | Bi62 20%, O37 14%, O7 10% |
| down | 253 | 0.11 | 1.00 | 14.3 | O35 13%, Bi68 12%, O15 12% |
| down | 254 | 1.59 | 0.00 | 3.4 | O30 38%, O26 37%, O28 9% |

E_defect − E_perfect = −1354.3221 − (−1349.2039) = −5.118 eV.

With the second sampling of k the same atoms gave this.

```
   1 F= -.13543154E+04 E0= -.13543154E+04  d E =-.270341E-33  mag=     8.0003
```

There the difference is −1354.3154 − (−1349.2134) = −5.102 eV. The error bar is √(0.016² + 0.006²), which is rounded to 0.02 eV.

Against the pure elements, with E_F = 0, E_f = −5.118 − (−5.676) = 0.56 ± 0.02 eV. It becomes 0.56 − (0.06) = 0.50 eV when fixed by the rival phases.

Another start, from the atoms of charge −1, ended at nearly the same energy, in 38 min of wall time on 16 CPU cores.

```
1 F= -.13543219E+04 E0= -.13543219E+04  d E =-.410194E-33  mag=     8.0014
```

Another start ended at nearly the same energy, in 23 min of wall time on 16 CPU cores.

```
1 F= -.13543163E+04 E0= -.13543163E+04  d E =-.187074E-34  mag=     8.0000
```

##### Charge −1

VASP printed this energy after each step of the relaxation, in eV, and then these last iterations.

```
   1 F= -.13501429E+04 E0= -.13501427E+04  d E =-.339636E-03  mag=     7.0000
   1 F= -.13505029E+04 E0= -.13505028E+04  d E =-.135050E+04  mag=     7.0000
   2 F= -.13508758E+04 E0= -.13508758E+04  d E =-.135088E+04  mag=     7.0000
   3 F= -.13510151E+04 E0= -.13510151E+04  d E =-.135102E+04  mag=     7.0000
   4 F= -.13511152E+04 E0= -.13511152E+04  d E =-.135112E+04  mag=     7.0000
   5 F= -.13511755E+04 E0= -.13511755E+04  d E =-.135118E+04  mag=     7.0000
   6 F= -.13512348E+04 E0= -.13512348E+04  d E =-.135123E+04  mag=     7.0000
   7 F= -.13512542E+04 E0= -.13512542E+04  d E =-.135125E+04  mag=     7.0000
   8 F= -.13512763E+04 E0= -.13512763E+04  d E =-.135128E+04  mag=     7.0000
   9 F= -.13512948E+04 E0= -.13512948E+04  d E =-.135129E+04  mag=     7.0000
  10 F= -.13513107E+04 E0= -.13513107E+04  d E =-.135131E+04  mag=     7.0000
  11 F= -.13513167E+04 E0= -.13513167E+04  d E =-.135132E+04  mag=     7.0000
  12 F= -.13513226E+04 E0= -.13513226E+04  d E =-.135132E+04  mag=     7.0000
  13 F= -.13513243E+04 E0= -.13513243E+04  d E =-.135132E+04  mag=     7.0000
  14 F= -.13499423E+04 E0= -.13499423E+04  d E =-.134994E+04  mag=     7.0000
  15 F= -.13513173E+04 E0= -.13513173E+04  d E =-.135132E+04  mag=     7.0000
  16 F= -.13513273E+04 E0= -.13513273E+04  d E =-.135133E+04  mag=     7.0000
  17 F= -.13513306E+04 E0= -.13513306E+04  d E =-.135133E+04  mag=     7.0000
  18 F= -.13513316E+04 E0= -.13513316E+04  d E =-.135133E+04  mag=     7.0000
  19 F= -.13510790E+04 E0= -.13510790E+04  d E =-.135108E+04  mag=     7.0000
  20 F= -.13513303E+04 E0= -.13513303E+04  d E =-.135133E+04  mag=     7.0000
  21 F= -.13512986E+04 E0= -.13512986E+04  d E =-.135130E+04  mag=     7.0000
  22 F= -.13513289E+04 E0= -.13513289E+04  d E =-.135133E+04  mag=     7.0000
  23 F= -.13513113E+04 E0= -.13513113E+04  d E =-.135131E+04  mag=     7.0000
   1 F= -.13513120E+04 E0= -.13513120E+04  d E =-.191336E-32  mag=     7.0000
   1 F= -.13513320E+04 E0= -.13513320E+04  d E =-.339937E-37  mag=     7.0000

       N       E                     dE             d eps       ncg     rms          rms(c)
DAV:   1    -0.135133198758E+04   -0.13513E+04   -0.33933E-04   576   0.499E-02    0.203E-02
DAV:   2    -0.135133199057E+04   -0.29808E-05   -0.73832E-05   624   0.289E-02    0.225E-02
DAV:   3    -0.135133199267E+04   -0.20998E-05   -0.24029E-05   584   0.167E-02
   1 F= -.13513320E+04 E0= -.13513320E+04  d E =-.339937E-37  mag=     7.0000

  free  energy   TOTEN  =     -1351.33199267 eV
  energy  without entropy=    -1351.33199267  energy(sigma->0) =    -1351.33199267
```

It has 1 hole more than the nominal charges would give. It started from PET-MAD's structure, with the bonds round one or two ions bent to hold the extra charge, slightly shaken. In 26 steps F fell by 1.19 eV, E0 ended at −1351.3320 eV, and the largest force ended at 0.064 eV/Å. The cell's moment is 7.00 μB, against 8.00 without the defect. The relaxation and the second sampling of k took 92 min of wall time on 16 CPU cores.

Its atoms are O 1 to 37, F 38 to 49, Cd 50 to 59, Pb 60 to 61 and Bi 62 to 73. These are the relaxed atoms nearest to the defect, and any others that moved far, with the moments that VASP found in their spheres.

| Atom | From the defect (Å) | Offset x, y, z (Å) | Moved (Å) | Moment (μB) |
|---|---|---|---|---|
| O37 (the defect's) | 0.00 | 0.00 0.00 0.00 |  | −0.30 |
| Bi62 | 2.15 | 1.70 0.38 −1.26 | 0.09 | −0.12 |
| Bi73 | 2.26 | −1.03 −1.95 0.52 | 0.19 | −0.03 |
| Cd58 | 2.46 | −0.77 2.27 0.55 | 0.33 | 0.00 |
| O21 | 2.92 | −0.25 −2.56 −1.38 | 0.51 | 0.01 |
| F39 | 2.93 | 0.73 1.81 2.18 | 0.27 | 0.01 |
| F48 | 2.96 | −2.62 1.36 −0.15 | 1.10 | 0.00 |
| O33 | 3.02 | 0.37 2.64 −1.42 | 0.08 | −0.05 |
| O8 | 3.13 | 1.32 −0.97 2.66 | 0.11 | 0.80 |
| O12 | 3.14 | 2.29 −0.50 2.09 | 0.16 | 0.83 |
| O20 | 3.16 | 0.68 −0.35 −3.07 | 0.12 | −0.02 |
| O17 | 3.27 | 2.67 −1.59 −1.01 | 0.10 | −0.04 |
| O35 | 3.37 | −2.81 −1.51 −1.08 | 0.10 | 0.00 |
| O11 | 3.60 | 0.64 −3.41 0.95 | 0.09 | −0.02 |

VASP's levels round the last filled one were these, in eV.

```
 spin component 1
 k-point     1 :       0.2300    0.2280   -0.1670
  band No.  band energies     occupation
    256       1.5750      1.00000
    257       1.5991      1.00000
    258       1.6863      1.00000
    259       1.7772      1.00000
    260       1.8676      1.00000
    261       1.9199      1.00000
    262       3.0836      0.00000
    263       3.9815      0.00000
    264       4.0724      0.00000
    265       4.6405      0.00000
    266       4.8259      0.00000
    267       5.9528      0.00000
 spin component 2
 k-point     1 :       0.2300    0.2280   -0.1670
  band No.  band energies     occupation
    249       1.5731      1.00000
    250       1.6584      1.00000
    251       1.7114      1.00000
    252       1.7810      1.00000
    253       1.8776      1.00000
    254       2.3358      1.00000
    255       3.3597      0.00000
    256       3.4637      0.00000
    257       3.5133      0.00000
    258       3.5675      0.00000
    259       3.5804      0.00000
    260       3.6615      0.00000
```

The mean potential at the atoms differs from the perfect cell's so that −0.032 eV is added to each, and the perfect cell's highest filled level, 1.755 eV, is taken away. The shares are from VASP's projections on the atoms.

| Spin | Band | Level (eV) | Filling | Atoms spanned | Largest shares |
|---|---|---|---|---|---|
| up | 261 | 0.13 | 1.00 | 18.4 | O37 12%, O35 9%, Bi73 8% |
| up | 262 | 1.30 | 0.00 | 7.2 | O37 26%, Bi62 20%, O7 14% |
| down | 254 | 0.55 | 1.00 | 10.2 | Bi62 18%, O37 17%, O7 12% |
| down | 255 | 1.57 | 0.00 | 3.9 | O30 33%, O26 32%, O28 15% |

VASP's potentials at the atoms were these, in eV.

```
       1 -75.7683       2 -75.1795       3 -75.7293       4 -75.6532       5 -75.0727
       6 -75.8463       7 -75.4451       8 -79.5533       9 -75.8542      10 -79.5365
      11 -75.1400      12 -79.5485      13 -75.6104      14 -75.3331      15 -75.2380
      16 -75.2729      17 -75.3389      18 -79.5386      19 -75.7833      20 -75.3183
      21 -75.5805      22 -75.5851      23 -75.0665      24 -75.8470      25 -75.3873
      26 -79.6773      27 -75.8744      28 -79.5967      29 -75.1124      30 -79.6849
      31 -75.6182      32 -75.4742      33 -75.2205      34 -75.2996      35 -75.2861
      36 -79.6033      37 -74.9644      38 -79.9394      39 -79.8060      40 -79.8173
      41 -79.9011      42 -79.9889      43 -80.5473      44 -79.9121      45 -79.9442
      46 -79.8598      47 -79.8820      48 -79.9643      49 -80.4486      50 -42.7096
      51 -42.7253      52 -42.6862      53 -42.3877      54 -42.2680      55 -42.7410
      56 -42.7154      57 -42.6208      58 -42.2608      59 -42.4058      60 -99.6801
      61 -99.7186      62 -68.6157      63 -68.7811      64 -68.7211      65 -68.8618
      66 -69.0043      67 -68.6581      68 -68.5605      69 -68.8103      70 -68.6377
      71 -68.8160      72 -69.0190      73 -68.5586
```

The point-charge model gives +0.123 eV for the images. Beyond 4.77 Å the 46 far atoms' potentials differ from the model's by −0.038 V, with a scatter of 0.064 V. So E_corr = 0.123 − (−1)(−0.038) = +0.086 eV.

E_defect − E_perfect = −1351.3320 − (−1349.2039) = −2.128 eV.

With the second sampling of k the same atoms gave this.

```
   1 F= -.13513429E+04 E0= -.13513429E+04  d E =-.283585E-15  mag=     7.0000
```

There the difference is −1351.3429 − (−1349.2134) = −2.129 eV. The error bar is √(0.001² + 0.064² + 0.001²), which is rounded to 0.07 eV.

Against the pure elements, with E_F = 0, E_f = −2.128 + (0.086) − (−5.676) + (−1)(1.828) = 1.81 ± 0.07 eV. It becomes 1.81 − (0.06) = 1.74 eV when fixed by the rival phases.

Another start, from the atoms of charge 0, ended at nearly the same energy, in 54 min of wall time on 16 CPU cores.

```
1 F= -.13513232E+04 E0= -.13513232E+04  d E =-.106318E-11  mag=     9.0000
```

##### Charge −2

VASP printed this energy after each step of the relaxation, in eV, and then these last iterations.

```
   1 F= -.13465616E+04 E0= -.13465590E+04  d E =-.516214E-02  mag=     7.9998
   1 F= -.13470141E+04 E0= -.13470097E+04  d E =-.134701E+04  mag=     8.3594
   2 F= -.13458213E+04 E0= -.13458156E+04  d E =-.134582E+04  mag=     9.0207
   3 F= -.13473453E+04 E0= -.13473397E+04  d E =-.134735E+04  mag=     8.7929
   4 F= -.13475029E+04 E0= -.13475006E+04  d E =-.134750E+04  mag=     8.1837
   5 F= -.13477841E+04 E0= -.13477841E+04  d E =-.134778E+04  mag=     8.0000
   6 F= -.13477825E+04 E0= -.13477825E+04  d E =-.134778E+04  mag=     8.0000
   7 F= -.13481907E+04 E0= -.13481907E+04  d E =-.134819E+04  mag=     8.0000
   8 F= -.13483452E+04 E0= -.13483452E+04  d E =-.134835E+04  mag=     8.0000
   9 F= -.13485096E+04 E0= -.13485096E+04  d E =-.134851E+04  mag=     8.0000
  10 F= -.13485979E+04 E0= -.13485979E+04  d E =-.134860E+04  mag=     8.0000
  11 F= -.13486347E+04 E0= -.13486347E+04  d E =-.134863E+04  mag=     8.0000
  12 F= -.13486706E+04 E0= -.13486706E+04  d E =-.134867E+04  mag=     8.0000
  13 F= -.13486827E+04 E0= -.13486827E+04  d E =-.134868E+04  mag=     8.0000
  14 F= -.13486972E+04 E0= -.13486972E+04  d E =-.134870E+04  mag=     8.0000
  15 F= -.13487077E+04 E0= -.13487077E+04  d E =-.134871E+04  mag=     8.0000
  16 F= -.13487050E+04 E0= -.13487050E+04  d E =-.134870E+04  mag=     8.0000
  17 F= -.13487187E+04 E0= -.13487187E+04  d E =-.134872E+04  mag=     8.0000
  18 F= -.13487239E+04 E0= -.13487239E+04  d E =-.134872E+04  mag=     8.0000
  19 F= -.13487284E+04 E0= -.13487284E+04  d E =-.134873E+04  mag=     8.0000
   1 F= -.13487304E+04 E0= -.13487304E+04  d E =-.294112E-16  mag=     8.0000

       N       E                     dE             d eps       ncg     rms          rms(c)
DAV:   1    -0.134873039547E+04   -0.13487E+04   -0.29258E-04   624   0.370E-02    0.157E-02
DAV:   2    -0.134873040461E+04   -0.91397E-05   -0.56822E-05   576   0.252E-02    0.174E-02
DAV:   3    -0.134873040746E+04   -0.28478E-05   -0.17762E-05   552   0.138E-02
   1 F= -.13487304E+04 E0= -.13487304E+04  d E =-.294112E-16  mag=     8.0000

  free  energy   TOTEN  =     -1348.73040746 eV
  energy  without entropy=    -1348.73040746  energy(sigma->0) =    -1348.73040746
```

At this charge every ion could keep its nominal one. It started from PET-MAD's structure, slightly shaken. In 21 steps F fell by 2.17 eV, E0 ended at −1348.7304 eV, and the largest force ended at 0.062 eV/Å. The cell's moment is 8.00 μB, against 8.00 without the defect. The relaxation and the second sampling of k took 93 min of wall time on 16 CPU cores.

Its atoms are O 1 to 37, F 38 to 49, Cd 50 to 59, Pb 60 to 61 and Bi 62 to 73. These are the relaxed atoms nearest to the defect, and any others that moved far, with the moments that VASP found in their spheres.

| Atom | From the defect (Å) | Offset x, y, z (Å) | Moved (Å) | Moment (μB) |
|---|---|---|---|---|
| O37 (the defect's) | 0.00 | 0.00 0.00 0.00 |  | 0.00 |
| Bi62 | 2.14 | 1.85 0.44 −0.98 | 0.18 | 0.00 |
| Bi73 | 2.22 | −0.88 −1.91 0.71 | 0.19 | 0.01 |
| Cd58 | 2.49 | −0.66 2.29 0.71 | 0.32 | 0.00 |
| O21 | 2.86 | −0.08 −2.60 −1.17 | 0.58 | 0.00 |
| F48 | 2.96 | −2.59 1.43 0.17 | 1.25 | 0.00 |
| O20 | 2.98 | 0.92 −0.31 −2.82 | 0.17 | 0.00 |
| O33 | 3.00 | 0.45 2.70 −1.22 | 0.02 | 0.00 |
| F39 | 3.06 | 0.85 1.79 2.33 | 0.19 | 0.01 |
| O35 | 3.14 | −2.62 −1.52 −0.84 | 0.10 | 0.01 |
| O8 | 3.31 | 1.51 −0.96 2.78 | 0.11 | 0.80 |
| O17 | 3.32 | 2.83 −1.57 −0.74 | 0.16 | 0.01 |
| O12 | 3.33 | 2.46 −0.46 2.20 | 0.11 | 0.82 |
| Bi69 | 3.35 | −0.93 −1.58 −2.80 | 0.15 | 0.00 |
| Bi68 | 4.19 | −4.01 0.38 −1.12 | 0.31 | 0.00 |
| F42 | 4.58 | 4.55 0.47 −0.03 | 0.60 | 0.00 |

VASP's levels round the last filled one were these, in eV.

```
 spin component 1
 k-point     1 :       0.2300    0.2280   -0.1670
  band No.  band energies     occupation
    257       1.7026      1.00000
    258       1.7230      1.00000
    259       1.8559      1.00000
    260       1.9218      1.00000
    261       1.9814      1.00000
    262       2.2724      1.00000
    263       3.9867      0.00000
    264       4.1199      0.00000
    265       4.6862      0.00000
    266       4.8938      0.00000
    267       6.0058      0.00000
    268       6.0343      0.00000
 spin component 2
 k-point     1 :       0.2300    0.2280   -0.1670
  band No.  band energies     occupation
    249       1.7020      1.00000
    250       1.7286      1.00000
    251       1.8587      1.00000
    252       1.9227      1.00000
    253       1.9835      1.00000
    254       2.2485      1.00000
    255       3.2916      0.00000
    256       3.3183      0.00000
    257       3.4377      0.00000
    258       3.4646      0.00000
    259       3.4914      0.00000
    260       3.5131      0.00000
```

The mean potential at the atoms differs from the perfect cell's so that −0.057 eV is added to each, and the perfect cell's highest filled level, 1.755 eV, is taken away. The shares are from VASP's projections on the atoms.

| Spin | Band | Level (eV) | Filling | Atoms spanned | Largest shares |
|---|---|---|---|---|---|
| up | 260 | 0.11 | 1.00 | 18 | O37 16%, O35 9%, O33 6% |
| up | 261 | 0.17 | 1.00 | 17.2 | O37 14%, O35 9%, Bi68 9% |
| up | 262 | 0.46 | 1.00 | 9.8 | O37 20%, Bi62 14%, O7 12% |
| up | 263 | 2.18 | 0.00 | 12.2 | Bi72 20%, O34 9%, O4 8% |
| down | 252 | 0.11 | 1.00 | 16.7 | O37 18%, O35 9%, O33 6% |
| down | 253 | 0.17 | 1.00 | 17.8 | O37 12%, O35 9%, Bi68 9% |
| down | 254 | 0.44 | 1.00 | 9.7 | O37 20%, Bi62 15%, O7 13% |
| down | 255 | 1.48 | 0.00 | 6.6 | O26 22%, O30 22%, O28 13% |

VASP's potentials at the atoms were these, in eV.

```
       1 -75.6353       2 -75.1721       3 -75.6306       4 -75.6908       5 -75.0838
       6 -75.7979       7 -74.9810       8 -79.6996       9 -75.8685      10 -79.6574
      11 -74.9793      12 -79.7062      13 -75.6165      14 -75.0676      15 -75.2031
      16 -75.2508      17 -75.1763      18 -79.6677      19 -75.7861      20 -75.3309
      21 -75.5761      22 -75.5674      23 -75.0518      24 -75.8451      25 -75.2956
      26 -79.6979      27 -75.8571      28 -79.6840      29 -74.9580      30 -79.7058
      31 -75.5352      32 -75.3367      33 -75.0518      34 -75.3162      35 -75.2468
      36 -79.6921      37 -74.4149      38 -80.0080      39 -79.8627      40 -79.9031
      41 -79.9304      42 -79.6597      43 -80.5085      44 -79.9295      45 -79.9099
      46 -79.9083      47 -79.8488      48 -79.9210      49 -80.4689      50 -42.7115
      51 -42.7373      52 -42.7532      53 -42.4385      54 -42.2837      55 -42.6657
      56 -42.7570      57 -42.6760      58 -42.2603      59 -42.3731      60 -99.6239
      61 -99.6328      62 -68.3540      63 -68.7595      64 -68.6175      65 -68.9006
      66 -68.9754      67 -68.5549      68 -68.5423      69 -68.8921      70 -68.6830
      71 -68.8731      72 -69.0613      73 -68.4245
```

The point-charge model gives +0.493 eV for the images. Beyond 4.77 Å the 46 far atoms' potentials differ from the model's by −0.074 V, with a scatter of 0.083 V. So E_corr = 0.493 − (−2)(−0.074) = +0.346 eV.

E_defect − E_perfect = −1348.7304 − (−1349.2039) = 0.474 eV.

With the second sampling of k the same atoms gave this.

```
   1 F= -.13487616E+04 E0= -.13487616E+04  d E =-.267701E-38  mag=     8.0000
```

There the difference is −1348.7616 − (−1349.2134) = 0.452 eV. The error bar is √(0.022² + 0.166² + 0.002²), which is rounded to 0.17 eV.

Against the pure elements, with E_F = 0, E_f = 0.474 + (0.346) − (−5.676) + (−2)(1.828) = 2.84 ± 0.17 eV. It becomes 2.84 − (0.06) = 2.78 eV when fixed by the rival phases.

##### Its transition levels

Its lowest states cross where E_F = (0.56 − (0.39))/1 = 0.17 eV, from +1 to 0 and E_F = (2.84 − (0.56))/2 = 1.14 eV, from 0 to −2.

#### The O-on-F antisite, on site F2

##### Charge +1, started with one Pb oxidised by two

VASP printed this energy after each step of the relaxation, in eV, and then these last iterations.

```
   1 F= -.13484714E+04 E0= -.13484709E+04  d E =-.117120E-02  mag=    10.0015
   1 F= -.13501424E+04 E0= -.13501392E+04  d E =-.135014E+04  mag=     9.9997
   2 F= -.13501971E+04 E0= -.13501946E+04  d E =-.135020E+04  mag=    10.0000
   3 F= -.13503123E+04 E0= -.13503111E+04  d E =-.135031E+04  mag=    10.0000
   4 F= -.13503245E+04 E0= -.13503244E+04  d E =-.135032E+04  mag=    10.0001
   5 F= -.13503373E+04 E0= -.13503373E+04  d E =-.135034E+04  mag=    10.0004
   6 F= -.13503436E+04 E0= -.13503436E+04  d E =-.135034E+04  mag=     9.9996
   7 F= -.13503492E+04 E0= -.13503492E+04  d E =-.135035E+04  mag=    10.0003
   8 F= -.13503559E+04 E0= -.13503559E+04  d E =-.135036E+04  mag=    10.0007
   9 F= -.13503548E+04 E0= -.13503548E+04  d E =-.135035E+04  mag=    10.0003
  10 F= -.13503691E+04 E0= -.13503691E+04  d E =-.135037E+04  mag=     9.9997
  11 F= -.13503726E+04 E0= -.13503726E+04  d E =-.135037E+04  mag=     9.9999
  12 F= -.13503767E+04 E0= -.13503767E+04  d E =-.135038E+04  mag=    10.0003
  13 F= -.13503798E+04 E0= -.13503798E+04  d E =-.135038E+04  mag=     9.9999
  14 F= -.13503810E+04 E0= -.13503810E+04  d E =-.135038E+04  mag=    10.0000
  15 F= -.13503822E+04 E0= -.13503822E+04  d E =-.135038E+04  mag=    10.0000
  16 F= -.13503831E+04 E0= -.13503831E+04  d E =-.135038E+04  mag=     9.9998
  17 F= -.13503836E+04 E0= -.13503836E+04  d E =-.135038E+04  mag=    10.0000
  18 F= -.13503841E+04 E0= -.13503841E+04  d E =-.135038E+04  mag=    10.0000
   1 F= -.13503844E+04 E0= -.13503844E+04  d E =-.551309E-25  mag=    10.0000
   1 F= -.13502799E+04 E0= -.13502799E+04  d E =-.112592E-25  mag=    10.0003
   1 F= -.13503844E+04 E0= -.13503844E+04  d E =-.163661E-25  mag=    10.0000

       N       E                     dE             d eps       ncg     rms          rms(c)
...
DAV:  11    -0.135038509400E+04   -0.14782E-02   -0.13916E-02  1224   0.303E-01    0.264E-01
DAV:  12    -0.135038475574E+04    0.33826E-03   -0.18157E-03  1256   0.130E-01    0.188E-01
DAV:  13    -0.135038476257E+04   -0.68268E-05   -0.40094E-03  1176   0.196E-01    0.138E-01
DAV:  14    -0.135038449883E+04    0.26374E-03   -0.82414E-04  1104   0.133E-01    0.132E-01
DAV:  15    -0.135038432755E+04    0.17128E-03   -0.22971E-03  1088   0.157E-01    0.564E-02
DAV:  16    -0.135038442149E+04   -0.93940E-04   -0.57284E-04   864   0.635E-02
   1 F= -.13503844E+04 E0= -.13503844E+04  d E =-.163661E-25  mag=    10.0000

  free  energy   TOTEN  =     -1350.38442149 eV
  energy  without entropy=    -1350.38442149  energy(sigma->0) =    -1350.38442149
```

It has 2 holes more than the nominal charges would give. It started from the atoms of charge 0, with that cation's neighbours drawn in. In 22 steps F fell by 1.91 eV, E0 ended at −1350.3844 eV, and the largest force ended at 0.047 eV/Å. The cell's moment is 10.00 μB, against 8.00 without the defect. The relaxation and the second sampling of k took 31 min of wall time on 16 CPU cores.

Its atoms are O 1 to 37, F 38 to 48, Cd 49 to 58, Pb 59 to 60 and Bi 61 to 72. These are the relaxed atoms nearest to the defect, and any others that moved far, with the moments that VASP found in their spheres.

| Atom | From the defect (Å) | Offset x, y, z (Å) | Moved (Å) | Moment (μB) |
|---|---|---|---|---|
| O37 (the defect's) | 0.00 | 0.00 0.00 0.00 | 0.11 | 0.74 |
| Cd52 | 2.25 | −1.55 0.68 −1.49 | 0.03 | 0.01 |
| Cd51 | 2.28 | −1.09 0.17 2.00 | 0.02 | 0.00 |
| Cd58 | 2.28 | 1.28 1.87 0.27 | 0.08 | 0.01 |
| O30 | 2.72 | 1.49 −2.27 −0.15 | 0.18 | 0.82 |
| O26 | 2.72 | 0.52 −2.63 0.51 | 0.25 | 0.82 |
| F38 | 2.78 | −2.71 0.43 0.48 | 0.06 | 0.01 |
| O23 | 2.97 | 0.20 2.04 2.14 | 0.06 | 0.05 |
| O11 | 2.98 | −0.40 2.73 −1.12 | 0.02 | 0.06 |
| F44 | 3.06 | 2.99 0.41 0.52 | 0.11 | 0.01 |
| O28 | 3.18 | 1.58 −0.82 2.63 | 0.03 | 0.80 |
| O15 | 3.51 | −0.29 0.79 −3.41 | 0.03 | 0.01 |
| F41 | 3.57 | −1.31 −1.81 2.78 | 0.03 | 0.01 |
| F42 | 3.58 | −2.48 −1.13 −2.33 | 0.15 | 0.00 |

VASP's levels round the last filled one were these, in eV.

```
 spin component 1
 k-point     1 :       0.2300    0.2280   -0.1670
  band No.  band energies     occupation
    253       1.4557      1.00000
    254       1.4680      1.00000
    255       1.5357      1.00000
    256       1.5780      1.00000
    257       1.7059      1.00000
    258       1.7282      1.00000
    259       3.9452      0.00000
    260       4.0313      0.00000
    261       4.4779      0.00000
    262       4.6568      0.00000
    263       5.7399      0.00000
    264       5.8124      0.00000
 spin component 2
 k-point     1 :       0.2300    0.2280   -0.1670
  band No.  band energies     occupation
    243       1.4794      1.00000
    244       1.5135      1.00000
    245       1.5671      1.00000
    246       1.6073      1.00000
    247       1.6503      1.00000
    248       1.7571      1.00000
    249       2.0795      0.00000
    250       3.0370      0.00000
    251       3.2833      0.00000
    252       3.3850      0.00000
    253       3.4551      0.00000
    254       3.5532      0.00000
```

The mean potential at the atoms differs from the perfect cell's so that +0.030 eV is added to each, and the perfect cell's highest filled level, 1.755 eV, is taken away. The shares are from VASP's projections on the atoms.

| Spin | Band | Level (eV) | Filling | Atoms spanned | Largest shares |
|---|---|---|---|---|---|
| up | 258 | 0.00 | 1.00 | 23.5 | O4 9%, O7 8%, O17 7% |
| up | 259 | 2.22 | 0.00 | 15.6 | Bi65 16%, Bi71 9%, O16 8% |
| down | 248 | 0.03 | 1.00 | 25.1 | O4 8%, O7 8%, O17 7% |
| down | 249 | 0.35 | 0.00 | 12.6 | Bi68 17%, O22 13%, O20 11% |
| down | 250 | 1.31 | 0.00 | 1.9 | O37 72%, O23 4%, O11 4% |

VASP's potentials at the atoms were these, in eV.

```
       1 -75.7629       2 -75.3230       3 -75.8342       4 -75.6531       5 -75.1943
       6 -75.8793       7 -75.5041       8 -79.6750       9 -75.8723      10 -79.3646
      11 -75.3493      12 -79.6740      13 -75.6228      14 -75.7102      15 -75.2319
      16 -75.3018      17 -75.4786      18 -79.3698      19 -75.8258      20 -75.5114
      21 -75.8938      22 -75.9623      23 -75.1084      24 -75.7490      25 -75.6701
      26 -79.8166      27 -75.9823      28 -79.3913      29 -75.2317      30 -79.7956
      31 -75.5749      32 -75.7003      33 -75.2352      34 -75.2814      35 -75.7948
      36 -79.3782      37 -75.6789      38 -79.8954      39 -79.8520      40 -79.8477
      41 -79.9166      42 -80.1595      43 -80.6955      44 -79.9283      45 -79.8115
      46 -79.8118      47 -79.9915      48 -80.5211      49 -42.5987      50 -42.7173
      51 -42.5979      52 -42.4030      53 -42.3372      54 -42.5668      55 -42.7403
      56 -42.6130      57 -42.3272      58 -42.4262      59 -99.7390      60 -99.8028
      61 -68.7991      62 -68.7921      63 -68.6532      64 -68.7608      65 -68.9811
      66 -68.7797      67 -68.8132      68 -69.1010      69 -68.6668      70 -68.9587
      71 -68.9395      72 -68.8311
```

The point-charge model gives +0.123 eV for the images. Beyond 4.77 Å the 44 far atoms' potentials differ from the model's by +0.089 V, with a scatter of 0.111 V. So E_corr = 0.123 − (+1)(0.089) = +0.035 eV.

E_defect − E_perfect = −1350.3844 − (−1349.2039) = −1.180 eV.

With the second sampling of k the same atoms gave this.

```
   1 F= -.13503919E+04 E0= -.13503919E+04  d E =-.774193E-25  mag=    10.0002
```

There the difference is −1350.3919 − (−1349.2134) = −1.179 eV. The error bar is √(0.002² + 0.111² + 0.000²), which is rounded to 0.11 eV.

Against the pure elements, with E_F = 0, E_f = −1.180 + (0.035) − (−5.676) + (−2.857) + (+1)(1.828) = 3.50 ± 0.11 eV. It becomes 3.50 − (0.06) + (−2.32) = 1.12 eV when fixed by the rival phases.

Another start ended at nearly the same energy, in 31 min of wall time on 16 CPU cores.

```
1 F= -.13503816E+04 E0= -.13503816E+04  d E =-.713930E-11  mag=    10.0000
```

##### Charge 0

VASP printed this energy after each step of the relaxation, in eV, and then these last iterations.

```
   1 F= -.13468716E+04 E0= -.13468716E+04  d E =-.826847E-28  mag=     9.0002
   1 F= -.13475663E+04 E0= -.13475663E+04  d E =-.134757E+04  mag=     9.0013
   2 F= -.13481380E+04 E0= -.13481380E+04  d E =-.134814E+04  mag=     8.9990
   3 F= -.13483303E+04 E0= -.13483303E+04  d E =-.134833E+04  mag=     8.9996
   4 F= -.13483952E+04 E0= -.13483952E+04  d E =-.134840E+04  mag=     8.9991
   5 F= -.13484296E+04 E0= -.13484296E+04  d E =-.134843E+04  mag=     8.9993
   6 F= -.13484444E+04 E0= -.13484444E+04  d E =-.134844E+04  mag=     9.0002
   7 F= -.13484546E+04 E0= -.13484546E+04  d E =-.134845E+04  mag=     8.9995
   8 F= -.13484621E+04 E0= -.13484621E+04  d E =-.134846E+04  mag=     9.0008
   9 F= -.13484679E+04 E0= -.13484679E+04  d E =-.134847E+04  mag=     8.9996
  10 F= -.13484708E+04 E0= -.13484708E+04  d E =-.134847E+04  mag=     9.0000
  11 F= -.13484732E+04 E0= -.13484732E+04  d E =-.134847E+04  mag=     8.9998
  12 F= -.13484753E+04 E0= -.13484753E+04  d E =-.134848E+04  mag=     9.0001
  13 F= -.13484776E+04 E0= -.13484776E+04  d E =-.134848E+04  mag=     9.0000
  14 F= -.13484799E+04 E0= -.13484799E+04  d E =-.134848E+04  mag=     8.9996
  15 F= -.13484831E+04 E0= -.13484831E+04  d E =-.134848E+04  mag=     9.0001
  16 F= -.13484868E+04 E0= -.13484868E+04  d E =-.134849E+04  mag=     8.9999
  17 F= -.13484901E+04 E0= -.13484901E+04  d E =-.134849E+04  mag=     9.0002
  18 F= -.13484924E+04 E0= -.13484924E+04  d E =-.134849E+04  mag=     8.9996
  19 F= -.13484948E+04 E0= -.13484948E+04  d E =-.134849E+04  mag=     9.0001
  20 F= -.13484971E+04 E0= -.13484971E+04  d E =-.134850E+04  mag=     8.9999
  21 F= -.13485010E+04 E0= -.13485010E+04  d E =-.134850E+04  mag=     9.0000
  22 F= -.13485049E+04 E0= -.13485049E+04  d E =-.134850E+04  mag=     9.0001
  23 F= -.13485094E+04 E0= -.13485094E+04  d E =-.134851E+04  mag=     9.0000
  24 F= -.13485143E+04 E0= -.13485143E+04  d E =-.134851E+04  mag=     9.0001
  25 F= -.13485189E+04 E0= -.13485189E+04  d E =-.134852E+04  mag=     9.0000
  26 F= -.13485224E+04 E0= -.13485224E+04  d E =-.134852E+04  mag=     9.0000
  27 F= -.13485224E+04 E0= -.13485224E+04  d E =-.134852E+04  mag=     9.0000
  28 F= -.13485268E+04 E0= -.13485268E+04  d E =-.134853E+04  mag=     8.9999
   1 F= -.13485278E+04 E0= -.13485278E+04  d E =-.796581E-42  mag=     9.0000
   1 F= -.13484989E+04 E0= -.13484989E+04  d E =-.327447E-36  mag=     9.0000
   1 F= -.13485272E+04 E0= -.13485272E+04  d E =-.201818E-11  mag=     9.0000

       N       E                     dE             d eps       ncg     rms          rms(c)
...
DAV:   6    -0.134853728090E+04    0.73705E-02   -0.83181E-02  1304   0.761E-01    0.858E-01
DAV:   7    -0.134853380863E+04    0.34723E-02   -0.22718E-02  1440   0.407E-01    0.628E-01
DAV:   8    -0.134852903683E+04    0.47718E-02   -0.15513E-02  1264   0.568E-01    0.286E-01
DAV:   9    -0.134852736561E+04    0.16712E-02   -0.99473E-03  1568   0.399E-01    0.181E-01
DAV:  10    -0.134852727865E+04    0.86959E-04   -0.90081E-03  1232   0.315E-01    0.152E-01
DAV:  11    -0.134852723710E+04    0.41546E-04   -0.13143E-03  1144   0.113E-01
   1 F= -.13485272E+04 E0= -.13485272E+04  d E =-.201818E-11  mag=     9.0000

  free  energy   TOTEN  =     -1348.52723710 eV
  energy  without entropy=    -1348.52723710  energy(sigma->0) =    -1348.52723710
```

It has 1 hole more than the nominal charges would give. It started from PET-MAD's structure, with the bonds round one or two ions bent to hold the extra charge, slightly shaken. In 32 steps F fell by 1.66 eV, E0 ended at −1348.5272 eV, and the largest force ended at 0.286 eV/Å. The cell's moment is 9.00 μB, against 8.00 without the defect. The relaxation and the second sampling of k took 45 min of wall time on 16 CPU cores.

Its atoms are O 1 to 37, F 38 to 48, Cd 49 to 58, Pb 59 to 60 and Bi 61 to 72. These are the relaxed atoms nearest to the defect, and any others that moved far, with the moments that VASP found in their spheres.

| Atom | From the defect (Å) | Offset x, y, z (Å) | Moved (Å) | Moment (μB) |
|---|---|---|---|---|
| O37 (the defect's) | 0.00 | 0.00 0.00 0.00 | 0.09 | 0.73 |
| Cd52 | 2.25 | −1.54 0.70 −1.49 | 0.02 | 0.01 |
| Cd58 | 2.27 | 1.25 1.88 0.24 | 0.04 | 0.01 |
| Cd51 | 2.28 | −1.09 0.18 2.00 | 0.01 | 0.00 |
| O30 | 2.67 | 1.45 −2.24 −0.10 | 0.19 | 0.83 |
| O26 | 2.68 | 0.46 −2.58 0.55 | 0.29 | 0.81 |
| F38 | 2.79 | −2.72 0.43 0.48 | 0.04 | 0.01 |
| O23 | 2.97 | 0.16 2.07 2.12 | 0.03 | 0.04 |
| O11 | 3.00 | −0.41 2.75 −1.13 | 0.01 | 0.05 |
| F44 | 3.03 | 2.96 0.40 0.48 | 0.05 | 0.01 |
| O28 | 3.22 | 1.59 −0.81 2.68 | 0.07 | 0.80 |
| F42 | 3.49 | −2.36 −1.17 −2.30 | 0.03 | 0.00 |
| O15 | 3.53 | −0.29 0.84 −3.42 | 0.01 | 0.00 |
| F41 | 3.58 | −1.31 −1.78 2.82 | 0.06 | 0.00 |

VASP's levels round the last filled one were these, in eV.

```
 spin component 1
 k-point     1 :       0.2300    0.2280   -0.1670
  band No.  band energies     occupation
    253       1.5045      1.00000
    254       1.5140      1.00000
    255       1.5952      1.00000
    256       1.6360      1.00000
    257       1.7469      1.00000
    258       1.7703      1.00000
    259       4.0251      0.00000
    260       4.1168      0.00000
    261       4.6249      0.00000
    262       4.7703      0.00000
    263       5.7459      0.00000
    264       5.8010      0.00000
 spin component 2
 k-point     1 :       0.2300    0.2280   -0.1670
  band No.  band energies     occupation
    244       1.5268      1.00000
    245       1.5715      1.00000
    246       1.6223      1.00000
    247       1.6623      1.00000
    248       1.7588      1.00000
    249       1.7698      1.00000
    250       2.9624      0.00000
    251       3.2177      0.00000
    252       3.3280      0.00000
    253       3.3876      0.00000
    254       3.4806      0.00000
    255       3.6819      0.00000
```

The mean potential at the atoms differs from the perfect cell's so that −0.010 eV is added to each, and the perfect cell's highest filled level, 1.755 eV, is taken away. The shares are from VASP's projections on the atoms.

| Spin | Band | Level (eV) | Filling | Atoms spanned | Largest shares |
|---|---|---|---|---|---|
| up | 258 | 0.00 | 1.00 | 30.5 | O25 7%, O35 6%, O2 5% |
| up | 259 | 2.26 | 0.00 | 16.8 | Bi65 14%, Bi71 11%, O16 6% |
| down | 249 | 0.00 | 1.00 | 34.2 | O7 5%, O20 5%, O5 5% |
| down | 250 | 1.20 | 0.00 | 2 | O37 71%, O11 5%, O23 4% |
| down | 251 | 1.45 | 0.00 | 2.8 | O30 43%, O26 41%, O28 5% |

E_defect − E_perfect = −1348.5272 − (−1349.2039) = 0.677 eV.

With the second sampling of k the same atoms gave this.

```
   1 F= -.13485356E+04 E0= -.13485356E+04  d E =-.816621E-41  mag=     9.0000
```

There the difference is −1348.5356 − (−1349.2134) = 0.678 eV. The error bar is √(0.001² + 0.002²), which is rounded to 0.01 eV.

Against the pure elements, with E_F = 0, E_f = 0.677 − (−5.676) + (−2.857) = 3.50 ± 0.01 eV. It becomes 3.50 − (0.06) + (−2.32) = 1.12 eV when fixed by the rival phases.

##### Charge −1

VASP printed this energy after each step of the relaxation, in eV, and then these last iterations.

```
   1 F= -.13451956E+04 E0= -.13451955E+04  d E =-.211517E-03  mag=     8.0000
   1 F= -.13457151E+04 E0= -.13457151E+04  d E =-.134572E+04  mag=     8.0000
   2 F= -.13457952E+04 E0= -.13457952E+04  d E =-.134580E+04  mag=     8.0000
   3 F= -.13458459E+04 E0= -.13458459E+04  d E =-.134585E+04  mag=     8.0000
   4 F= -.13458631E+04 E0= -.13458631E+04  d E =-.134586E+04  mag=     8.0000
   5 F= -.13458731E+04 E0= -.13458731E+04  d E =-.134587E+04  mag=     8.0000
   6 F= -.13458776E+04 E0= -.13458776E+04  d E =-.134588E+04  mag=     8.0000
   7 F= -.13458790E+04 E0= -.13458790E+04  d E =-.134588E+04  mag=     8.0000
   8 F= -.13455559E+04 E0= -.13455559E+04  d E =-.134556E+04  mag=     8.0000
   9 F= -.13458772E+04 E0= -.13458772E+04  d E =-.134588E+04  mag=     8.0000
  10 F= -.13458001E+04 E0= -.13458001E+04  d E =-.134580E+04  mag=     8.0000
  11 F= -.13458765E+04 E0= -.13458765E+04  d E =-.134588E+04  mag=     8.0000
  12 F= -.13458770E+04 E0= -.13458770E+04  d E =-.134588E+04  mag=     8.0000
   1 F= -.13458773E+04 E0= -.13458773E+04  d E =-.992440E-41  mag=     8.0000

       N       E                     dE             d eps       ncg     rms          rms(c)
DAV:   1    -0.134587727384E+04   -0.13459E+04   -0.19157E-05   544   0.100E-02    0.343E-03
DAV:   2    -0.134587727439E+04   -0.54835E-06   -0.41953E-06   544   0.699E-03    0.374E-03
DAV:   3    -0.134587727435E+04    0.33680E-07   -0.15484E-06   544   0.382E-03
   1 F= -.13458773E+04 E0= -.13458773E+04  d E =-.992440E-41  mag=     8.0000

  free  energy   TOTEN  =     -1345.87727435 eV
  energy  without entropy=    -1345.87727435  energy(sigma->0) =    -1345.87727435
```

At this charge every ion could keep its nominal one. It started from the perfect crystal's positions, slightly shaken. In 14 steps F fell by 0.68 eV, E0 ended at −1345.8773 eV, and the largest force ended at 0.144 eV/Å. The cell's moment is 8.00 μB, against 8.00 without the defect. The relaxation and the second sampling of k took 45 min of wall time on 16 CPU cores.

Its atoms are O 1 to 37, F 38 to 48, Cd 49 to 58, Pb 59 to 60 and Bi 61 to 72. These are the relaxed atoms nearest to the defect, and any others that moved far, with the moments that VASP found in their spheres.

| Atom | From the defect (Å) | Offset x, y, z (Å) | Moved (Å) | Moment (μB) |
|---|---|---|---|---|
| O37 (the defect's) | 0.00 | 0.00 0.00 0.00 | 0.02 | 0.07 |
| Cd52 | 2.15 | −1.47 0.79 −1.35 | 0.13 | 0.00 |
| Cd51 | 2.17 | −1.04 0.23 1.89 | 0.14 | 0.00 |
| Cd58 | 2.18 | 1.23 1.79 0.22 | 0.16 | 0.00 |
| O30 | 2.75 | 1.54 −2.28 0.03 | 0.08 | 0.83 |
| F38 | 2.92 | −2.83 0.46 0.57 | 0.15 | 0.01 |
| O26 | 2.98 | 0.65 −2.83 0.67 | 0.12 | 0.77 |
| O23 | 3.09 | 0.22 2.19 2.17 | 0.11 | 0.01 |
| F44 | 3.10 | 3.03 0.43 0.51 | 0.12 | 0.00 |
| O28 | 3.17 | 1.56 −0.77 2.65 | 0.01 | 0.80 |
| O11 | 3.17 | −0.34 2.95 −1.12 | 0.14 | 0.01 |
| O15 | 3.52 | −0.28 0.93 −3.38 | 0.03 | 0.00 |
| F42 | 3.52 | −2.45 −0.95 −2.34 | 0.19 | 0.00 |
| F41 | 3.64 | −1.33 −1.64 2.96 | 0.18 | 0.00 |

VASP's levels round the last filled one were these, in eV.

```
 spin component 1
 k-point     1 :       0.2300    0.2280   -0.1670
  band No.  band energies     occupation
    253       1.5757      1.00000
    254       1.6945      1.00000
    255       1.7161      1.00000
    256       2.1479      1.00000
    257       2.2260      1.00000
    258       2.4666      1.00000
    259       3.9498      0.00000
    260       4.0401      0.00000
    261       4.5888      0.00000
    262       4.7560      0.00000
    263       5.6883      0.00000
    264       5.8004      0.00000
 spin component 2
 k-point     1 :       0.2300    0.2280   -0.1670
  band No.  band energies     occupation
    245       1.5734      1.00000
    246       1.6981      1.00000
    247       1.7186      1.00000
    248       2.2144      1.00000
    249       2.2778      1.00000
    250       2.5628      1.00000
    251       3.3527      0.00000
    252       3.4377      0.00000
    253       3.5081      0.00000
    254       3.6088      0.00000
    255       3.6534      0.00000
    256       3.6846      0.00000
```

The mean potential at the atoms differs from the perfect cell's so that −0.003 eV is added to each, and the perfect cell's highest filled level, 1.755 eV, is taken away. The shares are from VASP's projections on the atoms.

| Spin | Band | Level (eV) | Filling | Atoms spanned | Largest shares |
|---|---|---|---|---|---|
| up | 256 | 0.39 | 1.00 | 3.1 | O37 55%, Cd51 11%, O23 6% |
| up | 257 | 0.47 | 1.00 | 3.3 | O37 53%, Cd52 13%, O23 5% |
| up | 258 | 0.71 | 1.00 | 2.2 | O37 66%, Cd58 7%, O23 6% |
| up | 259 | 2.19 | 0.00 | 16.4 | Bi65 14%, Bi71 11%, O16 6% |
| down | 248 | 0.46 | 1.00 | 3.2 | O37 54%, Cd51 11%, O23 6% |
| down | 249 | 0.52 | 1.00 | 3.3 | O37 52%, Cd52 12%, O23 6% |
| down | 250 | 0.81 | 1.00 | 2.3 | O37 65%, Cd58 6%, O23 5% |
| down | 251 | 1.60 | 0.00 | 3.1 | O12 40%, O8 39%, O10 9% |

VASP's potentials at the atoms were these, in eV.

```
       1 -75.8293       2 -75.2873       3 -75.7950       4 -75.6561       5 -75.2080
       6 -75.8136       7 -75.5349       8 -79.7454       9 -75.8756      10 -79.5361
      11 -75.0459      12 -79.7292      13 -75.6521      14 -75.6224      15 -75.1200
      16 -75.3325      17 -75.4893      18 -79.5291      19 -75.8140      20 -75.3682
      21 -75.7720      22 -75.6831      23 -74.9119      24 -75.7472      25 -75.4624
      26 -79.4594      27 -75.9693      28 -79.4292      29 -75.2792      30 -79.5310
      31 -75.6504      32 -75.6348      33 -75.2912      34 -75.3728      35 -75.4769
      36 -79.4031      37 -73.6224      38 -79.7015      39 -79.9291      40 -79.8475
      41 -79.7845      42 -80.1069      43 -80.4671      44 -79.9438      45 -79.7428
      46 -79.8694      47 -80.1684      48 -80.5203      49 -42.6746      50 -42.8128
      51 -42.3029      52 -42.0413      53 -42.4069      54 -42.6803      55 -42.7901
      56 -42.7547      57 -42.4611      58 -42.0039      59 -99.7289      60 -99.8177
      61 -68.8253      62 -68.8614      63 -68.7338      64 -68.7652      65 -69.0488
      66 -68.8294      67 -68.8262      68 -68.8575      69 -68.7091      70 -68.9245
      71 -69.0401      72 -68.7328
```

The point-charge model gives +0.123 eV for the images. Beyond 4.77 Å the 44 far atoms' potentials differ from the model's by +0.005 V, with a scatter of 0.043 V. So E_corr = 0.123 − (−1)(0.005) = +0.128 eV.

E_defect − E_perfect = −1345.8773 − (−1349.2039) = 3.327 eV.

With the second sampling of k the same atoms gave this.

```
   1 F= -.13458826E+04 E0= -.13458826E+04  d E =-.163307E-16  mag=     8.0000
```

There the difference is −1345.8826 − (−1349.2134) = 3.331 eV. The error bar is √(0.004² + 0.043² + 0.008²), which is rounded to 0.05 eV.

Against the pure elements, with E_F = 0, E_f = 3.327 + (0.128) − (−5.676) + (−2.857) + (−1)(1.828) = 4.45 ± 0.05 eV. It becomes 4.45 − (0.06) + (−2.32) = 2.07 eV when fixed by the rival phases.

##### Its transition levels

Its lowest states cross where E_F = (4.45 − (3.50))/1 = 0.95 eV, from 0 to −1.

#### The F vacancy, on site F4

##### Charge +1, from F3

VASP printed this energy after each step of the relaxation, in eV, and then these last iterations.

```
   1 F= -.13455978E+04 E0= -.13455978E+04  d E =-.698474E-11  mag=     8.0000
   1 F= -.13457002E+04 E0= -.13457002E+04  d E =-.134570E+04  mag=     8.0000
   2 F= -.13461389E+04 E0= -.13461389E+04  d E =-.134614E+04  mag=     8.0000
   3 F= -.13461724E+04 E0= -.13461724E+04  d E =-.134617E+04  mag=     8.0000
   4 F= -.13462057E+04 E0= -.13462057E+04  d E =-.134621E+04  mag=     8.0000
   5 F= -.13462174E+04 E0= -.13462174E+04  d E =-.134622E+04  mag=     8.0000
   6 F= -.13462283E+04 E0= -.13462283E+04  d E =-.134623E+04  mag=     8.0000
   7 F= -.13462349E+04 E0= -.13462349E+04  d E =-.134623E+04  mag=     8.0000
   8 F= -.13462389E+04 E0= -.13462389E+04  d E =-.134624E+04  mag=     8.0000
   9 F= -.13462406E+04 E0= -.13462406E+04  d E =-.134624E+04  mag=     8.0000
  10 F= -.13462410E+04 E0= -.13462410E+04  d E =-.134624E+04  mag=     8.0000
  11 F= -.13462415E+04 E0= -.13462415E+04  d E =-.134624E+04  mag=     8.0000
  12 F= -.13462416E+04 E0= -.13462416E+04  d E =-.134624E+04  mag=     8.0000
   1 F= -.13462421E+04 E0= -.13462421E+04  d E =-.442445E-35  mag=     8.0000
   1 F= -.13455475E+04 E0= -.13455475E+04  d E =-.781303E-27  mag=     6.0009
   1 F= -.13457735E+04 E0= -.13457735E+04  d E =-.970891E-37  mag=     6.0005
   1 F= -.13457738E+04 E0= -.13457738E+04  d E =-.483031E-36  mag=     6.0000
   1 F= -.13462421E+04 E0= -.13462421E+04  d E =-.157158E-17  mag=     8.0000

       N       E                     dE             d eps       ncg     rms          rms(c)
...
DAV:  13    -0.134625918141E+04   -0.20647E-01   -0.14322E-01  1368   0.950E-01    0.147E+00
DAV:  14    -0.134623859719E+04    0.20584E-01   -0.81736E-02  1312   0.660E-01    0.915E-01
DAV:  15    -0.134624303110E+04   -0.44339E-02   -0.52461E-02  1504   0.530E-01    0.344E-01
DAV:  16    -0.134624156480E+04    0.14663E-02   -0.95193E-03  1480   0.286E-01    0.193E-01
DAV:  17    -0.134624201282E+04   -0.44801E-03   -0.48448E-03  1232   0.170E-01    0.163E-01
DAV:  18    -0.134624208767E+04   -0.74851E-04   -0.98626E-04  1056   0.115E-01
   1 F= -.13462421E+04 E0= -.13462421E+04  d E =-.157158E-17  mag=     8.0000

  free  energy   TOTEN  =     -1346.24208767 eV
  energy  without entropy=    -1346.24208767  energy(sigma->0) =    -1346.24208767
```

At this charge every ion could keep its nominal one. It started from the perfect crystal's positions, slightly shaken. In 18 steps F fell by 0.64 eV, E0 ended at −1346.2421 eV, and the largest force ended at 0.028 eV/Å. The cell's moment is 8.00 μB, against 8.00 without the defect. The last 1 of those steps, a run of their own, and the second sampling of k took 7 min of wall time on 16 CPU cores.

Its atoms are O 1 to 36, F 37 to 47, Cd 48 to 57, Pb 58 to 59 and Bi 60 to 71. These are the relaxed atoms nearest to the defect, and any others that moved far, with the moments that VASP found in their spheres.

| Atom | From the defect (Å) | Offset x, y, z (Å) | Moved (Å) | Moment (μB) |
|---|---|---|---|---|
| O36 | 2.21 | −1.27 1.67 −0.69 | 0.47 | 0.78 |
| Bi63 | 2.52 | 1.92 −0.58 −1.52 | 0.18 | 0.00 |
| O19 | 2.62 | −0.23 −1.82 1.87 | 0.22 | 0.00 |
| O9 | 2.64 | 0.90 −2.36 −0.80 | 0.12 | 0.01 |
| Cd49 | 2.75 | −1.19 −2.47 −0.24 | 0.26 | 0.00 |
| Bi62 | 2.86 | 1.64 2.01 1.19 | 0.08 | 0.00 |
| O4 | 2.88 | 2.68 −0.86 0.61 | 0.08 | 0.00 |
| F45 | 2.92 | 1.46 2.08 −1.43 | 0.05 | 0.01 |
| O20 | 3.03 | 0.36 1.10 2.80 | 0.09 | 0.00 |
| O22 | 3.07 | −2.85 −0.94 0.63 | 0.08 | 0.00 |
| Bi67 | 3.21 | −1.41 −0.20 2.88 | 0.10 | 0.00 |
| O28 | 3.26 | −1.25 2.67 −1.38 | 0.47 | 0.85 |
| Bi70 | 3.33 | 1.65 −2.58 1.31 | 0.06 | 0.00 |
| F47 | 3.41 | 0.46 −0.77 −3.29 | 0.06 | 0.00 |

VASP's levels round the last filled one were these, in eV.

```
 spin component 1
 k-point     1 :       0.2300    0.2280   -0.1670
  band No.  band energies     occupation
    249       1.4519      1.00000
    250       1.4648      1.00000
    251       1.5362      1.00000
    252       1.5886      1.00000
    253       1.7147      1.00000
    254       1.7287      1.00000
    255       3.9261      0.00000
    256       4.0112      0.00000
    257       4.5850      0.00000
    258       4.7359      0.00000
    259       5.4115      0.00000
    260       5.6921      0.00000
 spin component 2
 k-point     1 :       0.2300    0.2280   -0.1670
  band No.  band energies     occupation
    241       1.4542      1.00000
    242       1.4632      1.00000
    243       1.5374      1.00000
    244       1.5863      1.00000
    245       1.7175      1.00000
    246       1.7283      1.00000
    247       3.3014      0.00000
    248       3.3276      0.00000
    249       3.3754      0.00000
    250       3.4483      0.00000
    251       3.5267      0.00000
    252       3.5507      0.00000
```

The mean potential at the atoms differs from the perfect cell's so that +0.038 eV is added to each, and the perfect cell's highest filled level, 1.755 eV, is taken away. The shares are from VASP's projections on the atoms.

| Spin | Band | Level (eV) | Filling | Atoms spanned | Largest shares |
|---|---|---|---|---|---|
| up | 254 | 0.01 | 1.00 | 25.4 | O17 8%, O20 8%, O33 6% |
| up | 255 | 2.21 | 0.00 | 11.8 | Bi64 21%, O22 9%, O1 8% |
| down | 246 | 0.01 | 1.00 | 24.8 | O17 9%, O20 8%, O33 7% |
| down | 247 | 1.58 | 0.00 | 4.5 | O12 31%, O8 30%, O10 14% |

VASP's potentials at the atoms were these, in eV.

```
       1 -75.7880       2 -75.3088       3 -75.7756       4 -75.7230       5 -75.1301
       6 -75.7962       7 -75.5750       8 -79.7422       9 -76.0734      10 -79.6228
      11 -75.1804      12 -79.7348      13 -75.6793      14 -75.6459      15 -75.2585
      16 -75.5420      17 -75.4484      18 -79.6243      19 -75.7645      20 -75.1577
      21 -75.7849      22 -75.6585      23 -75.6318      24 -75.7901      25 -75.4658
      26 -79.6723      27 -75.9049      28 -79.8013      29 -75.1553      30 -79.6692
      31 -75.6083      32 -75.6797      33 -75.1944      34 -75.3687      35 -75.4694
      36 -79.7716      37 -79.9859      38 -79.9372      39 -79.8484      40 -79.8712
      41 -80.0151      42 -80.4624      43 -80.0494      44 -80.0031      45 -79.8884
      46 -80.0376      47 -80.5566      48 -42.6695      49 -42.9079      50 -42.8121
      51 -42.3768      52 -42.3553      53 -42.5992      54 -42.8049      55 -42.6881
      56 -42.3525      57 -42.4281      58 -99.6989      59 -99.6974      60 -68.7420
      61 -68.7651      62 -68.6420      63 -69.0551      64 -69.0210      65 -68.7259
      66 -68.7413      67 -68.7504      68 -68.6703      69 -68.7686      70 -68.9894
      71 -68.7347
```

The point-charge model gives +0.123 eV for the images. Beyond 4.77 Å the 44 far atoms' potentials differ from the model's by +0.058 V, with a scatter of 0.038 V. So E_corr = 0.123 − (+1)(0.058) = +0.066 eV.

E_defect − E_perfect = −1346.2421 − (−1349.2039) = 2.962 eV.

With the second sampling of k the same atoms gave this.

```
   1 F= -.13462551E+04 E0= -.13462551E+04  d E =-.806904E-31  mag=     8.0003
```

There the difference is −1346.2551 − (−1349.2134) = 2.958 eV. The error bar is √(0.004² + 0.038² + 0.000²), which is rounded to 0.04 eV.

Against the pure elements, with E_F = 0, E_f = 2.962 + (0.066) + (−2.857) + (+1)(1.828) = 2.00 ± 0.04 eV. It becomes 2.00 + (−2.32) = −0.32 eV when fixed by the rival phases.

##### Charge +1, another start, from the atoms of charge 0

VASP printed this energy after each step of the relaxation, in eV, and then these last iterations.

```
   1 F= -.13455178E+04 E0= -.13455178E+04  d E =-.256089E-06  mag=     8.0000
   1 F= -.13457113E+04 E0= -.13457113E+04  d E =-.134571E+04  mag=     8.0000
   2 F= -.13458489E+04 E0= -.13458489E+04  d E =-.134585E+04  mag=     8.0000
   3 F= -.13459137E+04 E0= -.13459137E+04  d E =-.134591E+04  mag=     8.0000
   4 F= -.13459351E+04 E0= -.13459351E+04  d E =-.134594E+04  mag=     8.0000
   5 F= -.13459440E+04 E0= -.13459440E+04  d E =-.134594E+04  mag=     8.0000
   6 F= -.13459496E+04 E0= -.13459496E+04  d E =-.134595E+04  mag=     8.0000
   7 F= -.13459520E+04 E0= -.13459520E+04  d E =-.134595E+04  mag=     8.0000
   8 F= -.13459540E+04 E0= -.13459540E+04  d E =-.134595E+04  mag=     8.0000
   9 F= -.13459554E+04 E0= -.13459554E+04  d E =-.134596E+04  mag=     8.0000
  10 F= -.13459568E+04 E0= -.13459568E+04  d E =-.134596E+04  mag=     8.0000
  11 F= -.13459578E+04 E0= -.13459578E+04  d E =-.134596E+04  mag=     8.0000
  12 F= -.13459591E+04 E0= -.13459591E+04  d E =-.134596E+04  mag=     8.0000
  13 F= -.13459610E+04 E0= -.13459610E+04  d E =-.134596E+04  mag=     8.0000
  14 F= -.13459621E+04 E0= -.13459621E+04  d E =-.134596E+04  mag=     8.0000
  15 F= -.13459634E+04 E0= -.13459634E+04  d E =-.134596E+04  mag=     8.0000
  16 F= -.13459648E+04 E0= -.13459648E+04  d E =-.134596E+04  mag=     8.0000
  17 F= -.13459675E+04 E0= -.13459675E+04  d E =-.134597E+04  mag=     8.0000
  18 F= -.13459696E+04 E0= -.13459696E+04  d E =-.134597E+04  mag=     8.0000
   1 F= -.13459714E+04 E0= -.13459714E+04  d E =-.600369E-16  mag=     8.0000

       N       E                     dE             d eps       ncg     rms          rms(c)
...
DAV:   3    -0.134600031747E+04    0.73813E-01   -0.12868E-01  1160   0.100E+00    0.118E+00
DAV:   4    -0.134599120582E+04    0.91117E-02   -0.42969E-02  1264   0.496E-01    0.906E-01
DAV:   5    -0.134596952126E+04    0.21685E-01   -0.64320E-02  1168   0.768E-01    0.315E-01
DAV:   6    -0.134597130717E+04   -0.17859E-02   -0.20204E-02  1304   0.347E-01    0.211E-01
DAV:   7    -0.134597147618E+04   -0.16901E-03   -0.23220E-03  1128   0.999E-02    0.187E-01
DAV:   8    -0.134597138039E+04    0.95796E-04   -0.97002E-04   992   0.102E-01
   1 F= -.13459714E+04 E0= -.13459714E+04  d E =-.600369E-16  mag=     8.0000

  free  energy   TOTEN  =     -1345.97138039 eV
  energy  without entropy=    -1345.97138039  energy(sigma->0) =    -1345.97138039
```

At this charge every ion could keep its nominal one. It started from an earlier relaxed structure of charge 0, whose atoms had ended in other places. In 20 steps F fell by 0.45 eV, E0 ended at −1345.9714 eV, and the largest force ended at 0.289 eV/Å. The cell's moment is 8.00 μB, against 8.00 without the defect. The relaxation and the second sampling of k took 13 min of wall time on 16 CPU cores.

Its atoms are O 1 to 36, F 37 to 47, Cd 48 to 57, Pb 58 to 59 and Bi 60 to 71. These are the relaxed atoms nearest to the defect, and any others that moved far, with the moments that VASP found in their spheres.

| Atom | From the defect (Å) | Offset x, y, z (Å) | Moved (Å) | Moment (μB) |
|---|---|---|---|---|
| O28 | 1.46 | −1.42 0.27 −0.18 | 1.55 | 0.76 |
| O18 | 1.95 | 1.92 0.33 −0.09 | 1.12 | 0.76 |
| Cd55 | 2.37 | 0.11 2.21 −0.86 | 0.26 | 0.01 |
| O36 | 2.63 | −2.57 0.55 0.13 | 0.78 | 0.87 |
| Bi62 | 2.69 | 0.09 −0.19 2.68 | 0.09 | 0.00 |
| Bi63 | 2.70 | 0.32 −2.68 0.06 | 0.04 | 0.00 |
| F45 | 2.87 | −1.54 −1.99 1.38 | 0.15 | 0.01 |
| O10 | 3.14 | 3.05 0.69 0.20 | 0.50 | 0.87 |
| O16 | 3.18 | 1.32 1.98 2.11 | 0.08 | 0.01 |
| O8 | 3.33 | 1.92 −1.09 −2.49 | 0.32 | 0.80 |
| F38 | 3.43 | 1.21 1.70 −2.72 | 0.08 | 0.01 |
| O31 | 3.46 | −1.28 1.41 2.89 | 0.03 | 0.00 |
| F43 | 3.46 | −1.51 2.08 −2.33 | 0.11 | 0.01 |
| F47 | 3.53 | −1.03 −2.87 −1.78 | 0.06 | 0.00 |

VASP's levels round the last filled one were these, in eV.

```
 spin component 1
 k-point     1 :       0.2300    0.2280   -0.1670
  band No.  band energies     occupation
    249       1.4779      1.00000
    250       1.5095      1.00000
    251       1.5516      1.00000
    252       1.6260      1.00000
    253       1.6766      1.00000
    254       1.7549      1.00000
    255       3.9955      0.00000
    256       4.0883      0.00000
    257       4.6154      0.00000
    258       4.7686      0.00000
    259       5.6046      0.00000
    260       5.7191      0.00000
 spin component 2
 k-point     1 :       0.2300    0.2280   -0.1670
  band No.  band energies     occupation
    241       1.4779      1.00000
    242       1.5177      1.00000
    243       1.5502      1.00000
    244       1.6222      1.00000
    245       1.6779      1.00000
    246       1.7598      1.00000
    247       2.8893      0.00000
    248       3.0603      0.00000
    249       3.1518      0.00000
    250       3.2452      0.00000
    251       3.4184      0.00000
    252       3.4842      0.00000
```

The mean potential at the atoms differs from the perfect cell's so that +0.054 eV is added to each, and the perfect cell's highest filled level, 1.755 eV, is taken away. The shares are from VASP's projections on the atoms.

| Spin | Band | Level (eV) | Filling | Atoms spanned | Largest shares |
|---|---|---|---|---|---|
| up | 254 | 0.05 | 1.00 | 23.3 | O22 9%, O25 8%, O35 8% |
| up | 255 | 2.29 | 0.00 | 15.4 | Bi70 16%, Bi64 9%, O34 7% |
| down | 246 | 0.06 | 1.00 | 23.3 | O22 9%, O25 8%, O35 8% |
| down | 247 | 1.19 | 0.00 | 3.5 | O36 41%, O28 33%, O10 7% |
| down | 248 | 1.36 | 0.00 | 3.1 | O36 42%, O28 37%, O30 6% |
| down | 249 | 1.45 | 0.00 | 5.2 | O10 28%, O18 25%, O12 16% |

VASP's potentials at the atoms were these, in eV.

```
       1 -75.7935       2 -75.2899       3 -75.7887       4 -75.7046       5 -75.1299
       6 -75.7452       7 -75.6847       8 -79.7036       9 -76.0035      10 -79.8895
      11 -75.1574      12 -79.6856      13 -75.6099      14 -75.6486      15 -75.1456
      16 -75.2503      17 -75.4416      18 -79.9272      19 -75.7720      20 -75.4328
      21 -75.7760      22 -75.6071      23 -75.2982      24 -75.7228      25 -75.5069
      26 -79.7191      27 -75.9695      28 -80.1605      29 -75.1551      30 -79.7336
      31 -75.5971      32 -75.6339      33 -75.1706      34 -75.3322      35 -75.4761
      36 -80.0887      37 -80.0020      38 -80.1942      39 -79.7981      40 -79.9893
      41 -80.1407      42 -80.5423      43 -80.1713      44 -79.9755      45 -79.7832
      46 -80.0435      47 -80.5259      48 -42.5628      49 -42.6529      50 -42.6931
      51 -42.3501      52 -42.4126      53 -42.5334      54 -42.7093      55 -43.3498
      56 -42.4208      57 -42.4220      58 -99.6527      59 -99.6758      60 -68.8102
      61 -68.7718      62 -68.7631      63 -68.9037      64 -68.9135      65 -68.7141
      66 -68.7512      67 -68.7849      68 -68.6220      69 -68.8195      70 -68.9520
      71 -68.7104
```

The point-charge model gives +0.123 eV for the images. Beyond 4.77 Å the 43 far atoms' potentials differ from the model's by +0.045 V, with a scatter of 0.032 V. So E_corr = 0.123 − (+1)(0.045) = +0.078 eV.

E_defect − E_perfect = −1345.9714 − (−1349.2039) = 3.233 eV.

With the second sampling of k the same atoms gave this.

```
   1 F= -.13459834E+04 E0= -.13459834E+04  d E =-.276556E-14  mag=     8.0003
```

There the difference is −1345.9834 − (−1349.2134) = 3.230 eV. The error bar is √(0.003² + 0.032² + 0.007²), which is rounded to 0.03 eV.

Against the pure elements, with E_F = 0, E_f = 3.233 + (0.078) + (−2.857) + (+1)(1.828) = 2.28 ± 0.03 eV. It becomes 2.28 + (−2.32) = −0.03 eV when fixed by the rival phases. The first start shown for this charge has a formation energy lower by 0.283 eV, and that one counts.

##### Charge +1, another start

VASP printed this energy after each step of the relaxation, in eV, and then these last iterations.

```
   1 F= -.13454275E+04 E0= -.13454275E+04  d E =-.114673E-13  mag=     8.0000
   1 F= -.13455768E+04 E0= -.13455768E+04  d E =-.134558E+04  mag=     8.0000
   2 F= -.13457755E+04 E0= -.13457755E+04  d E =-.134578E+04  mag=     8.0000
   3 F= -.13458038E+04 E0= -.13458038E+04  d E =-.134580E+04  mag=     8.0000
   4 F= -.13458272E+04 E0= -.13458272E+04  d E =-.134583E+04  mag=     8.0000
   5 F= -.13458343E+04 E0= -.13458343E+04  d E =-.134583E+04  mag=     8.0000
   6 F= -.13458392E+04 E0= -.13458392E+04  d E =-.134584E+04  mag=     8.0000
   7 F= -.13458409E+04 E0= -.13458409E+04  d E =-.134584E+04  mag=     8.0000
   8 F= -.13458415E+04 E0= -.13458415E+04  d E =-.134584E+04  mag=     8.0000
   9 F= -.13458418E+04 E0= -.13458418E+04  d E =-.134584E+04  mag=     8.0000
  10 F= -.13458426E+04 E0= -.13458426E+04  d E =-.134584E+04  mag=     8.0000
  11 F= -.13458432E+04 E0= -.13458432E+04  d E =-.134584E+04  mag=     8.0000
   1 F= -.13458438E+04 E0= -.13458438E+04  d E =-.256767E-29  mag=     8.0000
   1 F= -.13456900E+04 E0= -.13456900E+04  d E =-.722073E-24  mag=     7.9988
   1 F= -.13458436E+04 E0= -.13458436E+04  d E =-.123117E-29  mag=     8.0011

       N       E                     dE             d eps       ncg     rms          rms(c)
...
DAV:  12    -0.134584061689E+04   -0.20362E-02   -0.34544E-02  1336   0.589E-01    0.435E-01
DAV:  13    -0.134584137606E+04   -0.75917E-03   -0.51491E-03  1216   0.180E-01    0.336E-01
DAV:  14    -0.134584239571E+04   -0.10196E-02   -0.25890E-03  1064   0.183E-01    0.175E-01
DAV:  15    -0.134584336893E+04   -0.97322E-03   -0.23979E-03  1200   0.164E-01    0.102E-01
DAV:  16    -0.134584353544E+04   -0.16650E-03   -0.83014E-04  1056   0.107E-01    0.653E-02
DAV:  17    -0.134584362211E+04   -0.86678E-04   -0.44590E-04   784   0.677E-02
   1 F= -.13458436E+04 E0= -.13458436E+04  d E =-.123117E-29  mag=     8.0011

  free  energy   TOTEN  =     -1345.84362211 eV
  energy  without entropy=    -1345.84362211  energy(sigma->0) =    -1345.84362211
```

At this charge every ion could keep its nominal one. It started from the perfect crystal's positions, slightly shaken. In 15 steps F fell by 0.42 eV, E0 ended at −1345.8436 eV, and the largest force ended at 0.033 eV/Å. The cell's moment is 8.00 μB, against 8.00 without the defect. The relaxation and the second sampling of k took 32 min of wall time on 16 CPU cores.

Its atoms are O 1 to 36, F 37 to 47, Cd 48 to 57, Pb 58 to 59 and Bi 60 to 71. These are the relaxed atoms nearest to the defect, and any others that moved far, with the moments that VASP found in their spheres.

| Atom | From the defect (Å) | Offset x, y, z (Å) | Moved (Å) | Moment (μB) |
|---|---|---|---|---|
| Cd55 | 2.39 | 0.14 2.23 −0.84 | 0.28 | 0.00 |
| Bi62 | 2.66 | 0.11 −0.20 2.65 | 0.08 | 0.00 |
| O18 | 2.70 | 2.66 −0.08 0.47 | 0.16 | 0.83 |
| Bi63 | 2.72 | 0.37 −2.70 0.07 | 0.05 | 0.00 |
| O36 | 2.84 | −2.79 −0.02 0.54 | 0.04 | 0.84 |
| O10 | 2.87 | 2.70 0.93 −0.22 | 0.16 | 0.80 |
| F45 | 2.89 | −1.45 −2.05 1.42 | 0.08 | 0.01 |
| O28 | 2.91 | −2.74 0.98 −0.17 | 0.05 | 0.79 |
| O16 | 3.13 | 1.32 1.96 2.05 | 0.14 | 0.01 |
| O8 | 3.14 | 1.93 −1.02 −2.25 | 0.08 | 0.80 |
| F38 | 3.41 | 1.24 1.71 −2.68 | 0.11 | 0.01 |
| F43 | 3.43 | −1.44 2.08 −2.32 | 0.10 | 0.01 |
| O31 | 3.44 | −1.26 1.40 2.88 | 0.02 | 0.00 |
| F47 | 3.53 | −0.98 −2.88 −1.78 | 0.07 | 0.00 |

VASP's levels round the last filled one were these, in eV.

```
 spin component 1
 k-point     1 :       0.2300    0.2280   -0.1670
  band No.  band energies     occupation
    249       1.4817      1.00000
    250       1.5029      1.00000
    251       1.5488      1.00000
    252       1.6190      1.00000
    253       1.6938      1.00000
    254       1.7648      1.00000
    255       3.9834      0.00000
    256       4.0748      0.00000
    257       4.6067      0.00000
    258       4.7775      0.00000
    259       5.0465      0.00000
    260       5.7489      0.00000
 spin component 2
 k-point     1 :       0.2300    0.2280   -0.1670
  band No.  band energies     occupation
    241       1.4839      1.00000
    242       1.5054      1.00000
    243       1.5522      1.00000
    244       1.6154      1.00000
    245       1.6995      1.00000
    246       1.7687      1.00000
    247       3.2671      0.00000
    248       3.2982      0.00000
    249       3.3692      0.00000
    250       3.4201      0.00000
    251       3.4638      0.00000
    252       3.5095      0.00000
```

The mean potential at the atoms differs from the perfect cell's so that +0.035 eV is added to each, and the perfect cell's highest filled level, 1.755 eV, is taken away. The shares are from VASP's projections on the atoms.

| Spin | Band | Level (eV) | Filling | Atoms spanned | Largest shares |
|---|---|---|---|---|---|
| up | 254 | 0.04 | 1.00 | 22.7 | O25 9%, O35 8%, O22 8% |
| up | 255 | 2.26 | 0.00 | 17.1 | Bi70 13%, Bi64 12%, O34 6% |
| down | 246 | 0.05 | 1.00 | 22.8 | O25 8%, O22 8%, O35 8% |
| down | 247 | 1.55 | 0.00 | 3.6 | O12 37%, O8 35%, O10 9% |

VASP's potentials at the atoms were these, in eV.

```
       1 -75.7884       2 -75.2822       3 -75.7474       4 -75.6904       5 -75.1208
       6 -75.7591       7 -75.6812       8 -79.8021       9 -75.9922      10 -79.6523
      11 -75.1389      12 -79.7944      13 -75.5974      14 -75.6260      15 -75.1380
      16 -75.2787      17 -75.4228      18 -79.6396      19 -75.7661      20 -75.4216
      21 -75.7511      22 -75.6092      23 -75.2763      24 -75.7042      25 -75.4649
      26 -79.7337      27 -76.0377      28 -79.6927      29 -75.1610      30 -79.7240
      31 -75.6022      32 -75.6341      33 -75.1880      34 -75.3111      35 -75.4539
      36 -79.6910      37 -80.0030      38 -80.2444      39 -79.8396      40 -79.9347
      41 -80.0863      42 -80.5264      43 -80.2375      44 -79.9767      45 -79.8559
      46 -80.0552      47 -80.5048      48 -42.5807      49 -42.6427      50 -42.6792
      51 -42.3199      52 -42.4189      53 -42.5210      54 -42.7343      55 -43.4411
      56 -42.4386      57 -42.4392      58 -99.6382      59 -99.6751      60 -68.7890
      61 -68.7422      62 -68.7503      63 -68.8798      64 -68.9275      65 -68.7061
      66 -68.7149      67 -68.7742      68 -68.6066      69 -68.8434      70 -68.9429
      71 -68.6900
```

The point-charge model gives +0.123 eV for the images. Beyond 4.77 Å the 44 far atoms' potentials differ from the model's by +0.035 V, with a scatter of 0.026 V. So E_corr = 0.123 − (+1)(0.035) = +0.088 eV.

E_defect − E_perfect = −1345.8436 − (−1349.2039) = 3.360 eV.

With the second sampling of k the same atoms gave this.

```
   1 F= -.13458554E+04 E0= -.13458554E+04  d E =-.213367E-36  mag=     8.0001
```

There the difference is −1345.8554 − (−1349.2134) = 3.358 eV. The error bar is √(0.002² + 0.026² + 0.001²), which is rounded to 0.03 eV.

Against the pure elements, with E_F = 0, E_f = 3.360 + (0.088) + (−2.857) + (+1)(1.828) = 2.42 ± 0.03 eV. It becomes 2.42 + (−2.32) = 0.10 eV when fixed by the rival phases. The first start shown for this charge has a formation energy lower by 0.421 eV, and that one counts.

##### Charge 0

VASP printed this energy after each step of the relaxation, in eV, and then these last iterations.

```
   1 F= -.13322723E+04 E0= -.13322722E+04  d E =-.364843E-03  mag=     7.0000
   1 F= -.13367769E+04 E0= -.13367769E+04  d E =-.133678E+04  mag=     7.0000
   2 F= -.13405991E+04 E0= -.13405991E+04  d E =-.134060E+04  mag=     7.0000
   3 F= -.13412256E+04 E0= -.13412256E+04  d E =-.134123E+04  mag=     7.0000
   4 F= -.13417718E+04 E0= -.13417718E+04  d E =-.134177E+04  mag=     7.0000
   5 F= -.13422530E+04 E0= -.13422530E+04  d E =-.134225E+04  mag=     7.0000
   6 F= -.13424888E+04 E0= -.13424888E+04  d E =-.134249E+04  mag=     7.0000
   7 F= -.13426240E+04 E0= -.13426240E+04  d E =-.134262E+04  mag=     7.0000
   8 F= -.13427110E+04 E0= -.13427110E+04  d E =-.134271E+04  mag=     7.0000
   9 F= -.13427838E+04 E0= -.13427838E+04  d E =-.134278E+04  mag=     7.0000
  10 F= -.13428027E+04 E0= -.13428027E+04  d E =-.134280E+04  mag=     7.0000
  11 F= -.13428356E+04 E0= -.13428356E+04  d E =-.134284E+04  mag=     7.0000
  12 F= -.13428743E+04 E0= -.13428743E+04  d E =-.134287E+04  mag=     7.0000
  13 F= -.13429063E+04 E0= -.13429063E+04  d E =-.134291E+04  mag=     7.0000
  14 F= -.13429286E+04 E0= -.13429286E+04  d E =-.134293E+04  mag=     7.0000
  15 F= -.13429374E+04 E0= -.13429374E+04  d E =-.134294E+04  mag=     7.0000
  16 F= -.13425699E+04 E0= -.13425699E+04  d E =-.134257E+04  mag=     7.0000
  17 F= -.13429435E+04 E0= -.13429435E+04  d E =-.134294E+04  mag=     7.0000
  18 F= -.13428428E+04 E0= -.13428428E+04  d E =-.134284E+04  mag=     7.0000
  19 F= -.13429511E+04 E0= -.13429511E+04  d E =-.134295E+04  mag=     7.0000
  20 F= -.13429495E+04 E0= -.13429495E+04  d E =-.134295E+04  mag=     7.0000
  21 F= -.13429672E+04 E0= -.13429672E+04  d E =-.134297E+04  mag=     7.0000
  22 F= -.13429753E+04 E0= -.13429753E+04  d E =-.134298E+04  mag=     7.0000
  23 F= -.13426065E+04 E0= -.13426065E+04  d E =-.134261E+04  mag=     7.0000
  24 F= -.13429750E+04 E0= -.13429750E+04  d E =-.134298E+04  mag=     7.0000
  25 F= -.13429787E+04 E0= -.13429787E+04  d E =-.134298E+04  mag=     7.0000
  26 F= -.13429893E+04 E0= -.13429893E+04  d E =-.134299E+04  mag=     7.0000
  27 F= -.13425561E+04 E0= -.13425561E+04  d E =-.134256E+04  mag=     7.0000
  28 F= -.13429920E+04 E0= -.13429920E+04  d E =-.134299E+04  mag=     7.0000
  29 F= -.13429986E+04 E0= -.13429986E+04  d E =-.134300E+04  mag=     7.0000
  30 F= -.13430010E+04 E0= -.13430010E+04  d E =-.134300E+04  mag=     7.0000
  31 F= -.13430053E+04 E0= -.13430053E+04  d E =-.134301E+04  mag=     7.0000
  32 F= -.13430050E+04 E0= -.13430050E+04  d E =-.134301E+04  mag=     7.0000
  33 F= -.13430106E+04 E0= -.13430106E+04  d E =-.134301E+04  mag=     7.0000
  34 F= -.13430153E+04 E0= -.13430153E+04  d E =-.134302E+04  mag=     7.0000
  35 F= -.13430200E+04 E0= -.13430200E+04  d E =-.134302E+04  mag=     7.0000
  36 F= -.13427348E+04 E0= -.13427348E+04  d E =-.134273E+04  mag=     7.0000
  37 F= -.13430003E+04 E0= -.13430003E+04  d E =-.134300E+04  mag=     7.0000
  38 F= -.13429923E+04 E0= -.13429923E+04  d E =-.134299E+04  mag=     7.0000
  39 F= -.13430114E+04 E0= -.13430114E+04  d E =-.134301E+04  mag=     7.0000
  40 F= -.13430211E+04 E0= -.13430211E+04  d E =-.134302E+04  mag=     7.0000
  41 F= -.13430315E+04 E0= -.13430315E+04  d E =-.134303E+04  mag=     7.0000
  42 F= -.13430335E+04 E0= -.13430335E+04  d E =-.134303E+04  mag=     7.0000
  43 F= -.13430370E+04 E0= -.13430370E+04  d E =-.134304E+04  mag=     7.0000
  44 F= -.13430462E+04 E0= -.13430462E+04  d E =-.134305E+04  mag=     7.0000
  45 F= -.13430499E+04 E0= -.13430499E+04  d E =-.134305E+04  mag=     7.0000
  46 F= -.13429486E+04 E0= -.13429486E+04  d E =-.134295E+04  mag=     7.0000
  47 F= -.13430509E+04 E0= -.13430509E+04  d E =-.134305E+04  mag=     7.0000
  48 F= -.13430286E+04 E0= -.13430286E+04  d E =-.134303E+04  mag=     7.0000
  49 F= -.13430532E+04 E0= -.13430532E+04  d E =-.134305E+04  mag=     7.0000
  50 F= -.13430505E+04 E0= -.13430505E+04  d E =-.134305E+04  mag=     7.0000
  51 F= -.13430583E+04 E0= -.13430583E+04  d E =-.134306E+04  mag=     7.0000
  52 F= -.13430337E+04 E0= -.13430337E+04  d E =-.134303E+04  mag=     7.0000
  53 F= -.13430651E+04 E0= -.13430651E+04  d E =-.134307E+04  mag=     7.0000
  54 F= -.13430524E+04 E0= -.13430524E+04  d E =-.134305E+04  mag=     7.0000
  55 F= -.13430660E+04 E0= -.13430660E+04  d E =-.134307E+04  mag=     7.0000
  56 F= -.13430682E+04 E0= -.13430682E+04  d E =-.134307E+04  mag=     7.0000
  57 F= -.13430541E+04 E0= -.13430541E+04  d E =-.134305E+04  mag=     7.0000
  58 F= -.13430732E+04 E0= -.13430732E+04  d E =-.134307E+04  mag=     7.0000
  59 F= -.13430755E+04 E0= -.13430755E+04  d E =-.134308E+04  mag=     7.0000
   1 F= -.13430763E+04 E0= -.13430763E+04  d E =-.559342E-18  mag=     7.0000

       N       E                     dE             d eps       ncg     rms          rms(c)
DAV:   1    -0.134307630432E+04   -0.13431E+04   -0.16883E-04   536   0.149E-02    0.615E-02
DAV:   2    -0.134307632179E+04   -0.17469E-04   -0.26191E-05   536   0.118E-02    0.743E-02
DAV:   3    -0.134307632104E+04    0.74982E-06   -0.56259E-06   536   0.664E-03
   1 F= -.13430763E+04 E0= -.13430763E+04  d E =-.559342E-18  mag=     7.0000

  free  energy   TOTEN  =     -1343.07632104 eV
  energy  without entropy=    -1343.07632104  energy(sigma->0) =    -1343.07632104
```

It has 1 electron more than the nominal charges would give. It started from PET-MAD's structure, slightly shaken. In 61 steps F fell by 10.80 eV, E0 ended at −1343.0763 eV, and the largest force ended at 0.093 eV/Å. The cell's moment is 7.00 μB, against 8.00 without the defect. The relaxation and the second sampling of k took 134 min of wall time on 16 CPU cores.

Its atoms are O 1 to 36, F 37 to 47, Cd 48 to 57, Pb 58 to 59 and Bi 60 to 71. These are the relaxed atoms nearest to the defect, and any others that moved far, with the moments that VASP found in their spheres.

| Atom | From the defect (Å) | Offset x, y, z (Å) | Moved (Å) | Moment (μB) |
|---|---|---|---|---|
| O28 | 1.18 | −1.14 0.19 −0.25 | 1.84 | 0.56 |
| O18 | 1.69 | 1.65 0.35 −0.16 | 1.38 | 0.60 |
| Cd55 | 2.21 | 0.12 2.05 −0.81 | 0.08 | 0.00 |
| O36 | 2.39 | −2.34 0.49 0.06 | 0.88 | 0.72 |
| Bi62 | 2.64 | 0.08 −0.16 2.64 | 0.06 | 0.00 |
| Bi63 | 2.68 | 0.30 −2.67 0.07 | 0.02 | 0.00 |
| F45 | 2.93 | −1.51 −2.06 1.45 | 0.05 | 0.00 |
| O10 | 2.93 | 2.84 0.74 0.04 | 0.29 | 0.72 |
| O8 | 3.20 | 1.74 −0.98 −2.51 | 0.36 | 0.78 |
| O16 | 3.23 | 1.32 1.96 2.21 | 0.04 | 0.00 |
| O31 | 3.49 | −1.29 1.43 2.91 | 0.04 | 0.00 |
| F43 | 3.51 | −1.48 2.18 −2.32 | 0.03 | 0.00 |
| F38 | 3.52 | 1.22 1.74 −2.80 | 0.04 | 0.01 |
| F47 | 3.58 | −1.03 −2.93 −1.78 | 0.08 | 0.00 |
| O12 | 3.95 | 2.94 −0.70 −2.55 | 0.31 | 0.80 |

VASP's levels round the last filled one were these, in eV.

```
 spin component 1
 k-point     1 :       0.2300    0.2280   -0.1670
  band No.  band energies     occupation
    249       1.4427      1.00000
    250       1.4756      1.00000
    251       1.5430      1.00000
    252       1.6038      1.00000
    253       1.6249      1.00000
    254       1.6819      1.00000
    255       3.9211      0.00000
    256       4.0080      0.00000
    257       4.5501      0.00000
    258       4.6968      0.00000
    259       5.6321      0.00000
    260       5.6937      0.00000
 spin component 2
 k-point     1 :       0.2300    0.2280   -0.1670
  band No.  band energies     occupation
    242       1.4293      1.00000
    243       1.4580      1.00000
    244       1.5440      1.00000
    245       1.6014      1.00000
    246       1.6825      1.00000
    247       2.9327      1.00000
    248       3.2302      0.00000
    249       3.3643      0.00000
    250       3.5289      0.00000
    251       3.5792      0.00000
    252       3.6349      0.00000
    253       3.9079      0.00000
```

The mean potential at the atoms differs from the perfect cell's so that +0.004 eV is added to each, and the perfect cell's highest filled level, 1.755 eV, is taken away. The shares are from VASP's projections on the atoms.

| Spin | Band | Level (eV) | Filling | Atoms spanned | Largest shares |
|---|---|---|---|---|---|
| up | 254 | −0.07 | 1.00 | 22.7 | O25 10%, O22 8%, O35 8% |
| up | 255 | 2.17 | 0.00 | 13.9 | Bi70 18%, O34 8%, O4 8% |
| down | 247 | 1.18 | 1.00 | 6.2 | O36 25%, O10 22%, O28 16% |
| down | 248 | 1.48 | 0.00 | 6 | O12 26%, O8 23%, O36 14% |

E_defect − E_perfect = −1343.0763 − (−1349.2039) = 6.128 eV.

With the second sampling of k the same atoms gave this.

```
   1 F= -.13430860E+04 E0= -.13430860E+04  d E =-.731028E-12  mag=     7.0000
```

There the difference is −1343.0860 − (−1349.2134) = 6.127 eV. The error bar is √(0.000² + 0.015²), which is rounded to 0.02 eV.

Against the pure elements, with E_F = 0, E_f = 6.128 + (−2.857) = 3.27 ± 0.02 eV. It becomes 3.27 + (−2.32) = 0.96 eV when fixed by the rival phases.

##### Charge 0, another start, from F3

VASP printed this energy after each step of the relaxation, in eV, and then these last iterations.

```
   1 F= -.13426101E+04 E0= -.13426063E+04  d E =-.761013E-02  mag=     7.0000
   1 F= -.13426933E+04 E0= -.13426901E+04  d E =-.134269E+04  mag=     7.0000
   2 F= -.13426704E+04 E0= -.13426681E+04  d E =-.134267E+04  mag=     7.0000
   3 F= -.13427337E+04 E0= -.13427305E+04  d E =-.134273E+04  mag=     7.0000
   4 F= -.13427667E+04 E0= -.13427639E+04  d E =-.134277E+04  mag=     7.0000
   5 F= -.13427822E+04 E0= -.13427792E+04  d E =-.134278E+04  mag=     7.0000
   6 F= -.13427963E+04 E0= -.13427935E+04  d E =-.134280E+04  mag=     7.0000
   7 F= -.13421674E+04 E0= -.13421652E+04  d E =-.134217E+04  mag=     7.0000
   8 F= -.13427954E+04 E0= -.13427935E+04  d E =-.134280E+04  mag=     7.0000
   9 F= -.13427402E+04 E0= -.13427391E+04  d E =-.134274E+04  mag=     7.0000
  10 F= -.13428177E+04 E0= -.13428157E+04  d E =-.134282E+04  mag=     7.0000
  11 F= -.13428111E+04 E0= -.13428093E+04  d E =-.134281E+04  mag=     7.0000
  12 F= -.13428399E+04 E0= -.13428381E+04  d E =-.134284E+04  mag=     7.0000
  13 F= -.13428431E+04 E0= -.13428412E+04  d E =-.134284E+04  mag=     7.0000
  14 F= -.13419720E+04 E0= -.13419684E+04  d E =-.134197E+04  mag=     7.0000
  15 F= -.13427879E+04 E0= -.13427858E+04  d E =-.134279E+04  mag=     7.0000
  16 F= -.13423790E+04 E0= -.13423766E+04  d E =-.134238E+04  mag=     7.0000
  17 F= -.13427713E+04 E0= -.13427692E+04  d E =-.134277E+04  mag=     7.0000
  18 F= -.13427030E+04 E0= -.13427017E+04  d E =-.134270E+04  mag=     7.0000
  19 F= -.13427883E+04 E0= -.13427870E+04  d E =-.134279E+04  mag=     7.0000
   1 F= -.13427958E+04 E0= -.13427941E+04  d E =-.342022E-02  mag=     7.0000
   1 F= -.13428500E+04 E0= -.13428496E+04  d E =-.706776E-03  mag=     7.0000

       N       E                     dE             d eps       ncg     rms          rms(c)
DAV:   1    -0.134284843686E+04   -0.13428E+04   -0.21229E-02   680   0.117E-01    0.131E+00
DAV:   2    -0.134285107278E+04   -0.26359E-02   -0.78752E-03   672   0.118E-01    0.183E+00
DAV:   3    -0.134284998789E+04    0.10849E-02   -0.71958E-04   592   0.725E-02
   1 F= -.13428500E+04 E0= -.13428496E+04  d E =-.706776E-03  mag=     7.0000

  free  energy   TOTEN  =     -1342.84998789 eV
  energy  without entropy=    -1342.84928112  energy(sigma->0) =    -1342.84963450
```

It started from PET-OMat's structure, slightly shaken. In 22 steps F fell by 0.24 eV, E0 ended at −1342.8496 eV, and the largest force ended at 0.240 eV/Å. The relaxation hadn't ended, with about 0.06 eV still to gain, so the energy is an upper bound. The cell's moment is 7.00 μB, against 8.00 without the defect. The relaxation and the second sampling of k took 152 min of wall time on 16 CPU cores.

Its atoms are O 1 to 36, F 37 to 47, Cd 48 to 57, Pb 58 to 59 and Bi 60 to 71. These are the relaxed atoms nearest to the defect, and any others that moved far, with the moments that VASP found in their spheres.

| Atom | From the defect (Å) | Offset x, y, z (Å) | Moved (Å) | Moment (μB) |
|---|---|---|---|---|
| O36 | 2.30 | −1.36 1.72 −0.68 | 0.41 | 0.76 |
| Bi63 | 2.60 | 2.01 −0.56 −1.54 | 0.26 | −0.01 |
| O19 | 2.63 | −0.21 −1.82 1.88 | 0.23 | 0.00 |
| O9 | 2.65 | 0.95 −2.34 −0.80 | 0.15 | 0.00 |
| Cd49 | 2.82 | −1.14 −2.56 −0.27 | 0.34 | 0.00 |
| F45 | 2.82 | 1.34 2.06 −1.38 | 0.16 | 0.01 |
| Bi62 | 2.85 | 1.63 2.01 1.20 | 0.09 | 0.00 |
| O4 | 2.95 | 2.75 −0.88 0.60 | 0.09 | 0.00 |
| O22 | 3.02 | −2.80 −0.97 0.62 | 0.13 | 0.00 |
| O20 | 3.05 | 0.35 1.12 2.82 | 0.13 | 0.00 |
| Bi67 | 3.22 | −1.40 −0.21 2.89 | 0.10 | 0.00 |
| Bi70 | 3.34 | 1.67 −2.58 1.30 | 0.08 | 0.00 |
| O28 | 3.36 | −1.38 2.69 −1.45 | 0.41 | 0.82 |
| F47 | 3.42 | 0.52 −0.78 −3.29 | 0.11 | 0.00 |

VASP's levels round the last filled one were these, in eV.

```
 spin component 1
 k-point     1 :       0.2300    0.2280   -0.1670
  band No.  band energies     occupation
    249       1.4575      1.00000
    250       1.4891      1.00000
    251       1.5413      1.00000
    252       1.6467      1.00000
    253       1.6664      1.00000
    254       1.7819      1.00000
    255       3.8280      0.00000
    256       3.9354      0.00000
    257       4.4979      0.00000
    258       4.6385      0.00000
    259       5.4276      0.00000
    260       5.6451      0.00000
 spin component 2
 k-point     1 :       0.2300    0.2280   -0.1670
  band No.  band energies     occupation
    242       1.3985      1.00000
    243       1.4624      1.00000
    244       1.5085      1.00000
    245       1.6460      1.00000
    246       1.6578      1.00000
    247       3.4509      0.99071
    248       3.5175      0.00929
    249       3.6933      0.00000
    250       3.7358      0.00000
    251       3.8207      0.00000
    252       3.8437      0.00000
    253       3.9017      0.00000
```

The mean potential at the atoms differs from the perfect cell's so that −0.013 eV is added to each, and the perfect cell's highest filled level, 1.755 eV, is taken away. The shares are from VASP's projections on the atoms.

| Spin | Band | Level (eV) | Filling | Atoms spanned | Largest shares |
|---|---|---|---|---|---|
| up | 254 | 0.01 | 1.00 | 3.8 | O12 37%, O8 36%, O18 3% |
| up | 255 | 2.06 | 0.00 | 9.5 | Bi64 23%, O22 11%, O1 9% |
| down | 247 | 1.68 | 0.99 | 6.2 | O12 25%, O8 21%, O10 16% |
| down | 248 | 1.75 | 0.01 | 5.1 | O36 30%, O28 29%, O30 10% |

The orbital that holds the electron, or part of it, spans 6.2 atoms and lies near the conduction band's edge, so the electron has gone to the band. Another start for this charge left no carrier in a band, and that one counts as the defect's own state. Its cell's energy is 0.23 eV lower than this.

Another start, from the atoms of charge +1, ended at nearly the same energy, in 74 min of wall time on 16 CPU cores.

```
1 F= -.13428493E+04 E0= -.13428468E+04  d E =-.508134E-02  mag=     7.0000
```

##### Charge −1

VASP printed this energy after each step of the relaxation, in eV, and then these last iterations.

```
   1 F= -.13381863E+04 E0= -.13381808E+04  d E =-.110832E-01  mag=     7.0201
   1 F= -.13385336E+04 E0= -.13385286E+04  d E =-.133853E+04  mag=     7.3700
   2 F= -.13386649E+04 E0= -.13386614E+04  d E =-.133866E+04  mag=     7.6685
   3 F= -.13387535E+04 E0= -.13387516E+04  d E =-.133875E+04  mag=     7.8585
   4 F= -.13385347E+04 E0= -.13385335E+04  d E =-.133853E+04  mag=     8.0000
   5 F= -.13389372E+04 E0= -.13389369E+04  d E =-.133894E+04  mag=     7.9996
   6 F= -.13389479E+04 E0= -.13389471E+04  d E =-.133895E+04  mag=     8.0000
   7 F= -.13390780E+04 E0= -.13390776E+04  d E =-.133908E+04  mag=     8.0000
   8 F= -.13391046E+04 E0= -.13391042E+04  d E =-.133910E+04  mag=     8.0000
   9 F= -.13380436E+04 E0= -.13380406E+04  d E =-.133804E+04  mag=     7.7377
  10 F= -.13390909E+04 E0= -.13390902E+04  d E =-.133909E+04  mag=     8.0000
  11 F= -.13388461E+04 E0= -.13388454E+04  d E =-.133885E+04  mag=     8.0000
  12 F= -.13390943E+04 E0= -.13390936E+04  d E =-.133909E+04  mag=     8.0000
  13 F= -.13390110E+04 E0= -.13390103E+04  d E =-.133901E+04  mag=     8.0000
  14 F= -.13391098E+04 E0= -.13391093E+04  d E =-.133911E+04  mag=     8.0000
  15 F= -.13390311E+04 E0= -.13390306E+04  d E =-.133903E+04  mag=     8.0000
   1 F= -.13391307E+04 E0= -.13391301E+04  d E =-.126904E-02  mag=     8.0000
   1 F= -.13390569E+04 E0= -.13390569E+04  d E =-.157505E-04  mag=     8.0000
   1 F= -.13391402E+04 E0= -.13391401E+04  d E =-.112162E-03  mag=     8.0000
   1 F= -.13391478E+04 E0= -.13391477E+04  d E =-.924481E-04  mag=     8.0000
   1 F= -.13390917E+04 E0= -.13390916E+04  d E =-.181362E-03  mag=     8.0000
   1 F= -.13391565E+04 E0= -.13391565E+04  d E =-.627988E-04  mag=     8.0000
   1 F= -.13391630E+04 E0= -.13391628E+04  d E =-.322611E-03  mag=     8.0000
   1 F= -.13391744E+04 E0= -.13391744E+04  d E =-.781331E-05  mag=     8.0000
   1 F= -.13391721E+04 E0= -.13391720E+04  d E =-.298082E-03  mag=     8.0000

       N       E                     dE             d eps       ncg     rms          rms(c)
DAV:   1    -0.133917203881E+04   -0.13392E+04   -0.27540E-03   592   0.761E-02    0.306E-01
DAV:   2    -0.133917219609E+04   -0.15728E-03   -0.63938E-04   548   0.500E-02    0.456E-01
DAV:   3    -0.133917212487E+04    0.71221E-04   -0.10859E-04   536   0.317E-02
   1 F= -.13391721E+04 E0= -.13391720E+04  d E =-.298082E-03  mag=     8.0000

  free  energy   TOTEN  =     -1339.17212487 eV
  energy  without entropy=    -1339.17182679  energy(sigma->0) =    -1339.17197583
```

It started from the perfect crystal's positions, slightly shaken. In 25 steps F fell by 0.99 eV, E0 ended at −1339.1720 eV, and the largest force ended at 0.139 eV/Å. The cell's moment is 8.00 μB, against 8.00 without the defect. The relaxation and the second sampling of k took 206 min of wall time on 16 CPU cores.

Its atoms are O 1 to 36, F 37 to 47, Cd 48 to 57, Pb 58 to 59 and Bi 60 to 71. These are the relaxed atoms nearest to the defect, and any others that moved far, with the moments that VASP found in their spheres.

| Atom | From the defect (Å) | Offset x, y, z (Å) | Moved (Å) | Moment (μB) |
|---|---|---|---|---|
| Cd55 | 2.13 | 0.33 1.98 −0.71 | 0.16 | −0.01 |
| O10 | 2.35 | 2.23 0.67 −0.35 | 0.72 | 0.56 |
| O18 | 2.43 | 2.37 −0.36 0.42 | 0.56 | 0.60 |
| Bi62 | 2.59 | 0.14 −0.22 2.58 | 0.08 | 0.00 |
| Bi63 | 2.72 | 0.45 −2.69 0.03 | 0.13 | 0.00 |
| O28 | 2.85 | −2.70 0.91 −0.08 | 0.11 | 0.76 |
| F45 | 2.87 | −1.36 −2.07 1.45 | 0.11 | 0.01 |
| O36 | 2.90 | −2.84 −0.11 0.60 | 0.09 | 0.80 |
| O16 | 3.10 | 1.31 1.91 2.06 | 0.15 | 0.01 |
| O8 | 3.13 | 1.71 −0.95 −2.45 | 0.37 | 0.76 |
| F43 | 3.37 | −1.33 2.21 −2.17 | 0.15 | 0.00 |
| O31 | 3.47 | −1.24 1.38 2.94 | 0.07 | 0.00 |
| F47 | 3.54 | −0.98 −2.84 −1.87 | 0.13 | 0.00 |
| O27 | 3.54 | −0.89 3.36 0.67 | 0.06 | 0.01 |
| O12 | 4.13 | 2.69 −0.54 −3.08 | 0.36 | 0.77 |

VASP's levels round the last filled one were these, in eV.

```
 spin component 1
 k-point     1 :       0.2300    0.2280   -0.1670
  band No.  band energies     occupation
    250       1.5363      1.00000
    251       1.5928      1.00000
    252       1.7130      1.00000
    253       1.7513      1.00000
    254       2.0351      1.00000
    255       2.9155      1.00000
    256       3.9953      0.00000
    257       4.5013      0.00000
    258       4.6742      0.00000
    259       5.1913      0.00000
    260       5.7114      0.00000
    261       5.8015      0.00000
 spin component 2
 k-point     1 :       0.2300    0.2280   -0.1670
  band No.  band energies     occupation
    242       1.5070      1.00000
    243       1.5576      1.00000
    244       1.6192      1.00000
    245       1.7499      1.00000
    246       1.7908      1.00000
    247       3.1599      0.99649
    248       3.2362      0.00351
    249       3.4209      0.00000
    250       3.4497      0.00000
    251       3.5151      0.00000
    252       3.5563      0.00000
    253       3.5939      0.00000
```

The mean potential at the atoms differs from the perfect cell's so that −0.044 eV is added to each, and the perfect cell's highest filled level, 1.755 eV, is taken away. The shares are from VASP's projections on the atoms.

| Spin | Band | Level (eV) | Filling | Atoms spanned | Largest shares |
|---|---|---|---|---|---|
| up | 254 | 0.24 | 1.00 | 3 | O18 46%, O10 34%, Cd55 3% |
| up | 255 | 1.12 | 1.00 | 7.7 | Bi70 24%, O19 13%, O4 13% |
| up | 256 | 2.20 | 0.00 | 8.9 | Bi64 24%, O22 11%, O16 10% |
| down | 247 | 1.36 | 1.00 | 6.1 | O18 32%, O10 20%, O26 6% |
| down | 248 | 1.44 | 0.00 | 6.2 | O26 24%, O30 24%, O28 13% |

The orbital that holds the electron, or part of it, spans 6.1 atoms and lies near the conduction band's edge, so the electron has gone to the band. From this start the defect doesn't localise that carrier, so this isn't counted as a charge state of its own. The carrier is taken as free, which leaves out any weaker binding.

##### Its transition levels

Its lowest states cross where E_F = (3.27 − (2.00))/1 = 1.27 eV, from +1 to 0.

#### The F interstitial, from void 2

##### Charge +1

VASP printed this energy after each step of the relaxation, in eV, and then these last iterations.

```
   1 F= -.13543056E+04 E0= -.13543055E+04  d E =-.439900E-04  mag=     5.9954
   1 F= -.13549780E+04 E0= -.13549780E+04  d E =-.135498E+04  mag=     6.0000
   2 F= -.13553960E+04 E0= -.13553960E+04  d E =-.135540E+04  mag=     6.0000
   3 F= -.13555694E+04 E0= -.13555694E+04  d E =-.135557E+04  mag=     6.0000
   4 F= -.13556400E+04 E0= -.13556400E+04  d E =-.135564E+04  mag=     6.0000
   5 F= -.13556881E+04 E0= -.13556881E+04  d E =-.135569E+04  mag=     6.0000
   6 F= -.13557338E+04 E0= -.13557338E+04  d E =-.135573E+04  mag=     6.0000
   7 F= -.13557595E+04 E0= -.13557595E+04  d E =-.135576E+04  mag=     6.0000
   8 F= -.13557817E+04 E0= -.13557817E+04  d E =-.135578E+04  mag=     6.0000
   9 F= -.13557961E+04 E0= -.13557961E+04  d E =-.135580E+04  mag=     6.0000
  10 F= -.13558023E+04 E0= -.13558023E+04  d E =-.135580E+04  mag=     6.0000
  11 F= -.13558057E+04 E0= -.13558057E+04  d E =-.135581E+04  mag=     6.0000
  12 F= -.13558082E+04 E0= -.13558082E+04  d E =-.135581E+04  mag=     6.0000
  13 F= -.13558094E+04 E0= -.13558094E+04  d E =-.135581E+04  mag=     6.0000
   1 F= -.13558092E+04 E0= -.13558092E+04  d E =-.838014E-40  mag=     6.0000

       N       E                     dE             d eps       ncg     rms          rms(c)
...
DAV:   4    -0.135581314115E+04    0.59955E-01   -0.10409E-01  1224   0.106E+00    0.567E-01
DAV:   5    -0.135580967204E+04    0.34691E-02   -0.59966E-02  1280   0.623E-01    0.296E-01
DAV:   6    -0.135580974664E+04   -0.74598E-04   -0.67667E-03  1464   0.242E-01    0.218E-01
DAV:   7    -0.135580958329E+04    0.16335E-03   -0.18550E-03  1200   0.110E-01    0.179E-01
DAV:   8    -0.135580929388E+04    0.28941E-03   -0.10077E-03  1048   0.117E-01    0.807E-02
DAV:   9    -0.135580922809E+04    0.65793E-04   -0.34659E-04   744   0.763E-02
   1 F= -.13558092E+04 E0= -.13558092E+04  d E =-.838014E-40  mag=     6.0000

  free  energy   TOTEN  =     -1355.80922809 eV
  energy  without entropy=    -1355.80922809  energy(sigma->0) =    -1355.80922809
```

It has 2 holes more than the nominal charges would give. It started from PET-MAD's structure, with the bonds round one or two ions bent to hold the extra charge, slightly shaken. In 15 steps F fell by 1.50 eV, E0 ended at −1355.8092 eV, and the largest force ended at 0.065 eV/Å. The cell's moment is 6.00 μB, against 8.00 without the defect. The relaxation and the second sampling of k took 35 min of wall time on 16 CPU cores.

Its atoms are O 1 to 36, F 37 to 49, Cd 50 to 59, Pb 60 to 61 and Bi 62 to 73. These are the relaxed atoms nearest to the defect, and any others that moved far, with the moments that VASP found in their spheres.

| Atom | From the defect (Å) | Offset x, y, z (Å) | Moved (Å) | Moment (μB) |
|---|---|---|---|---|
| F49 (the defect's) | 0.00 | 0.00 0.00 0.00 |  | −0.07 |
| Bi62 | 2.27 | 1.84 0.40 −1.26 | 0.12 | −0.13 |
| Bi73 | 2.44 | −1.00 −2.12 0.67 | 0.10 | 0.00 |
| Cd58 | 2.57 | −0.78 2.37 0.64 | 0.16 | 0.00 |
| O33 | 2.85 | 0.49 2.49 −1.29 | 0.17 | −0.19 |
| F38 | 2.88 | 0.72 1.74 2.18 | 0.14 | 0.01 |
| F47 | 2.88 | −2.57 1.31 −0.04 | 1.12 | −0.04 |
| O21 | 2.89 | −0.17 −2.59 −1.28 | 0.49 | −0.01 |
| O12 | 3.04 | 2.21 −0.57 2.01 | 0.08 | 0.84 |
| O20 | 3.11 | 0.79 −0.36 −2.99 | 0.11 | −0.07 |
| O8 | 3.13 | 1.29 −1.03 2.66 | 0.03 | 0.80 |
| O17 | 3.26 | 2.70 −1.59 −0.90 | 0.17 | −0.13 |
| O35 | 3.32 | −2.81 −1.50 −0.93 | 0.16 | −0.20 |
| Bi69 | 3.61 | −0.99 −1.68 −3.04 | 0.04 | 0.00 |

VASP's levels round the last filled one were these, in eV.

```
 spin component 1
 k-point     1 :       0.2300    0.2280   -0.1670
  band No.  band energies     occupation
    255       1.4181      1.00000
    256       1.4586      1.00000
    257       1.5138      1.00000
    258       1.5342      1.00000
    259       1.6682      1.00000
    260       1.7080      1.00000
    261       2.3330      0.00000
    262       2.4374      0.00000
    263       3.9344      0.00000
    264       4.0384      0.00000
    265       4.5080      0.00000
    266       4.7168      0.00000
 spin component 2
 k-point     1 :       0.2300    0.2280   -0.1670
  band No.  band energies     occupation
    249       1.4436      1.00000
    250       1.4731      1.00000
    251       1.5945      1.00000
    252       1.6551      1.00000
    253       1.7121      1.00000
    254       1.8560      1.00000
    255       3.5410      0.00000
    256       3.5649      0.00000
    257       3.6707      0.00000
    258       3.7052      0.00000
    259       3.7512      0.00000
    260       3.7731      0.00000
```

The mean potential at the atoms differs from the perfect cell's so that +0.028 eV is added to each, and the perfect cell's highest filled level, 1.755 eV, is taken away. The shares are from VASP's projections on the atoms.

| Spin | Band | Level (eV) | Filling | Atoms spanned | Largest shares |
|---|---|---|---|---|---|
| up | 260 | −0.02 | 1.00 | 29.9 | O5 8%, O4 7%, Bi63 5% |
| up | 261 | 0.61 | 0.00 | 10.3 | Bi68 18%, O35 14%, O15 14% |
| up | 262 | 0.71 | 0.00 | 11.9 | Bi62 18%, O33 12%, O7 11% |
| down | 254 | 0.13 | 1.00 | 13.5 | Bi62 17%, O7 11%, O33 10% |
| down | 255 | 1.81 | 0.00 | 6.9 | O30 21%, O26 20%, O12 15% |

VASP's potentials at the atoms were these, in eV.

```
       1 -75.8370       2 -75.5967       3 -75.7714       4 -75.7027       5 -75.0574
       6 -75.9172       7 -75.5908       8 -79.5215       9 -75.9261      10 -79.3801
      11 -75.4060      12 -79.5278      13 -75.6418      14 -75.5398      15 -75.7553
      16 -75.3217      17 -75.5132      18 -79.3832      19 -75.9031      20 -75.4858
      21 -75.6775      22 -75.5915      23 -75.0849      24 -75.9805      25 -75.5856
      26 -79.5261      27 -75.9109      28 -79.4036      29 -75.2844      30 -79.5120
      31 -75.6250      32 -75.5975      33 -75.6294      34 -75.4033      35 -75.6555
      36 -79.4031      37 -79.9204      38 -79.8047      39 -79.7076      40 -79.9939
      41 -80.2484      42 -80.4468      43 -79.8929      44 -79.8568      45 -79.7241
      46 -79.9499      47 -80.3531      48 -80.4991      49 -80.4450      50 -42.7480
      51 -42.6845      52 -42.5950      53 -42.4236      54 -42.2531      55 -42.7694
      56 -42.6888      57 -42.5369      58 -42.3531      59 -42.3078      60 -99.8300
      61 -99.8281      62 -68.9030      63 -68.8385      64 -68.7165      65 -68.8054
      66 -68.9672      67 -68.6859      68 -68.9202      69 -68.8340      70 -68.7184
      71 -68.7432      72 -69.0166      73 -68.7061
```

The point-charge model gives +0.123 eV for the images. Beyond 4.77 Å the 46 far atoms' potentials differ from the model's by +0.060 V, with a scatter of 0.134 V. So E_corr = 0.123 − (+1)(0.060) = +0.064 eV.

E_defect − E_perfect = −1355.8092 − (−1349.2039) = −6.605 eV.

With the second sampling of k the same atoms gave this.

```
   1 F= -.13558090E+04 E0= -.13558090E+04  d E =-.169820E-11  mag=     5.9999
```

There the difference is −1355.8090 − (−1349.2134) = −6.596 eV. The error bar is √(0.010² + 0.134² + 0.001²), which is rounded to 0.14 eV.

Against the pure elements, with E_F = 0, E_f = −6.605 + (0.064) − (−2.857) + (+1)(1.828) = −1.86 ± 0.14 eV. It becomes −1.86 − (−2.32) = 0.46 eV when fixed by the rival phases.

Another start, started with one Pb oxidised by two, ended at nearly the same energy, in 15 min of wall time on 16 CPU cores.

```
1 F= -.13558071E+04 E0= -.13558071E+04  d E =-.277499E-18  mag=     8.0000
```

##### Charge 0, from void 6

VASP printed this energy after each step of the relaxation, in eV, and then these last iterations.

```
   1 F= -.13524860E+04 E0= -.13524859E+04  d E =-.110361E-03  mag=     9.0019
   1 F= -.13533995E+04 E0= -.13533995E+04  d E =-.135340E+04  mag=     9.0000
   2 F= -.13535366E+04 E0= -.13535365E+04  d E =-.135354E+04  mag=     9.0000
   3 F= -.13536297E+04 E0= -.13536297E+04  d E =-.135363E+04  mag=     9.0000
   4 F= -.13536570E+04 E0= -.13536570E+04  d E =-.135366E+04  mag=     9.0000
   5 F= -.13536814E+04 E0= -.13536814E+04  d E =-.135368E+04  mag=     9.0000
   6 F= -.13536904E+04 E0= -.13536904E+04  d E =-.135369E+04  mag=     9.0000
   7 F= -.13536983E+04 E0= -.13536983E+04  d E =-.135370E+04  mag=     9.0000
   8 F= -.13537064E+04 E0= -.13537064E+04  d E =-.135371E+04  mag=     9.0000
   9 F= -.13537157E+04 E0= -.13537157E+04  d E =-.135372E+04  mag=     9.0000
  10 F= -.13537240E+04 E0= -.13537240E+04  d E =-.135372E+04  mag=     9.0000
  11 F= -.13537344E+04 E0= -.13537344E+04  d E =-.135373E+04  mag=     9.0000
  12 F= -.13537480E+04 E0= -.13537480E+04  d E =-.135375E+04  mag=     9.0000
  13 F= -.13537633E+04 E0= -.13537633E+04  d E =-.135376E+04  mag=     9.0000
  14 F= -.13537688E+04 E0= -.13537688E+04  d E =-.135377E+04  mag=     9.0000
  15 F= -.13537740E+04 E0= -.13537740E+04  d E =-.135377E+04  mag=     9.0000
  16 F= -.13537751E+04 E0= -.13537751E+04  d E =-.135378E+04  mag=     9.0000
  17 F= -.13537733E+04 E0= -.13537733E+04  d E =-.135377E+04  mag=     9.0000
  18 F= -.13537781E+04 E0= -.13537781E+04  d E =-.135378E+04  mag=     9.0000
   1 F= -.13537784E+04 E0= -.13537784E+04  d E =-.819857E-42  mag=     9.0000

       N       E                     dE             d eps       ncg     rms          rms(c)
...
DAV:   3    -0.135381089516E+04    0.10941E+00   -0.28718E-01  1200   0.128E+00    0.141E+00
DAV:   4    -0.135380847142E+04    0.24237E-02   -0.65786E-02  1240   0.563E-01    0.108E+00
DAV:   5    -0.135377555402E+04    0.32917E-01   -0.11094E-01  1184   0.980E-01    0.383E-01
DAV:   6    -0.135377825291E+04   -0.26989E-02   -0.28646E-02  1304   0.410E-01    0.226E-01
DAV:   7    -0.135377837315E+04   -0.12024E-03   -0.28347E-03  1304   0.113E-01    0.192E-01
DAV:   8    -0.135377838736E+04   -0.14216E-04   -0.77771E-04   960   0.962E-02
   1 F= -.13537784E+04 E0= -.13537784E+04  d E =-.819857E-42  mag=     9.0000

  free  energy   TOTEN  =     -1353.77838736 eV
  energy  without entropy=    -1353.77838736  energy(sigma->0) =    -1353.77838736
```

It has 1 hole more than the nominal charges would give. It started from PET-OMat's structure, with the bonds round one or two ions bent to hold the extra charge, slightly shaken. In 20 steps F fell by 1.29 eV, E0 ended at −1353.7784 eV, and the largest force ended at 0.081 eV/Å. The cell's moment is 9.00 μB, against 8.00 without the defect. The relaxation and the second sampling of k took 30 min of wall time on 16 CPU cores.

Its atoms are O 1 to 36, F 37 to 49, Cd 50 to 59, Pb 60 to 61 and Bi 62 to 73. These are the relaxed atoms nearest to the defect, and any others that moved far, with the moments that VASP found in their spheres.

| Atom | From the defect (Å) | Offset x, y, z (Å) | Moved (Å) | Moment (μB) |
|---|---|---|---|---|
| F49 (the defect's) | 0.00 | 0.00 0.00 0.00 |  | 0.05 |
| Bi68 | 2.15 | −1.32 −1.00 −1.37 | 0.25 | 0.14 |
| Cd58 | 2.21 | 1.88 1.01 0.57 | 0.16 | 0.00 |
| O32 | 2.74 | 0.21 2.70 0.37 | 0.08 | 0.00 |
| F43 | 2.80 | 0.75 0.81 2.58 | 0.10 | 0.01 |
| O30 | 2.86 | −0.59 −1.90 2.05 | 0.06 | 0.84 |
| F47 | 2.89 | 2.54 −1.37 −0.19 | 1.68 | 0.00 |
| O25 | 2.90 | 0.12 −0.49 −2.86 | 0.11 | 0.04 |
| O15 | 2.98 | −2.43 1.07 −1.36 | 0.24 | 0.17 |
| O35 | 3.01 | −0.13 −2.86 −0.94 | 0.15 | 0.21 |
| F44 | 3.12 | −2.28 0.31 2.10 | 0.07 | 0.00 |
| Cd59 | 3.33 | −0.97 2.20 2.31 | 0.13 | 0.00 |
| Pb60 | 3.52 | −1.49 3.04 −0.95 | 0.13 | 0.00 |
| O33 | 3.57 | 3.05 1.27 −1.35 | 0.02 | 0.00 |
| F41 | 4.24 | −4.13 −0.93 −0.25 | 0.54 | 0.01 |
| O21 | 4.89 | 2.53 −3.98 −1.31 | 0.54 | 0.01 |

VASP's levels round the last filled one were these, in eV.

```
 spin component 1
 k-point     1 :       0.2300    0.2280   -0.1670
  band No.  band energies     occupation
    257       1.5384      1.00000
    258       1.5842      1.00000
    259       1.6349      1.00000
    260       1.6976      1.00000
    261       1.7644      1.00000
    262       1.8485      1.00000
    263       3.9392      0.00000
    264       4.0746      0.00000
    265       4.5564      0.00000
    266       4.7372      0.00000
    267       5.8578      0.00000
    268       5.9905      0.00000
 spin component 2
 k-point     1 :       0.2300    0.2280   -0.1670
  band No.  band energies     occupation
    248       1.5287      1.00000
    249       1.5622      1.00000
    250       1.5904      1.00000
    251       1.6705      1.00000
    252       1.7210      1.00000
    253       1.8522      1.00000
    254       2.3721      0.00000
    255       3.4163      0.00000
    256       3.4999      0.00000
    257       3.5644      0.00000
    258       3.6346      0.00000
    259       3.6623      0.00000
```

The mean potential at the atoms differs from the perfect cell's so that −0.008 eV is added to each, and the perfect cell's highest filled level, 1.755 eV, is taken away. The shares are from VASP's projections on the atoms.

| Spin | Band | Level (eV) | Filling | Atoms spanned | Largest shares |
|---|---|---|---|---|---|
| up | 262 | 0.08 | 1.00 | 16.5 | O7 13%, O33 11%, Bi62 11% |
| up | 263 | 2.18 | 0.00 | 12.5 | Bi72 20%, O4 9%, O34 9% |
| down | 253 | 0.09 | 1.00 | 17.3 | O7 13%, O17 10%, O33 9% |
| down | 254 | 0.61 | 0.00 | 8.2 | Bi68 21%, O35 17%, O15 14% |

E_defect − E_perfect = −1353.7784 − (−1349.2039) = −4.574 eV.

With the second sampling of k the same atoms gave this.

```
   1 F= -.13537884E+04 E0= -.13537884E+04  d E =-.189310E-14  mag=     9.0003
```

There the difference is −1353.7884 − (−1349.2134) = −4.575 eV. The error bar is √(0.000² + 0.003²), which is rounded to 0.01 eV.

Against the pure elements, with E_F = 0, E_f = −4.574 − (−2.857) = −1.72 ± 0.01 eV. It becomes −1.72 − (−2.32) = 0.60 eV when fixed by the rival phases.

##### Charge 0, another start

VASP printed this energy after each step of the relaxation, in eV, and then these last iterations.

```
   1 F= -.13528396E+04 E0= -.13528393E+04  d E =-.464326E-03  mag=     7.0164
   1 F= -.13532656E+04 E0= -.13532656E+04  d E =-.135327E+04  mag=     7.0000
   2 F= -.13534992E+04 E0= -.13534992E+04  d E =-.135350E+04  mag=     7.0000
   3 F= -.13536040E+04 E0= -.13536040E+04  d E =-.135360E+04  mag=     7.0000
   4 F= -.13536558E+04 E0= -.13536558E+04  d E =-.135366E+04  mag=     7.0000
   5 F= -.13536822E+04 E0= -.13536822E+04  d E =-.135368E+04  mag=     7.0000
   6 F= -.13536982E+04 E0= -.13536982E+04  d E =-.135370E+04  mag=     7.0000
   7 F= -.13537104E+04 E0= -.13537104E+04  d E =-.135371E+04  mag=     7.0000
   8 F= -.13537205E+04 E0= -.13537205E+04  d E =-.135372E+04  mag=     7.0000
   9 F= -.13537285E+04 E0= -.13537285E+04  d E =-.135373E+04  mag=     7.0000
  10 F= -.13537355E+04 E0= -.13537355E+04  d E =-.135374E+04  mag=     7.0000
  11 F= -.13537406E+04 E0= -.13537406E+04  d E =-.135374E+04  mag=     7.0000
  12 F= -.13537426E+04 E0= -.13537426E+04  d E =-.135374E+04  mag=     7.0000
  13 F= -.13537464E+04 E0= -.13537464E+04  d E =-.135375E+04  mag=     7.0000
  14 F= -.13537477E+04 E0= -.13537477E+04  d E =-.135375E+04  mag=     7.0000
   1 F= -.13537488E+04 E0= -.13537488E+04  d E =-.112666E-41  mag=     7.0000
   1 F= -.13536197E+04 E0= -.13536197E+04  d E =-.364461E-43  mag=     7.0000
   1 F= -.13537497E+04 E0= -.13537497E+04  d E =-.285779E-11  mag=     6.9997

       N       E                     dE             d eps       ncg     rms          rms(c)
...
DAV:   9    -0.135376386384E+04   -0.84279E-02   -0.82350E-02  1280   0.860E-01    0.116E+00
DAV:  10    -0.135374969671E+04    0.14167E-01   -0.54455E-02  1504   0.888E-01    0.340E-01
DAV:  11    -0.135375030662E+04   -0.60991E-03   -0.26621E-02  1216   0.433E-01    0.220E-01
DAV:  12    -0.135374963749E+04    0.66913E-03   -0.46007E-03  1472   0.233E-01    0.135E-01
DAV:  13    -0.135374973557E+04   -0.98077E-04   -0.16855E-03  1144   0.121E-01    0.939E-02
DAV:  14    -0.135374966032E+04    0.75248E-04   -0.25368E-04   704   0.879E-02
   1 F= -.13537497E+04 E0= -.13537497E+04  d E =-.285779E-11  mag=     6.9997

  free  energy   TOTEN  =     -1353.74966032 eV
  energy  without entropy=    -1353.74966032  energy(sigma->0) =    -1353.74966032
```

It has 1 hole more than the nominal charges would give. It started from PET-MAD's structure, with the bonds round one or two ions bent to hold the extra charge, slightly shaken. In 18 steps F fell by 0.91 eV, E0 ended at −1353.7497 eV, and the largest force ended at 0.115 eV/Å. The cell's moment is 7.00 μB, against 8.00 without the defect. The relaxation and the second sampling of k took 31 min of wall time on 16 CPU cores.

Its atoms are O 1 to 36, F 37 to 49, Cd 50 to 59, Pb 60 to 61 and Bi 62 to 73. These are the relaxed atoms nearest to the defect, and any others that moved far, with the moments that VASP found in their spheres.

| Atom | From the defect (Å) | Offset x, y, z (Å) | Moved (Å) | Moment (μB) |
|---|---|---|---|---|
| F49 (the defect's) | 0.00 | 0.00 0.00 0.00 |  | −0.07 |
| Bi62 | 2.25 | 1.76 0.40 −1.35 | 0.13 | −0.13 |
| Bi73 | 2.44 | −1.10 −2.10 0.60 | 0.09 | 0.00 |
| Cd58 | 2.59 | −0.84 2.38 0.57 | 0.17 | 0.00 |
| F47 | 2.79 | −2.51 1.21 −0.16 | 0.94 | 0.00 |
| F38 | 2.83 | 0.65 1.75 2.13 | 0.19 | 0.01 |
| O21 | 2.85 | −0.24 −2.51 −1.34 | 0.40 | 0.00 |
| O33 | 2.88 | 0.43 2.50 −1.37 | 0.19 | −0.18 |
| O12 | 3.02 | 2.20 −0.53 1.99 | 0.05 | 0.83 |
| O8 | 3.10 | 1.28 −1.02 2.63 | 0.08 | 0.80 |
| O20 | 3.15 | 0.65 −0.35 −3.06 | 0.13 | −0.07 |
| O17 | 3.22 | 2.62 −1.59 −0.97 | 0.17 | −0.13 |
| O35 | 3.41 | −2.82 −1.57 −1.08 | 0.10 | 0.01 |
| O11 | 3.66 | 0.61 −3.49 0.95 | 0.07 | 0.00 |

VASP's levels round the last filled one were these, in eV.

```
 spin component 1
 k-point     1 :       0.2300    0.2280   -0.1670
  band No.  band energies     occupation
    256       1.5106      1.00000
    257       1.5363      1.00000
    258       1.5481      1.00000
    259       1.6875      1.00000
    260       1.7473      1.00000
    261       1.8861      1.00000
    262       2.4590      0.00000
    263       3.9828      0.00000
    264       4.0787      0.00000
    265       4.5515      0.00000
    266       4.8179      0.00000
    267       5.9217      0.00000
 spin component 2
 k-point     1 :       0.2300    0.2280   -0.1670
  band No.  band energies     occupation
    249       1.5062      1.00000
    250       1.5192      1.00000
    251       1.6653      1.00000
    252       1.7196      1.00000
    253       1.8608      1.00000
    254       1.9267      1.00000
    255       3.4088      0.00000
    256       3.5147      0.00000
    257       3.5724      0.00000
    258       3.6341      0.00000
    259       3.6520      0.00000
    260       3.6951      0.00000
```

The mean potential at the atoms differs from the perfect cell's so that −0.010 eV is added to each, and the perfect cell's highest filled level, 1.755 eV, is taken away. The shares are from VASP's projections on the atoms.

| Spin | Band | Level (eV) | Filling | Atoms spanned | Largest shares |
|---|---|---|---|---|---|
| up | 261 | 0.12 | 1.00 | 13.4 | Bi68 14%, O2 13%, O15 13% |
| up | 262 | 0.69 | 0.00 | 9.2 | Bi62 21%, O33 14%, O7 13% |
| down | 254 | 0.16 | 1.00 | 19.4 | Bi62 13%, O7 8%, O33 7% |
| down | 255 | 1.64 | 0.00 | 3.8 | O30 34%, O26 33%, O28 14% |

E_defect − E_perfect = −1353.7497 − (−1349.2039) = −4.546 eV.

With the second sampling of k the same atoms gave this.

```
   1 F= -.13537616E+04 E0= -.13537616E+04  d E =-.121872E-16  mag=     7.0002
```

There the difference is −1353.7616 − (−1349.2134) = −4.548 eV. The error bar is √(0.002² + 0.002²), which is rounded to 0.01 eV.

Against the pure elements, with E_F = 0, E_f = −4.546 − (−2.857) = −1.69 ± 0.01 eV. It becomes −1.69 − (−2.32) = 0.63 eV when fixed by the rival phases. The first start shown for this charge has a formation energy lower by 0.029 eV, and that one counts.

##### Charge −1, from void 6

VASP printed this energy after each step of the relaxation, in eV, and then these last iterations.

```
   1 F= -.13514302E+04 E0= -.13514302E+04  d E =-.160572E-28  mag=     8.0000
   1 F= -.13515880E+04 E0= -.13515880E+04  d E =-.135159E+04  mag=     8.0001
   2 F= -.13516339E+04 E0= -.13516339E+04  d E =-.135163E+04  mag=     8.0003
   3 F= -.13516562E+04 E0= -.13516562E+04  d E =-.135166E+04  mag=     8.0000
   4 F= -.13516659E+04 E0= -.13516659E+04  d E =-.135167E+04  mag=     8.0000
   5 F= -.13516701E+04 E0= -.13516701E+04  d E =-.135167E+04  mag=     8.0003
   6 F= -.13516717E+04 E0= -.13516717E+04  d E =-.135167E+04  mag=     8.0000
   7 F= -.13516730E+04 E0= -.13516730E+04  d E =-.135167E+04  mag=     8.0000
   8 F= -.13516738E+04 E0= -.13516738E+04  d E =-.135167E+04  mag=     8.0000
   9 F= -.13516739E+04 E0= -.13516739E+04  d E =-.135167E+04  mag=     8.0000
  10 F= -.13516741E+04 E0= -.13516741E+04  d E =-.135167E+04  mag=     8.0000
   1 F= -.13516746E+04 E0= -.13516746E+04  d E =-.159128E-14  mag=     8.0000
   1 F= -.13515530E+04 E0= -.13515530E+04  d E =-.524254E-35  mag=     8.0000
   1 F= -.13516746E+04 E0= -.13516746E+04  d E =-.147137E-14  mag=     8.0003

       N       E                     dE             d eps       ncg     rms          rms(c)
...
DAV:   9    -0.135167389203E+04    0.11552E-01   -0.14440E-01  1280   0.132E+00    0.845E-01
DAV:  10    -0.135167217462E+04    0.17174E-02   -0.56733E-02  1328   0.760E-01    0.368E-01
DAV:  11    -0.135167477718E+04   -0.26026E-02   -0.25892E-02  1240   0.383E-01    0.271E-01
DAV:  12    -0.135167440284E+04    0.37434E-03   -0.43728E-03  1360   0.231E-01    0.144E-01
DAV:  13    -0.135167456034E+04   -0.15750E-03   -0.35010E-03  1184   0.167E-01    0.109E-01
DAV:  14    -0.135167457044E+04   -0.10101E-04   -0.30086E-04   776   0.648E-02
   1 F= -.13516746E+04 E0= -.13516746E+04  d E =-.147137E-14  mag=     8.0003

  free  energy   TOTEN  =     -1351.67457044 eV
  energy  without entropy=    -1351.67457044  energy(sigma->0) =    -1351.67457044
```

At this charge every ion could keep its nominal one. It started from PET-OMat's structure, slightly shaken. In 14 steps F fell by 0.24 eV, E0 ended at −1351.6746 eV, and the largest force ended at 0.031 eV/Å. The cell's moment is 8.00 μB, against 8.00 without the defect. The relaxation and the second sampling of k took 25 min of wall time on 16 CPU cores.

Its atoms are O 1 to 36, F 37 to 49, Cd 50 to 59, Pb 60 to 61 and Bi 62 to 73. These are the relaxed atoms nearest to the defect, and any others that moved far, with the moments that VASP found in their spheres.

| Atom | From the defect (Å) | Offset x, y, z (Å) | Moved (Å) | Moment (μB) |
|---|---|---|---|---|
| F49 (the defect's) | 0.00 | 0.00 0.00 0.00 |  | 0.00 |
| Cd58 | 2.19 | 1.73 0.72 1.13 | 0.14 | 0.00 |
| Bi68 | 2.21 | −1.52 −1.37 −0.82 | 0.23 | 0.00 |
| O32 | 2.61 | 0.03 2.42 0.96 | 0.15 | 0.00 |
| O25 | 2.62 | −0.08 −0.97 −2.43 | 0.15 | 0.00 |
| Cd55 | 2.84 | 1.29 0.80 −2.40 | 0.14 | 0.00 |
| F47 | 2.85 | 2.29 −1.64 0.44 | 1.61 | 0.00 |
| O15 | 2.93 | −2.69 0.82 −0.84 | 0.12 | 0.00 |
| F43 | 3.16 | 0.54 0.44 3.08 | 0.10 | 0.01 |
| O33 | 3.16 | 2.91 0.96 −0.81 | 0.06 | 0.00 |
| Pb60 | 3.18 | −1.67 2.67 −0.41 | 0.16 | 0.00 |
| O35 | 3.31 | −0.19 −3.27 −0.46 | 0.13 | 0.01 |
| O24 | 3.31 | −0.47 2.41 −2.23 | 0.03 | 0.00 |
| O30 | 3.36 | −0.74 −2.19 2.44 | 0.19 | 0.82 |
| F41 | 4.63 | −4.46 −1.22 0.30 | 0.39 | 0.00 |
| O21 | 4.93 | 2.41 −4.24 −0.74 | 0.42 | 0.00 |

VASP's levels round the last filled one were these, in eV.

```
 spin component 1
 k-point     1 :       0.2300    0.2280   -0.1670
  band No.  band energies     occupation
    257       1.5766      1.00000
    258       1.6079      1.00000
    259       1.6777      1.00000
    260       1.7768      1.00000
    261       1.8630      1.00000
    262       1.9194      1.00000
    263       4.0206      0.00000
    264       4.1157      0.00000
    265       4.6491      0.00000
    266       4.8282      0.00000
    267       5.9085      0.00000
    268       6.0038      0.00000
 spin component 2
 k-point     1 :       0.2300    0.2280   -0.1670
  band No.  band energies     occupation
    249       1.5815      1.00000
    250       1.6022      1.00000
    251       1.6813      1.00000
    252       1.7711      1.00000
    253       1.8658      1.00000
    254       1.9123      1.00000
    255       3.3172      0.00000
    256       3.3722      0.00000
    257       3.4626      0.00000
    258       3.5159      0.00000
    259       3.5555      0.00000
    260       3.5905      0.00000
```

The mean potential at the atoms differs from the perfect cell's so that −0.044 eV is added to each, and the perfect cell's highest filled level, 1.755 eV, is taken away. The shares are from VASP's projections on the atoms.

| Spin | Band | Level (eV) | Filling | Atoms spanned | Largest shares |
|---|---|---|---|---|---|
| up | 262 | 0.12 | 1.00 | 24.7 | O7 7%, O17 7%, O35 7% |
| up | 263 | 2.22 | 0.00 | 16.9 | Bi66 13%, Bi72 12%, O16 6% |
| down | 254 | 0.11 | 1.00 | 24.4 | O35 7%, O7 7%, O17 7% |
| down | 255 | 1.52 | 0.00 | 3.3 | O12 39%, O8 38%, O10 7% |

VASP's potentials at the atoms were these, in eV.

```
       1 -75.6784       2 -75.2138       3 -75.7086       4 -75.6401       5 -75.0771
       6 -75.7692       7 -75.2764       8 -79.7500       9 -75.8155      10 -79.5785
      11 -75.1203      12 -79.7561      13 -75.5354      14 -75.4338      15 -75.1753
      16 -75.2675      17 -75.2541      18 -79.5773      19 -75.7089      20 -75.2830
      21 -75.5405      22 -75.5570      23 -75.0652      24 -75.8135      25 -75.3261
      26 -79.6957      27 -75.8358      28 -79.5715      29 -75.0602      30 -79.7072
      31 -75.5609      32 -75.4226      33 -75.0352      34 -75.2421      35 -75.2846
      36 -79.5711      37 -80.0255      38 -79.9514      39 -79.8703      40 -79.8068
      41 -79.9768      42 -80.5206      43 -80.0558      44 -79.9049      45 -79.8124
      46 -79.8348      47 -79.9475      48 -80.4980      49 -80.1161      50 -42.6109
      51 -42.7082      52 -42.6880      53 -42.4565      54 -42.3591      55 -42.6181
      56 -42.6821      57 -42.6848      58 -42.2892      59 -42.3648      60 -99.6582
      61 -99.6834      62 -68.6345      63 -68.7481      64 -68.6712      65 -68.8271
      66 -68.9617      67 -68.6296      68 -68.6073      69 -68.7722      70 -68.5892
      71 -68.8092      72 -68.9676      73 -68.6055
```

The point-charge model gives +0.123 eV for the images. Beyond 4.77 Å the 42 far atoms' potentials differ from the model's by −0.068 V, with a scatter of 0.065 V. So E_corr = 0.123 − (−1)(−0.068) = +0.056 eV.

E_defect − E_perfect = −1351.6746 − (−1349.2039) = −2.471 eV.

With the second sampling of k the same atoms gave this.

```
   1 F= -.13516973E+04 E0= -.13516973E+04  d E =-.105344E-31  mag=     8.0002
```

There the difference is −1351.6973 − (−1349.2134) = −2.484 eV. The error bar is √(0.013² + 0.065² + 0.001²), which is rounded to 0.07 eV.

Against the pure elements, with E_F = 0, E_f = −2.471 + (0.056) − (−2.857) + (−1)(1.828) = −1.39 ± 0.07 eV. It becomes −1.39 − (−2.32) = 0.93 eV when fixed by the rival phases.

Another start ended at nearly the same energy, in 31 min of wall time on 16 CPU cores.

```
1 F= -.13516813E+04 E0= -.13516813E+04  d E =-.381085E-12  mag=     8.0000
```

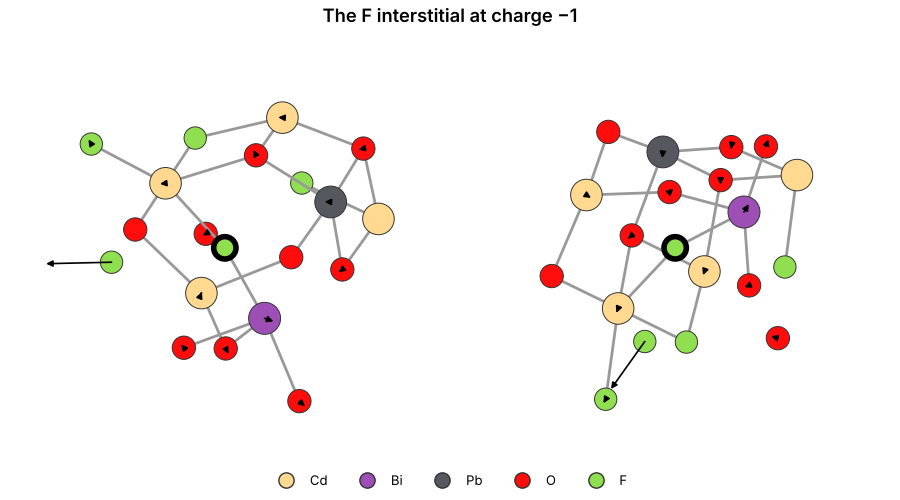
The relaxed atoms within 4.2 Å of the F interstitial at charge −1, in two views. The defect's own atom has a thick black ring. An arrow starts at an atom's new place and shows the move that brought it there, at true scale, where that is over 0.1 Å.

##### Its transition levels

Its lowest states cross where E_F = (−1.72 − (−1.86))/1 = 0.14 eV, from +1 to 0 and E_F = (−1.39 − (−1.72))/1 = 0.33 eV, from 0 to −1.

#### The F-on-O antisite, on site O11

##### Charge +1

VASP printed this energy after each step of the relaxation, in eV, and then these last iterations.

```
   1 F= -.13502557E+04 E0= -.13502557E+04  d E =-.292163E-11  mag=     8.0000
   1 F= -.13510610E+04 E0= -.13510610E+04  d E =-.135106E+04  mag=     8.0025
   2 F= -.13512862E+04 E0= -.13512862E+04  d E =-.135129E+04  mag=     7.9980
   3 F= -.13513266E+04 E0= -.13513266E+04  d E =-.135133E+04  mag=     7.9994
   4 F= -.13513449E+04 E0= -.13513449E+04  d E =-.135134E+04  mag=     8.0013
   5 F= -.13513523E+04 E0= -.13513523E+04  d E =-.135135E+04  mag=     8.0011
   6 F= -.13513565E+04 E0= -.13513565E+04  d E =-.135136E+04  mag=     7.9998
   7 F= -.13513590E+04 E0= -.13513590E+04  d E =-.135136E+04  mag=     7.9996
   8 F= -.13513603E+04 E0= -.13513603E+04  d E =-.135136E+04  mag=     8.0000
   9 F= -.13513605E+04 E0= -.13513605E+04  d E =-.135136E+04  mag=     7.9995
  10 F= -.13513611E+04 E0= -.13513611E+04  d E =-.135136E+04  mag=     7.9996
   1 F= -.13513622E+04 E0= -.13513622E+04  d E =-.326035E-41  mag=     8.0000
   1 F= -.13513628E+04 E0= -.13513628E+04  d E =-.260305E-11  mag=     8.0000

       N       E                     dE             d eps       ncg     rms          rms(c)
...
DAV:   6    -0.135136568766E+04    0.30825E-02   -0.22527E-02  1504   0.471E-01    0.334E-01
DAV:   7    -0.135136483283E+04    0.85483E-03   -0.48931E-03  1184   0.197E-01    0.236E-01
DAV:   8    -0.135136318145E+04    0.16514E-02   -0.33017E-03  1248   0.342E-01    0.108E-01
DAV:   9    -0.135136286242E+04    0.31903E-03   -0.23766E-03  1408   0.189E-01    0.113E-01
DAV:  10    -0.135136282992E+04    0.32504E-04   -0.21914E-03  1112   0.146E-01    0.766E-02
DAV:  11    -0.135136283225E+04   -0.23317E-05   -0.18939E-04   640   0.548E-02
   1 F= -.13513628E+04 E0= -.13513628E+04  d E =-.260305E-11  mag=     8.0000

  free  energy   TOTEN  =     -1351.36283225 eV
  energy  without entropy=    -1351.36283225  energy(sigma->0) =    -1351.36283225
```

At this charge every ion could keep its nominal one. It started from the perfect crystal's positions, slightly shaken. In 13 steps F fell by 1.11 eV, E0 ended at −1351.3628 eV, and the largest force ended at 0.036 eV/Å. The cell's moment is 8.00 μB, against 8.00 without the defect. The relaxation and the second sampling of k took 23 min of wall time on 16 CPU cores.

Its atoms are O 1 to 35, F 36 to 48, Cd 49 to 58, Pb 59 to 60 and Bi 61 to 72. These are the relaxed atoms nearest to the defect, and any others that moved far, with the moments that VASP found in their spheres.

| Atom | From the defect (Å) | Offset x, y, z (Å) | Moved (Å) | Moment (μB) |
|---|---|---|---|---|
| F42 (the defect's) | 0.00 | 0.00 0.00 0.00 | 0.13 | 0.00 |
| Cd53 | 2.38 | 1.73 −1.00 1.30 | 0.10 | 0.00 |
| Pb60 | 2.45 | 1.14 −0.09 −2.17 | 0.11 | 0.00 |
| Cd57 | 2.45 | −1.20 −2.09 −0.47 | 0.11 | 0.00 |
| Bi66 | 2.45 | −1.90 1.46 −0.49 | 0.27 | 0.00 |
| O3 | 2.66 | −0.68 1.25 −2.25 | 0.08 | 0.01 |
| O14 | 2.87 | 2.73 −0.56 −0.69 | 0.10 | 0.00 |
| O26 | 2.88 | 0.63 2.37 1.52 | 0.09 | 0.81 |
| O31 | 2.93 | −2.80 −0.51 −0.70 | 0.05 | 0.00 |
| O32 | 2.97 | 0.10 −1.88 −2.30 | 0.14 | 0.00 |
| F37 | 2.99 | 0.38 −2.81 0.94 | 0.11 | 0.00 |
| F41 | 3.13 | −2.35 0.58 1.98 | 0.10 | 0.00 |
| O5 | 3.25 | 0.57 −0.76 3.11 | 0.04 | 0.01 |
| O29 | 3.36 | 1.59 2.82 0.90 | 0.09 | 0.83 |

VASP's levels round the last filled one were these, in eV.

```
 spin component 1
 k-point     1 :       0.2300    0.2280   -0.1670
  band No.  band energies     occupation
    253       1.4433      1.00000
    254       1.4668      1.00000
    255       1.5317      1.00000
    256       1.5963      1.00000
    257       1.6608      1.00000
    258       1.7165      1.00000
    259       3.9979      0.00000
    260       4.0975      0.00000
    261       4.4017      0.00000
    262       4.6904      0.00000
    263       5.6003      0.00000
    264       5.7182      0.00000
 spin component 2
 k-point     1 :       0.2300    0.2280   -0.1670
  band No.  band energies     occupation
    245       1.4356      1.00000
    246       1.4613      1.00000
    247       1.5307      1.00000
    248       1.5916      1.00000
    249       1.6634      1.00000
    250       1.7174      1.00000
    251       3.2956      0.00000
    252       3.3489      0.00000
    253       3.4521      0.00000
    254       3.5392      0.00000
    255       3.7574      0.00000
    256       3.7642      0.00000
```

The mean potential at the atoms differs from the perfect cell's so that +0.024 eV is added to each, and the perfect cell's highest filled level, 1.755 eV, is taken away. The shares are from VASP's projections on the atoms.

| Spin | Band | Level (eV) | Filling | Atoms spanned | Largest shares |
|---|---|---|---|---|---|
| up | 258 | −0.01 | 1.00 | 26.5 | O25 8%, O22 8%, O15 6% |
| up | 259 | 2.27 | 0.00 | 19.2 | Bi65 12%, Bi71 11%, O16 5% |
| down | 250 | −0.01 | 1.00 | 26.8 | O22 8%, O25 8%, O15 6% |
| down | 251 | 1.57 | 0.00 | 2.7 | O12 44%, O8 42%, O10 3% |

VASP's potentials at the atoms were these, in eV.

```
       1 -75.8536       2 -75.3736       3 -75.8933       4 -75.6258       5 -75.1266
       6 -75.7532       7 -75.4914       8 -79.8238       9 -75.9063      10 -79.3844
      11 -75.2047      12 -79.8187      13 -75.5517      14 -75.7589      15 -75.2390
      16 -75.2808      17 -75.7706      18 -79.3877      19 -75.7995      20 -75.3746
      21 -75.7425      22 -75.5930      23 -75.0844      24 -75.7361      25 -75.4311
      26 -79.6901      27 -75.9475      28 -79.3778      29 -79.6949      30 -75.5908
      31 -75.6698      32 -75.5503      33 -75.3339      34 -75.6339      35 -79.3801
      36 -80.1239      37 -80.0844      38 -79.7731      39 -79.8585      40 -80.3169
      41 -80.3203      42 -80.8376      43 -80.0677      44 -79.8574      45 -79.7360
      46 -79.8361      47 -80.1059      48 -80.5209      49 -42.4912      50 -42.6979
      51 -42.6387      52 -42.4515      53 -42.5023      54 -42.5661      55 -42.7230
      56 -42.6566      57 -42.5406      58 -42.3071      59 -99.7343      60 -99.9916
      61 -68.8736      62 -68.8756      63 -68.6474      64 -68.7634      65 -68.9264
      66 -68.9949      67 -68.7533      68 -68.7658      69 -68.6205      70 -68.8046
      71 -68.9219      72 -68.7616
```

The point-charge model gives +0.123 eV for the images. Beyond 4.77 Å the 44 far atoms' potentials differ from the model's by +0.036 V, with a scatter of 0.056 V. So E_corr = 0.123 − (+1)(0.036) = +0.087 eV.

E_defect − E_perfect = −1351.3628 − (−1349.2039) = −2.159 eV.

With the second sampling of k the same atoms gave this.

```
   1 F= -.13513707E+04 E0= -.13513707E+04  d E =-.154224E-28  mag=     8.0003
```

There the difference is −1351.3707 − (−1349.2134) = −2.157 eV. The error bar is √(0.002² + 0.056² + 0.001²), which is rounded to 0.06 eV.

Against the pure elements, with E_F = 0, E_f = −2.159 + (0.087) + (−5.676) − (−2.857) + (+1)(1.828) = −3.06 ± 0.06 eV. It becomes −3.06 + (0.06) − (−2.32) = −0.69 eV when fixed by the rival phases.

##### Charge 0

VASP printed this energy after each step of the relaxation, in eV, and then these last iterations.

```
   1 F= -.13469335E+04 E0= -.13469324E+04  d E =-.212168E-02  mag=     6.9997
   1 F= -.13471066E+04 E0= -.13471065E+04  d E =-.134711E+04  mag=     7.0065
   2 F= -.13475865E+04 E0= -.13475865E+04  d E =-.134759E+04  mag=     6.9997
   1 F= -.13477039E+04 E0= -.13477033E+04  d E =-.113855E-02  mag=     7.0000
   1 F= -.13478448E+04 E0= -.13478447E+04  d E =-.106519E-03  mag=     7.0000
   1 F= -.13479080E+04 E0= -.13479079E+04  d E =-.159451E-04  mag=     7.0000
   1 F= -.13479436E+04 E0= -.13479436E+04  d E =-.303360E-05  mag=     7.0000
   1 F= -.13479847E+04 E0= -.13479847E+04  d E =-.787564E-08  mag=     7.0000
   1 F= -.13480199E+04 E0= -.13480199E+04  d E =-.259496E-11  mag=     7.0000
   1 F= -.13480367E+04 E0= -.13480367E+04  d E =-.450093E-12  mag=     7.0000
   1 F= -.13480515E+04 E0= -.13480515E+04  d E =-.998053E-12  mag=     7.0000
   1 F= -.13480620E+04 E0= -.13480620E+04  d E =-.245792E-11  mag=     7.0000
   1 F= -.13480689E+04 E0= -.13480689E+04  d E =-.100351E-14  mag=     7.0000
   1 F= -.13480755E+04 E0= -.13480755E+04  d E =-.106486E-17  mag=     7.0000
   1 F= -.13480815E+04 E0= -.13480815E+04  d E =-.378053E-25  mag=     7.0000
   1 F= -.13480877E+04 E0= -.13480877E+04  d E =-.358369E-27  mag=     7.0000

       N       E                     dE             d eps       ncg     rms          rms(c)
...
DAV:   7    -0.134808861332E+04    0.12444E-02   -0.14983E-02  1248   0.298E-01    0.562E-01
DAV:   8    -0.134808770559E+04    0.90773E-03   -0.13769E-02  1256   0.227E-01    0.325E-01
DAV:   9    -0.134808874305E+04   -0.10375E-02   -0.80894E-03  1152   0.193E-01    0.425E-01
DAV:  10    -0.134808759472E+04    0.11483E-02   -0.10142E-02  1376   0.213E-01    0.118E-01
DAV:  11    -0.134808777510E+04   -0.18038E-03   -0.22270E-03  1096   0.114E-01    0.129E-01
DAV:  12    -0.134808767140E+04    0.10370E-03   -0.36901E-04   760   0.864E-02
   1 F= -.13480877E+04 E0= -.13480877E+04  d E =-.358369E-27  mag=     7.0000

  free  energy   TOTEN  =     -1348.08767140 eV
  energy  without entropy=    -1348.08767140  energy(sigma->0) =    -1348.08767140
```

It started from PET-MAD's structure, with the bonds round one or two ions bent to hold the extra charge, slightly shaken. In 16 steps F fell by 1.15 eV, E0 ended at −1348.0877 eV, and the largest force ended at 0.180 eV/Å. The cell's moment is 7.00 μB, against 8.00 without the defect. The relaxation and the second sampling of k took 147 min of wall time on 16 CPU cores.

Its atoms are O 1 to 35, F 36 to 48, Cd 49 to 58, Pb 59 to 60 and Bi 61 to 72. These are the relaxed atoms nearest to the defect, and any others that moved far, with the moments that VASP found in their spheres.

| Atom | From the defect (Å) | Offset x, y, z (Å) | Moved (Å) | Moment (μB) |
|---|---|---|---|---|
| F42 (the defect's) | 0.00 | 0.00 0.00 0.00 | 0.19 | 0.00 |
| Cd53 | 2.36 | 1.74 −0.99 1.26 | 0.11 | 0.00 |
| Cd57 | 2.39 | −1.22 −2.00 −0.48 | 0.17 | 0.00 |
| Pb60 | 2.44 | 1.14 −0.04 −2.16 | 0.10 | 0.00 |
| Bi66 | 2.57 | −1.98 1.58 −0.43 | 0.40 | −0.01 |
| O3 | 2.66 | −0.61 1.36 −2.21 | 0.19 | 0.00 |
| O26 | 2.80 | 0.52 2.37 1.39 | 0.22 | 0.78 |
| O14 | 2.87 | 2.73 −0.51 −0.71 | 0.13 | 0.00 |
| F37 | 2.94 | 0.37 −2.78 0.91 | 0.14 | 0.00 |
| O32 | 2.95 | 0.07 −1.82 −2.32 | 0.23 | 0.00 |
| O31 | 2.95 | −2.84 −0.41 −0.70 | 0.16 | 0.01 |
| F41 | 3.05 | −2.26 0.63 1.94 | 0.14 | 0.00 |
| O5 | 3.24 | 0.61 −0.76 3.09 | 0.03 | 0.01 |
| O29 | 3.27 | 1.49 2.80 0.77 | 0.21 | 0.79 |
| O12 | 4.92 | −4.25 2.45 0.22 | 0.83 | 0.41 |
| O10 | 5.41 | 1.90 −3.81 3.34 | 0.31 | 0.80 |
| O8 | 5.56 | −5.03 2.04 1.21 | 0.47 | 0.51 |
| O18 | 6.53 | −4.09 3.17 3.98 | 0.31 | 0.83 |

VASP's levels round the last filled one were these, in eV.

```
 spin component 1
 k-point     1 :       0.2300    0.2280   -0.1670
  band No.  band energies     occupation
    253       1.4569      1.00000
    254       1.5188      1.00000
    255       1.6423      1.00000
    256       1.6843      1.00000
    257       1.7907      1.00000
    258       2.4412      1.00000
    259       3.9333      0.00000
    260       4.0281      0.00000
    261       4.3551      0.00000
    262       4.4935      0.00000
    263       5.6494      0.00000
    264       5.7233      0.00000
 spin component 2
 k-point     1 :       0.2300    0.2280   -0.1670
  band No.  band energies     occupation
    246       1.4380      1.00000
    247       1.4706      1.00000
    248       1.5359      1.00000
    249       1.6552      1.00000
    250       1.7070      1.00000
    251       3.0478      1.00000
    252       3.3644      0.00000
    253       3.5778      0.00000
    254       3.6975      0.00000
    255       3.7740      0.00000
    256       3.7972      0.00000
    257       3.8504      0.00000
```

The mean potential at the atoms differs from the perfect cell's so that −0.016 eV is added to each, and the perfect cell's highest filled level, 1.755 eV, is taken away. The shares are from VASP's projections on the atoms.

| Spin | Band | Level (eV) | Filling | Atoms spanned | Largest shares |
|---|---|---|---|---|---|
| up | 258 | 0.67 | 1.00 | 3 | O8 43%, O12 37%, Bi66 5% |
| up | 259 | 2.16 | 0.00 | 17 | Bi71 15%, Bi65 8%, O33 7% |
| down | 251 | 1.28 | 1.00 | 3.5 | O8 41%, O12 33%, Bi66 5% |
| down | 252 | 1.59 | 0.00 | 3.4 | O29 38%, O26 38%, O28 5% |

The orbital that holds the electron, or part of it, spans 3.5 atoms and lies near the conduction band's edge, so the electron has gone to the band. From this start the defect doesn't localise that carrier, so this isn't counted as a charge state of its own. The carrier is taken as free, which leaves out any weaker binding.

##### Its transition levels

Only charge +1 counts as a state of its own, so no level is found.

### Self-trapping

A carrier can trap itself in the perfect crystal, if the ions' relaxation pays for its confinement. To test that, it's added to the perfect supercell and started on one ion of the kind that makes up its band's edge, which needn't be the best site.

#### An added hole

VASP printed this energy after each step of the relaxation, in eV, and then these last iterations.

```
   1 F= -.13504088E+04 E0= -.13504079E+04  d E =-.179218E-02  mag=     9.0023
   1 F= -.13505759E+04 E0= -.13505729E+04  d E =-.135058E+04  mag=     8.9986
   2 F= -.13509588E+04 E0= -.13509583E+04  d E =-.135096E+04  mag=     8.9996
   3 F= -.13509885E+04 E0= -.13509884E+04  d E =-.135099E+04  mag=     9.0000
   4 F= -.13510021E+04 E0= -.13510021E+04  d E =-.135100E+04  mag=     8.9998
   5 F= -.13510127E+04 E0= -.13510127E+04  d E =-.135101E+04  mag=     8.9998
   6 F= -.13510249E+04 E0= -.13510249E+04  d E =-.135102E+04  mag=     8.9999
   7 F= -.13510332E+04 E0= -.13510332E+04  d E =-.135103E+04  mag=     9.0001
   8 F= -.13510370E+04 E0= -.13510370E+04  d E =-.135104E+04  mag=     8.9995
   9 F= -.13510387E+04 E0= -.13510387E+04  d E =-.135104E+04  mag=     9.0000
  10 F= -.13510395E+04 E0= -.13510395E+04  d E =-.135104E+04  mag=     8.9998
  11 F= -.13510402E+04 E0= -.13510402E+04  d E =-.135104E+04  mag=     9.0000
  12 F= -.13510408E+04 E0= -.13510408E+04  d E =-.135104E+04  mag=     9.0000
   1 F= -.13510411E+04 E0= -.13510411E+04  d E =-.403431E-25  mag=     9.0000

       N       E                     dE             d eps       ncg     rms          rms(c)
...
DAV:   2    -0.135106498687E+04    0.11891E-01   -0.95773E-02  1160   0.813E-01    0.829E-01
DAV:   3    -0.135104910391E+04    0.15883E-01   -0.21884E-02  1144   0.460E-01    0.539E-01
DAV:   4    -0.135104513929E+04    0.39646E-02   -0.10236E-02  1240   0.269E-01    0.373E-01
DAV:   5    -0.135104072052E+04    0.44188E-02   -0.10977E-02  1232   0.341E-01    0.123E-01
DAV:   6    -0.135104107183E+04   -0.35131E-03   -0.49658E-03  1352   0.172E-01    0.104E-01
DAV:   7    -0.135104106886E+04    0.29702E-05   -0.39006E-04   760   0.473E-02
   1 F= -.13510411E+04 E0= -.13510411E+04  d E =-.403431E-25  mag=     9.0000

  free  energy   TOTEN  =     -1351.04106886 eV
  energy  without entropy=    -1351.04106886  energy(sigma->0) =    -1351.04106886
```

It started from the perfect crystal's positions, with the bonds round one or two ions bent to hold the extra charge, slightly shaken. In 14 steps F fell by 0.63 eV, E0 ended at −1351.0411 eV, and the largest force ended at 0.040 eV/Å. The cell's moment is 9.00 μB, against 8.00 without the defect. The relaxation and the second sampling of k took 16 min of wall time on 16 CPU cores.

Its atoms are O 1 to 36, F 37 to 48, Cd 49 to 58, Pb 59 to 60 and Bi 61 to 72. These are the relaxed atoms nearest to the carrier, which is placed at the centre of the change in the moments, and any others that moved far, with the moments that VASP found in their spheres.

| Atom | From the carrier (Å) | Offset x, y, z (Å) | Moved (Å) | Moment (μB) |
|---|---|---|---|---|
| Bi62 | 0.47 | 0.32 −0.13 0.32 | 0.13 | 0.10 |
| O4 | 2.17 | −1.09 −0.70 −1.74 | 0.16 | 0.15 |
| O2 | 2.38 | 2.03 1.22 0.20 | 0.17 | 0.13 |
| O1 | 2.42 | 1.52 −1.82 −0.49 | 0.04 | 0.06 |
| O7 | 2.52 | −1.03 2.26 0.42 | 0.15 | 0.08 |
| O17 | 2.53 | −1.33 −0.07 2.15 | 0.19 | 0.12 |
| O3 | 2.60 | 1.38 −0.58 2.13 | 0.05 | 0.07 |
| O24 | 2.67 | −1.13 −2.33 0.67 | 0.08 | 0.02 |
| F39 | 3.13 | 1.77 0.17 −2.58 | 0.03 | 0.01 |
| Bi63 | 3.44 | −2.28 2.12 −1.46 | 0.07 | 0.00 |
| Cd55 | 3.48 | 0.61 −2.05 −2.74 | 0.02 | 0.00 |
| Bi71 | 3.51 | −2.18 −2.49 −1.17 | 0.05 | 0.00 |
| Bi61 | 3.65 | −2.39 1.86 2.04 | 0.05 | 0.00 |
| O20 | 3.74 | −3.50 1.31 0.21 | 0.12 | 0.01 |

VASP's levels round the last filled one were these, in eV.

```
 spin component 1
 k-point     1 :       0.2300    0.2280   -0.1670
  band No.  band energies     occupation
    253       1.4277      1.00000
    254       1.4515      1.00000
    255       1.5121      1.00000
    256       1.5586      1.00000
    257       1.6839      1.00000
    258       1.7122      1.00000
    259       3.9297      0.00000
    260       4.0173      0.00000
    261       4.4709      0.00000
    262       4.6490      0.00000
    263       5.7113      0.00000
    264       5.7897      0.00000
 spin component 2
 k-point     1 :       0.2300    0.2280   -0.1670
  band No.  band energies     occupation
    244       1.4417      1.00000
    245       1.4628      1.00000
    246       1.4940      1.00000
    247       1.5666      1.00000
    248       1.5935      1.00000
    249       1.7390      1.00000
    250       2.0560      0.00000
    251       3.3897      0.00000
    252       3.4072      0.00000
    253       3.5284      0.00000
    254       3.5496      0.00000
    255       3.7124      0.00000
```

The mean potential at the atoms differs from the perfect cell's so that +0.040 eV is added to each, and the perfect cell's highest filled level, 1.755 eV, is taken away. The shares are from VASP's projections on the atoms.

| Spin | Band | Level (eV) | Filling | Atoms spanned | Largest shares |
|---|---|---|---|---|---|
| up | 258 | 0.00 | 1.00 | 22.9 | O22 9%, O25 8%, O35 8% |
| up | 259 | 2.21 | 0.00 | 15.4 | Bi71 16%, Bi65 9%, O34 8% |
| down | 249 | 0.02 | 1.00 | 23.7 | O25 8%, O22 8%, O35 8% |
| down | 250 | 0.34 | 0.00 | 12.5 | Bi62 17%, O4 13%, O2 11% |

VASP's potentials at the atoms were these, in eV.

```
       1 -75.8379       2 -75.5117       3 -75.9118       4 -75.9798       5 -75.1128
       6 -75.7740       7 -75.7150       8 -79.7028       9 -75.9931      10 -79.4194
      11 -75.2330      12 -79.6996      13 -75.5872      14 -75.7136      15 -75.2421
      16 -75.3043      17 -75.8036      18 -79.4176      19 -75.7793      20 -75.3432
      21 -75.8461      22 -75.6621      23 -75.1963      24 -75.8824      25 -75.5122
      26 -79.6840      27 -75.8772      28 -79.3918      29 -75.3265      30 -79.6716
      31 -75.6427      32 -75.7271      33 -75.2571      34 -75.3181      35 -75.4868
      36 -79.3928      37 -79.9666      38 -79.9106      39 -79.8040      40 -79.8296
      41 -80.0265      42 -80.5326      43 -79.9655      44 -79.9097      45 -79.8674
      46 -79.9193      47 -80.1497      48 -80.6716      49 -42.5854      50 -42.7552
      51 -42.6376      52 -42.3331      53 -42.4105      54 -42.6183      55 -42.7404
      56 -42.6278      57 -42.3660      58 -42.3745      59 -99.8095      60 -99.7472
      61 -68.8284      62 -69.1196      63 -68.7038      64 -68.9657      65 -68.9561
      66 -68.8374      67 -68.8084      68 -68.8096      69 -68.6666      70 -68.7825
      71 -68.9971      72 -68.7932
```

The point-charge model gives +0.123 eV for the images. Beyond 4.77 Å the 40 far atoms' potentials differ from the model's by +0.049 V, with a scatter of 0.064 V. So E_corr = 0.123 − (+1)(0.049) = +0.074 eV.

E_defect − E_perfect = −1351.0411 − (−1349.2039) = −1.837 eV.

With the second sampling of k the same atoms gave this.

```
   1 F= -.13510491E+04 E0= -.13510491E+04  d E =-.144201E-12  mag=     9.0003
```

There the difference is −1351.0491 − (−1349.2134) = −1.836 eV. The error bar is √(0.001² + 0.064² + 0.004²), which is rounded to 0.07 eV.

Against a free hole at the band's edge its energy is −1.837 + 0.074 + (+1)(1.828) = +0.07 ± 0.07 eV. A negative value means that it traps itself.

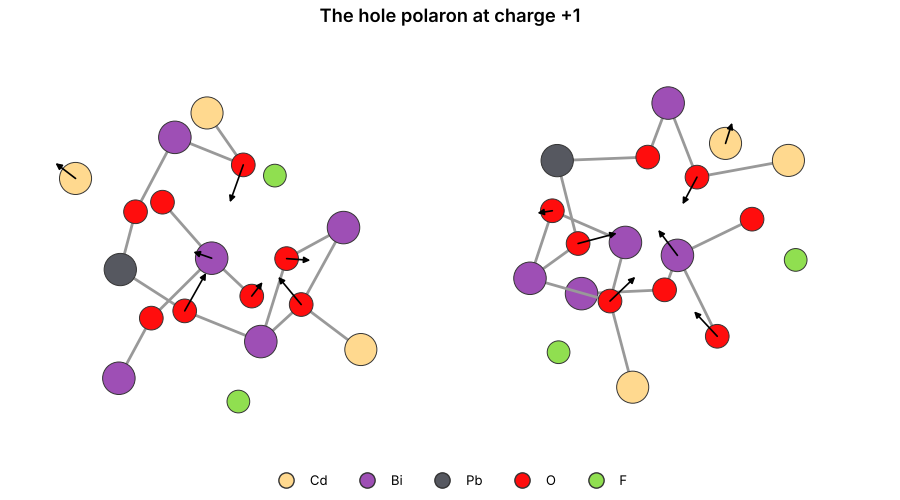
The relaxed atoms within 4.1 Å of the hole polaron at charge +1, in two views. An arrow starts at an atom's new place and shows the move that brought it there, 6 times enlarged, where that is over 0.1 Å.

The electron's cell gave no usable energy, so it isn't known whether it traps itself, and it's taken as free below.

### All the formation energies

| Defect | Charge | fixed by the rival phases (eV) | Error bar (eV) |
|---|---|---|---|
| Cd vacancy | +1 | 2.46 | 0.19 |
| Cd vacancy | 0 | 2.46 | 0.02 |
| Cd vacancy | −1 | 2.68 | 0.13 |
| Cd vacancy | −2 | 3.02 | 0.24 |
| Cd interstitial | +2 | 0.02 | 0.20 |
| Cd interstitial | +1 | 0.30 | 0.09 |
| Cd interstitial | 0 | 1.36 | 0.01 |
| Cd interstitial | −1 | 2.82 | 0.13 |
| Cd-on-Bi antisite | 0 | 1.00 | 0.01 |
| Cd-on-Bi antisite | −1 | 1.29 | 0.06 |
| Cd-on-Pb antisite | +2 | 0.74 | 0.44 |
| Cd-on-Pb antisite | +1 | 1.58 | 0.12 |
| Cd-on-Pb antisite | 0 | 1.52 | 0.01 |
| Cd-on-Pb antisite | −1 | 1.85 | 0.07 |
| Bi vacancy | +1 | 3.18 | 0.23 |
| Bi vacancy | 0 | 2.94 | 0.02 |
| Bi vacancy | −1 | 3.62 | 0.13 |
| Bi vacancy | −2 | 4.22 | 0.24 |
| Bi vacancy | −3 | 5.22 | 0.38 |
| Bi interstitial | +5 | 1.11 | 0.89 |
| Bi interstitial | +4 | 0.82 | 0.52 |
| Bi interstitial | +3 | 0.54 | 0.35 |
| Bi-on-Cd antisite | +3 | −0.20 | 0.40 |
| Bi-on-Cd antisite | +2 | −0.24 | 0.18 |
| Bi-on-Cd antisite | +1 | −0.37 | 0.06 |
| Bi-on-Pb antisite | +3 | −0.36 | 0.53 |
| Bi-on-Pb antisite | +2 | −0.74 | 0.28 |
| Bi-on-Pb antisite | +1 | −0.90 | 0.07 |
| Bi-on-Pb antisite | 0 | 0.42 | 0.01 |
| Bi-on-Pb antisite | −1 | 1.63 | 0.06 |
| Pb vacancy | 0 | 4.14 | 0.02 |
| Pb vacancy | −1 | 5.41 | 0.66 |
| Pb interstitial | +2 | 0.44 | 0.19 |
| Pb interstitial | +1 | 0.75 | 0.09 |
| Pb interstitial | 0 | 1.63 | 0.02 |
| Pb interstitial | −1 | 2.73 | 0.15 |
| Pb-on-Cd antisite | +2 | −0.29 | 0.18 |
| Pb-on-Cd antisite | +1 | 0.44 | 0.06 |
| Pb-on-Cd antisite | 0 | 0.85 | 0.01 |
| Pb-on-Bi antisite | 0 | 1.09 | 0.02 |
| Pb-on-Bi antisite | −1 | 1.25 | 0.05 |
| O vacancy | +2 | 0.46 | 0.24 |
| O vacancy | +1 | 2.17 | 0.10 |
| O vacancy | 0 | 1.38 | 0.01 |
| O vacancy | −1 | 2.60 | 0.09 |
| O interstitial | +1 | 0.32 | 0.15 |
| O interstitial | 0 | 0.50 | 0.02 |
| O interstitial | −1 | 1.74 | 0.07 |
| O interstitial | −2 | 2.78 | 0.17 |
| O-on-F antisite | +1 | 1.12 | 0.11 |
| O-on-F antisite | 0 | 1.12 | 0.01 |
| O-on-F antisite | −1 | 2.07 | 0.05 |
| F vacancy | +1 | −0.32 | 0.04 |
| F vacancy | 0 | 0.96 | 0.02 |
| F interstitial | +1 | 0.46 | 0.14 |
| F interstitial | 0 | 0.60 | 0.01 |
| F interstitial | −1 | 0.93 | 0.07 |
| F-on-O antisite | +1 | −0.69 | 0.06 |

These are for a Fermi level at the valence band's top, and each grows by its charge times the Fermi level.

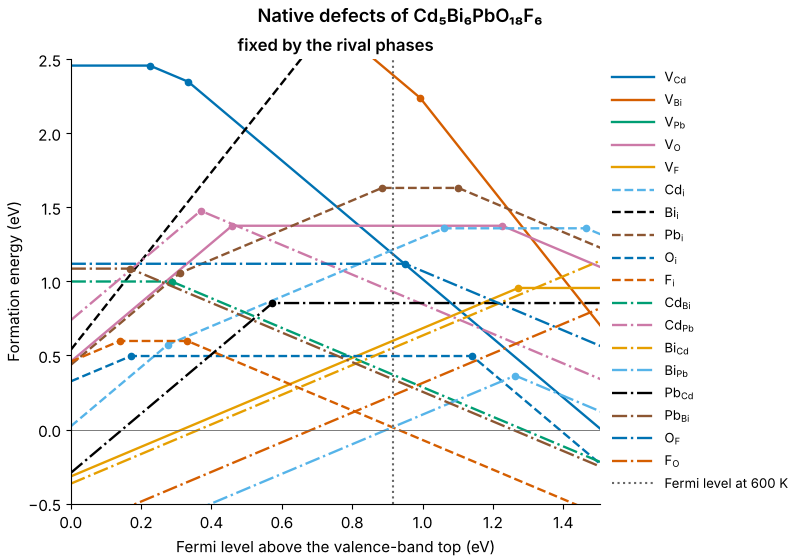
Each defect's formation energy against the Fermi level, in the lowest of the charge states that gave an energy, at the chemical potentials that the neighbouring phases fix. A line's slope is the charge, and a dot is a transition level. Vacancies (V) are solid, interstitials (i) dashed and antisites dash-dotted. The dotted line is the Fermi level at which the undoped crystal is neutral at 600 K. Lines above 2.5 eV or below −0.5 eV are cut off.

| Defect | Transition levels (eV above the valence band's top) |
|---|---|
| Cd vacancy | (0/−1) at 0.22 ± 0.13; (−1/−2) at 0.33 ± 0.27 |
| Cd interstitial | (+2/+1) at 0.28 ± 0.22; (+1/0) at 1.06 ± 0.08; (0/−1) at 1.47 ± 0.13 |
| Cd-on-Bi antisite | (0/−1) at 0.29 ± 0.05 |
| Cd-on-Pb antisite | (+2/−1) at 0.37 ± 0.15 |
| Bi vacancy | (0/−2) at 0.64 ± 0.12; (−2/−3) at 0.99 ± 0.44 |
| Bi interstitial | +3 throughout, of the charges tried |
| Bi-on-Cd antisite | +1 throughout, of the charges tried |
| Bi-on-Pb antisite | (+1/−1) at 1.26 ± 0.04 |
| Pb vacancy | (0/−1) at 1.28 ± 0.64 (no energy for charge −2) |
| Pb interstitial | (+2/+1) at 0.31 ± 0.21; (+1/0) at 0.88 ± 0.09; (0/−1) at 1.10 ± 0.15 |
| Pb-on-Cd antisite | (+2/0) at 0.57 ± 0.09 (no energy for charge −1) |
| Pb-on-Bi antisite | (0/−1) at 0.17 ± 0.05 |
| O vacancy | (+2/0) at 0.46 ± 0.12; (0/−1) at 1.23 ± 0.09 |
| O interstitial | (+1/0) at 0.17 ± 0.14; (0/−2) at 1.14 ± 0.08 |
| O-on-F antisite | (0/−1) at 0.95 ± 0.04 |
| F vacancy | (+1/0) at 1.27 ± 0.04 |
| F interstitial | (+1/0) at 0.14 ± 0.13; (0/−1) at 0.33 ± 0.07 |
| F-on-O antisite | +1 throughout, of the charges tried |

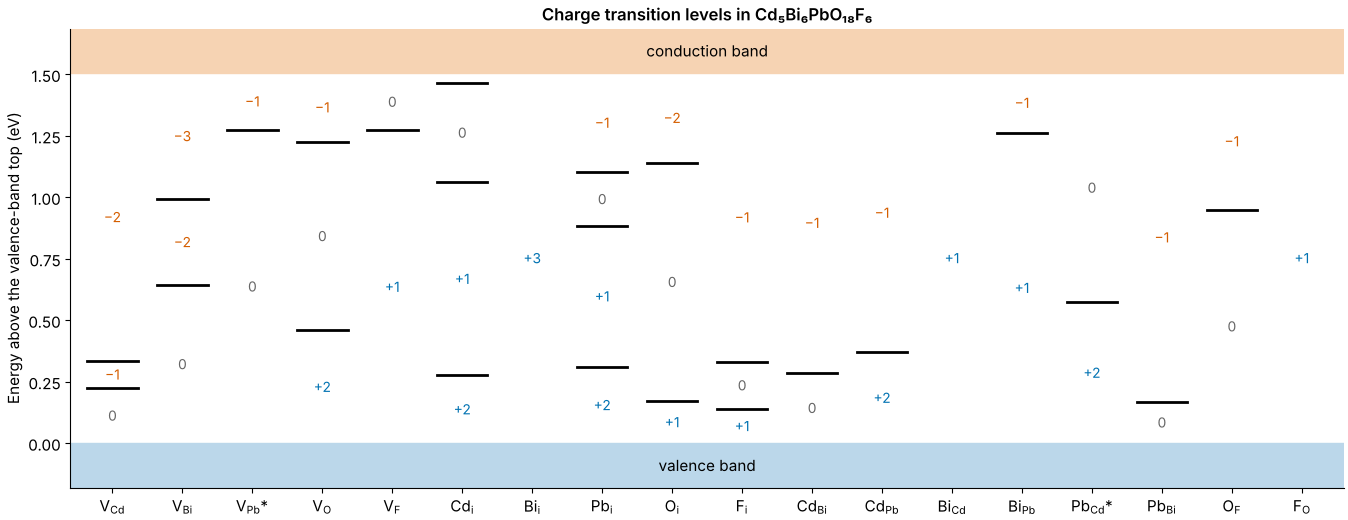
Each defect's transition levels in the gap, as black bars, with the charge that it takes for a Fermi level between them. Only some charges were tried, so a level can be missing, most of all for a dear defect. A defect without a bar keeps one of those charges across the gap, and a range too narrow for a label has none. A star marks one for which some charge gave no energy, so that its levels may be incomplete or misplaced.

### Disorder that keeps the composition

A set of defects that changes neither the composition nor the charge has an energy that depends on no chemical potential or band edge. Its members are far apart, and take the cheapest of their calculated charges that cancel, one for each kind. Where a charge gave no energy, that can force unlikely ones, and the sum is only an upper bound. In its error bar their changes with k add with their signs.

| Set | Defects | Their E_f against the pure elements (eV) | Sum (eV) | For each defect (eV) |
|---|---|---|---|---|
| Bi–Pb exchange | Bi-on-Pb antisite at +1, Pb-on-Bi antisite at −1 | (−1.21) + (1.56) | 0.36 ± 0.08 | 0.18 |
| F Frenkel pair | F vacancy at +1, F interstitial at −1 | (2.00) + (−1.39) | 0.61 ± 0.08 | 0.31 |
| Cd–Bi exchange | Cd-on-Bi antisite at −1, Bi-on-Cd antisite at +1 | (2.35) + (−1.43) | 0.92 ± 0.09 | 0.46 |
| O–F exchange | O-on-F antisite at −1, F-on-O antisite at +1 | (4.45) + (−3.06) | 1.38 ± 0.08 | 0.69 |
| O Frenkel pair | O vacancy at 0, O interstitial at 0 | (1.31) + (0.56) | 1.87 ± 0.03 | 0.94 |
| Cd–Pb exchange | Cd-on-Pb antisite at −1, Pb-on-Cd antisite at +1 | (2.61) + (−0.31) | 2.29 ± 0.09 | 1.15 |
| Cd Frenkel pair | Cd vacancy at −1, Cd interstitial at +1 | (5.31) + (−2.33) | 2.98 ± 0.16 | 1.49 |
| Schottky set | 6 × Bi vacancy at 0, 5 × Cd vacancy at −1, 6 × F vacancy at +1, 18 × O vacancy at 0, Pb vacancy at −1 | 6 × (6.63) + 5 × (5.31) + 6 × (2.00) + 18 × (1.31) + (8.80), with 36 atoms returned to the crystal at −1.431 each | 59.31 ± 1.02 | 1.65 |
| Bi Frenkel pair | Bi vacancy at −3, Bi interstitial at +3 | (8.91) + (−3.16) | 5.76 ± 0.52 | 2.88 |
| Pb Frenkel pair | Pb vacancy at 0, Pb interstitial at 0 | (7.53) + (−1.76) | 5.77 ± 0.03 | 2.88 |

### A larger supercell

The error bars leave out the supercell's size, so the leading defects were relaxed again in 144 atoms, a cell with edges of 13.45, 14.10 and 14.44 Å. Only the directions in which it grew are tested. Each started from the smaller cell's displacements, with the k-point (0.230, 0.270, −0.208).

The perfect supercell's runs took 8 min of wall time on 16 CPU cores. VASP's last iterations for it, and its energy in eV, were these.

```
       N       E                     dE             d eps       ncg     rms          rms(c)
...
DAV:  14    -0.269834979306E+04    0.34354E-01   -0.17113E-01  2928   0.651E-01    0.131E+00
DAV:  15    -0.269835650313E+04   -0.67101E-02   -0.89601E-02  3064   0.482E-01    0.401E-01
DAV:  16    -0.269835518372E+04    0.13194E-02   -0.99560E-03  2848   0.200E-01    0.277E-01
DAV:  17    -0.269835563789E+04   -0.45417E-03   -0.10025E-02  2248   0.172E-01    0.196E-01
DAV:  18    -0.269835612985E+04   -0.49196E-03   -0.15522E-03  1800   0.971E-02    0.109E-01
DAV:  19    -0.269835619881E+04   -0.68965E-04   -0.17646E-03  1808   0.722E-02
   1 F= -.26983562E+04 E0= -.26983562E+04  d E =-.803472E-19  mag=    16.0000

  free  energy   TOTEN  =     -2698.35619881 eV
  energy  without entropy=    -2698.35619881  energy(sigma->0) =    -2698.35619881
```

It printed this electrostatic potential at each atom, as an electron's energy in eV. Its atoms are O 1 to 72, F 73 to 96, Cd 97 to 116, Pb 117 to 120 and Bi 121 to 144.

```
       1 -75.7870       2 -75.3142       3 -75.7749       4 -75.6284       5 -75.0992
       6 -75.7236       7 -75.4952       8 -79.7415       9 -75.8926      10 -79.4890
      11 -75.1605      12 -79.7367      13 -75.5892      14 -75.6434      15 -75.1930
      16 -75.3086      17 -75.4584      18 -79.4910      19 -75.7870      20 -75.3143
      21 -75.7749      22 -75.6284      23 -75.0992      24 -75.7236      25 -75.4952
      26 -79.7414      27 -75.8926      28 -79.4891      29 -75.1605      30 -79.7367
      31 -75.5892      32 -75.6434      33 -75.1930      34 -75.3086      35 -75.4584
      36 -79.4910      37 -75.7870      38 -75.3143      39 -75.7749      40 -75.6284
      41 -75.0993      42 -75.7235      43 -75.4953      44 -79.7414      45 -75.8927
      46 -79.4891      47 -75.1605      48 -79.7367      49 -75.5892      50 -75.6433
      51 -75.1930      52 -75.3086      53 -75.4584      54 -79.4910      55 -75.7870
      56 -75.3143      57 -75.7749      58 -75.6284      59 -75.0993      60 -75.7235
      61 -75.4953      62 -79.7414      63 -75.8926      64 -79.4891      65 -75.1605
      66 -79.7367      67 -75.5892      68 -75.6434      69 -75.1931      70 -75.3086
      71 -75.4584      72 -79.4910      73 -80.0227      74 -79.9687      75 -79.8061
      76 -79.8665      77 -80.0848      78 -80.4837      79 -80.0227      80 -79.9686
      81 -79.8062      82 -79.8666      83 -80.0848      84 -80.4838      85 -80.0227
      86 -79.9687      87 -79.8061      88 -79.8665      89 -80.0847      90 -80.4837
      91 -80.0227      92 -79.9687      93 -79.8062      94 -79.8665      95 -80.0847
      96 -80.4837      97 -42.5737      98 -42.7238      99 -42.6877     100 -42.3886
     101 -42.3954     102 -42.5737     103 -42.7238     104 -42.6877     105 -42.3886
     106 -42.3954     107 -42.5737     108 -42.7239     109 -42.6877     110 -42.3886
     111 -42.3954     112 -42.5737     113 -42.7239     114 -42.6877     115 -42.3886
     116 -42.3954     117 -99.7094     118 -99.7094     119 -99.7094     120 -99.7094
     121 -68.7676     122 -68.8046     123 -68.6688     124 -68.8066     125 -68.9598
     126 -68.7531     127 -68.7675     128 -68.8046     129 -68.6688     130 -68.8066
     131 -68.9598     132 -68.7531     133 -68.7675     134 -68.8045     135 -68.6688
     136 -68.8066     137 -68.9598     138 -68.7531     139 -68.7675     140 -68.8046
     141 -68.6688     142 -68.8066     143 -68.9598     144 -68.7532
```

#### The F interstitial at −1

VASP's energies, step by step, were these.

```
   1 F= -.26988756E+04 E0= -.26988756E+04  d E =-.112847E-15  mag=    16.0000
   1 F= -.26997481E+04 E0= -.26997481E+04  d E =-.269975E+04  mag=    15.9994
   2 F= -.27005007E+04 E0= -.27005007E+04  d E =-.270050E+04  mag=    16.0005
   3 F= -.27007271E+04 E0= -.27007271E+04  d E =-.270073E+04  mag=    16.0015
   4 F= -.27007948E+04 E0= -.27007948E+04  d E =-.270079E+04  mag=    16.0001
   5 F= -.27008279E+04 E0= -.27008279E+04  d E =-.270083E+04  mag=    16.0002
   6 F= -.27008408E+04 E0= -.27008408E+04  d E =-.270084E+04  mag=    16.0003
   7 F= -.27008511E+04 E0= -.27008511E+04  d E =-.270085E+04  mag=    15.9999
   8 F= -.27008569E+04 E0= -.27008569E+04  d E =-.270086E+04  mag=    15.9999
   9 F= -.27008599E+04 E0= -.27008599E+04  d E =-.270086E+04  mag=    16.0003
  10 F= -.27008532E+04 E0= -.27008532E+04  d E =-.270085E+04  mag=    15.9994
  11 F= -.27008602E+04 E0= -.27008602E+04  d E =-.270086E+04  mag=    15.9996
  12 F= -.27008620E+04 E0= -.27008620E+04  d E =-.270086E+04  mag=    15.9998
  13 F= -.27008631E+04 E0= -.27008631E+04  d E =-.270086E+04  mag=    16.0000
   1 F= -.27008643E+04 E0= -.27008643E+04  d E =-.389145E-21  mag=    16.0000

  free  energy   TOTEN  =     -2700.86430281 eV
  energy  without entropy=    -2700.86430281  energy(sigma->0) =    -2700.86430281
```

Its potentials at the atoms were these. Its atoms are O 1 to 72, F 73 to 97, Cd 98 to 117, Pb 118 to 121 and Bi 122 to 145.

```
       1 -75.7616       2 -75.3430       3 -75.6822       4 -75.6386       5 -75.1051
       6 -75.7300       7 -75.2769       8 -79.7121       9 -75.8600      10 -79.5268
      11 -75.1581      12 -79.7289      13 -75.6143      14 -75.4490      15 -75.0746
      16 -75.2806      17 -75.3709      18 -79.5284      19 -75.7213      20 -75.2991
      21 -75.7501      22 -75.6072      23 -75.0590      24 -75.8016      25 -75.4403
      26 -79.6942      27 -75.8574      28 -79.5387      29 -75.1077      30 -79.6930
      31 -75.5861      32 -75.6378      33 -75.1725      34 -75.3046      35 -75.3411
      36 -79.5468      37 -75.8049      38 -75.1884      39 -75.7586      40 -75.6199
      41 -75.1096      42 -75.7400      43 -75.4750      44 -79.7610      45 -75.8489
      46 -79.5286      47 -75.1069      48 -79.7569      49 -75.5344      50 -75.4624
      51 -75.1805      52 -75.3301      53 -75.4373      54 -79.5337      55 -75.7136
      56 -75.2745      57 -75.6016      58 -75.6070      59 -75.0817      60 -75.7785
      61 -75.3700      62 -79.7507      63 -75.8863      64 -79.5352      65 -75.1190
      66 -79.7435      67 -75.5639      68 -75.5727      69 -75.1516      70 -75.2407
      71 -75.3295      72 -79.5346      73 -80.0330      74 -79.9582      75 -79.8092
      76 -79.9031      77 -79.9933      78 -80.4235      79 -80.0586      80 -79.9658
      81 -79.8238      82 -79.8488      83 -79.8547      84 -80.4718      85 -79.9859
      86 -79.9464      87 -79.7929      88 -79.8192      89 -80.0976      90 -80.5395
      91 -80.0313      92 -79.9243      93 -79.8619      94 -79.8590      95 -80.0813
      96 -80.5432      97 -80.0875      98 -42.5746      99 -42.7176     100 -42.6726
     101 -42.2749     102 -42.3770     103 -42.6451     104 -42.6836     105 -42.7262
     106 -42.4508     107 -42.3825     108 -42.5913     109 -42.7509     110 -42.6822
     111 -42.3995     112 -42.3586     113 -42.5940     114 -42.7076     115 -42.6917
     116 -42.3938     117 -42.3794     118 -99.6406     119 -99.7025     120 -99.7136
     121 -99.6934     122 -68.6526     123 -68.7815     124 -68.6486     125 -68.8373
     126 -68.9624     127 -68.6086     128 -68.7401     129 -68.8064     130 -68.6893
     131 -68.8050     132 -68.9903     133 -68.7002     134 -68.7736     135 -68.7699
     136 -68.6995     137 -68.8392     138 -68.9755     139 -68.6656     140 -68.6116
     141 -68.7753     142 -68.5704     143 -68.7894     144 -68.9430     145 -68.7654
```

The difference from the perfect cell is −2700.8643 − (−2698.3562) = −2.508 eV, and E_corr = 0.100 − (−1)(−0.034) = +0.066 eV. So the formation energy changes by (−2.442) − (−2.415) = −0.03 eV. The relaxation took 42 min of wall time on 16 CPU cores.

#### The Bi-on-Pb antisite at +1

VASP's energies, step by step, were these.

```
   1 F= -.27034421E+04 E0= -.27034421E+04  d E =-.176511E-19  mag=    16.0000
   1 F= -.27036113E+04 E0= -.27036113E+04  d E =-.270361E+04  mag=    16.0053
   2 F= -.27037574E+04 E0= -.27037574E+04  d E =-.270376E+04  mag=    16.0006
   3 F= -.27037715E+04 E0= -.27037715E+04  d E =-.270377E+04  mag=    15.9974
   4 F= -.27037838E+04 E0= -.27037838E+04  d E =-.270378E+04  mag=    15.9991
   5 F= -.27037859E+04 E0= -.27037859E+04  d E =-.270379E+04  mag=    16.0011
   6 F= -.27037879E+04 E0= -.27037879E+04  d E =-.270379E+04  mag=    15.9997
   1 F= -.27037883E+04 E0= -.27037883E+04  d E =-.255752E-27  mag=    16.0000
   1 F= -.27037776E+04 E0= -.27037776E+04  d E =-.805135E-26  mag=    16.0000
   1 F= -.27037880E+04 E0= -.27037880E+04  d E =-.331721E-27  mag=    16.0000
   1 F= -.27037867E+04 E0= -.27037867E+04  d E =-.572276E-27  mag=    16.0000
   1 F= -.27037893E+04 E0= -.27037893E+04  d E =-.245800E-27  mag=    16.0000

  free  energy   TOTEN  =     -2703.78929885 eV
  energy  without entropy=    -2703.78929885  energy(sigma->0) =    -2703.78929885
```

Its potentials at the atoms were these. Its atoms are O 1 to 72, F 73 to 96, Cd 97 to 116, Pb 117 to 119 and Bi 120 to 144.

```
       1 -75.7895       2 -75.3115       3 -75.7619       4 -75.6295       5 -75.0692
       6 -75.7404       7 -75.4848       8 -79.6602       9 -75.9010      10 -79.4306
      11 -75.5105      12 -79.6527      13 -75.6052      14 -75.6245      15 -75.5858
      16 -75.3196      17 -75.4624      18 -79.4306      19 -75.7895      20 -75.3252
      21 -75.7585      22 -75.6179      23 -75.1048      24 -75.9760      25 -75.4824
      26 -79.7066      27 -75.9175      28 -79.4301      29 -75.2219      30 -79.7088
      31 -75.5858      32 -75.6812      33 -75.2263      34 -75.3913      35 -75.5038
      36 -79.4369      37 -75.8452      38 -75.3230      39 -76.0154      40 -75.6172
      41 -75.1393      42 -75.7268      43 -75.4854      44 -79.7091      45 -75.8847
      46 -79.4342      47 -75.1662      48 -79.7031      49 -75.5729      50 -75.9543
      51 -75.2666      52 -75.2951      53 -75.5477      54 -79.4342      55 -75.8627
      56 -75.3975      57 -75.7828      58 -75.6501      59 -75.0857      60 -75.7178
      61 -75.5041      62 -79.7326      63 -75.8768      64 -79.4092      65 -75.1631
      66 -79.7327      67 -75.5581      68 -75.6334      69 -75.1887      70 -75.2926
      71 -75.7100      72 -79.4095      73 -79.9997      74 -79.9161      75 -79.7731
      76 -79.8208      77 -80.0898      78 -80.5159      79 -80.0508      80 -79.9401
      81 -79.7701      82 -79.8650      83 -80.1451      84 -80.4619      85 -80.0770
      86 -80.0347      87 -79.7960      88 -79.8342      89 -80.1224      90 -80.4590
      91 -79.9817      92 -79.9390      93 -79.7715      94 -79.8666      95 -80.1091
      96 -80.4730      97 -42.6248      98 -42.6944      99 -42.6485     100 -42.3635
     101 -42.3398     102 -42.6034     103 -42.7205     104 -42.6846     105 -42.5127
     106 -42.3626     107 -42.5648     108 -42.7039     109 -42.6557     110 -42.4366
     111 -42.4826     112 -42.5414     113 -42.6875     114 -42.6307     115 -42.3868
     116 -42.3657     117 -99.7247     118 -99.7085     119 -99.7110     120 -68.7635
     121 -68.7766     122 -68.6395     123 -68.8154     124 -68.9358     125 -68.8695
     126 -68.7699     127 -68.7831     128 -68.6510     129 -68.7840     130 -68.9961
     131 -68.7238     132 -68.7959     133 -68.8814     134 -68.6503     135 -68.7751
     136 -68.9571     137 -68.7239     138 -69.1086     139 -68.8320     140 -68.8413
     141 -68.6579     142 -68.8059     143 -68.9353     144 -68.9128
```

The difference from the perfect cell is −2703.7893 − (−2698.3562) = −5.433 eV, and E_corr = 0.100 − (+1)(0.010) = +0.091 eV. So the formation energy changes by (−5.343) − (−5.350) = +0.01 eV. The relaxation took 91 min of wall time on 16 CPU cores.

The tables and diagrams keep the smaller cell's energies, so that all the defects are treated alike.

### Equilibrium

A charge state's concentration is its sites per cm³ times exp(−E_f/kT), held below the number of sites, which a defect's charges share, and the Fermi level is where all charges cancel. Different defects don't compete for a site. Only the chosen site and its equivalents are counted. The entropy of vibrations and of spins is left out, as are clusters of defects. Free carriers follow Boltzmann's statistics in one parabolic valley, whose mass comes from the curvatures along x, y and z at the band's very edge. Those are taken from the calculation that relaxed the crystal. In a band this undercounts the states, and so the carriers, if there are several valleys, other bands near the edge, or a heavy direction between the axes. For holes the inverse masses along x, y and z are 0.262, 0.189 and 0.357, so the mass is (1² × 3.82 × 5.29 × 2.80)^(1/3) = 3.84, where the first factor is the edge's degeneracy. For electrons the inverse masses along x, y and z are 0.063, 0.021 and 0.058, so the mass is (1² × 15.87 × 47.62 × 17.24)^(1/3) = 23.53, where the first factor is the edge's degeneracy. With a net moment each edge is taken to have one spin, so a band offers (2πmkT/h²)^(3/2) states, which at 600 K is 2.7×10²⁰ cm⁻³ for holes and 4.1×10²¹ cm⁻³ for electrons. The temperatures are chosen to show the trend, and aren't a recipe for growth. The crystal may not survive the higher ones.

#### fixed by the rival phases

|  | 450 K | 600 K | 750 K | 900 K | E_f at 600 K (eV) |
|---|---|---|---|---|---|
| Fermi level (eV) | 0.91 | 0.92 | 0.92 | 0.92 |  |
| F interstitial at −1 (cm⁻³) | 7.4×10²⁰ | 7.9×10²⁰ | 8.3×10²⁰ | 8.5×10²⁰ | 0.01 |
| Bi-on-Pb antisite at +1 (cm⁻³) | 7.4×10²⁰ | 7.7×10²⁰ | 7.9×10²⁰ | 8.0×10²⁰ | 0.02 |
| F-on-O antisite at +1 (cm⁻³) | 5.0×10¹⁸ | 2.1×10¹⁹ | 5.0×10¹⁹ | 8.7×10¹⁹ | 0.23 |
| Pb-on-Bi antisite at −1 (cm⁻³) | 2.8×10¹⁷ | 2.6×10¹⁸ | 9.7×10¹⁸ | 2.4×10¹⁹ | 0.34 |
| Cd-on-Bi antisite at −1 (cm⁻³) | 1.3×10¹⁷ | 1.4×10¹⁸ | 6.0×10¹⁸ | 1.6×10¹⁹ | 0.37 |
| Bi-on-Pb antisite at 0 (cm⁻³) | 2.4×10¹⁶ | 3.4×10¹⁷ | 1.7×10¹⁸ | 4.8×10¹⁸ | 0.42 |
| O interstitial at 0 (cm⁻³) | 5.1×10¹⁵ | 1.2×10¹⁷ | 8.5×10¹⁷ | 3.0×10¹⁸ | 0.50 |
| Bi-on-Cd antisite at +1 (cm⁻³) | 1.3×10¹⁵ | 4.4×10¹⁶ | 3.6×10¹⁷ | 1.5×10¹⁸ | 0.55 |
| F vacancy at +1 (cm⁻³) | 3.7×10¹⁴ | 1.7×10¹⁶ | 1.7×10¹⁷ | 7.8×10¹⁷ | 0.60 |
| F interstitial at 0 (cm⁻³) | 2.2×10¹⁴ | 9.9×10¹⁵ | 9.7×10¹⁶ | 4.4×10¹⁷ | 0.60 |
| Bi-on-Pb antisite at −1 (cm⁻³) | 1.1×10¹³ | 1.1×10¹⁵ | 1.7×10¹⁶ | 1.1×10¹⁷ | 0.71 |
| O interstitial at −1 (cm⁻³) | 9.4×10¹¹ | 2.0×10¹⁴ | 5.1×10¹⁵ | 4.3×10¹⁶ | 0.83 |
| Pb-on-Cd antisite at 0 (cm⁻³) | 5.0×10¹¹ | 1.2×10¹⁴ | 3.4×10¹⁵ | 3.0×10¹⁶ | 0.85 |
| Cd-on-Pb antisite at −1 (cm⁻³) | 6.8×10¹⁰ | 2.8×10¹³ | 1.0×10¹⁵ | 1.2×10¹⁶ | 0.93 |
| Free holes (cm⁻³) | 9.9×10⁹ | 5.5×10¹² | 2.6×10¹⁴ | 3.5×10¹⁵ |  |
| Free electrons (cm⁻³) | 6.3×10¹⁴ | 4.5×10¹⁶ | 6.2×10¹⁷ | 3.8×10¹⁸ |  |
| Fermi level after cooling to 300 K (eV) | 1.05 | 1.11 | 1.14 | 1.16 |  |
| Free holes after cooling (cm⁻³) | 2.3×10² | 1.8×10¹ | 5.5×10⁰ | 2.6×10⁰ |  |
| Free electrons after cooling (cm⁻³) | 3.0×10¹³ | 3.8×10¹⁴ | 1.2×10¹⁵ | 2.6×10¹⁵ |  |

The neutrality was solved again 300 times, with each formation energy drawn independently from its error bar. The middle 68% of those put the Fermi level at 600 K at 0.86 to 0.96 eV and the F interstitial at −1 at 4.2×10²⁰ to 1.3×10²¹ cm⁻³, and after cooling gave 5.2×10⁰ to 1.9×10² free holes and 3.5×10¹³ to 1.3×10¹⁵ free electrons per cm³.

When fixed by the rival phases, the F interstitial at −1 fills 43% of the sites equivalent to its own at 600 K, which is beyond the dilute limit, so the figures only show that such disorder is easy.

In cooling, each kind of defect keeps the number that it had when hot, and only its charge changes.

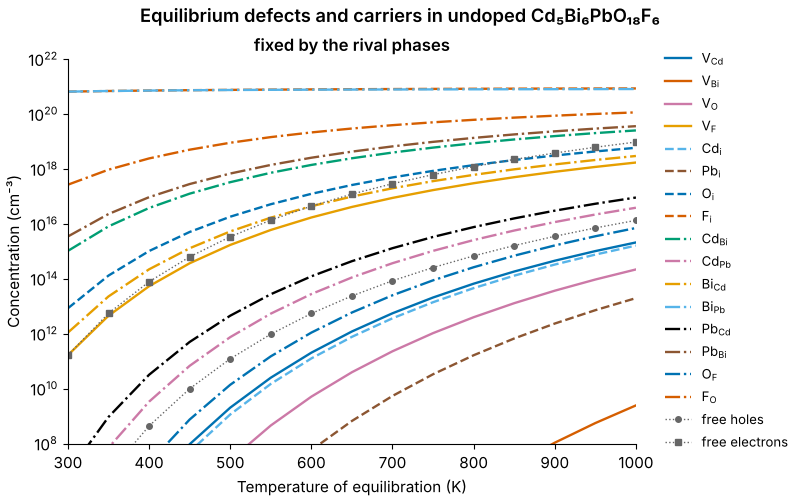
The concentrations of defects, summed over their charge states, and of carriers, if the crystal reaches equilibrium at each temperature. The formation energies and chemical potentials are those at 0 K. Two defects that compensate each other have nearly the same curve, so one can hide the other. What stays below the axis is left out.

### Limits on doping

Doping moves the Fermi level towards a band, which makes the defects of opposite sign cheaper, and it stops where one of them costs nothing. Each limit is taken at the point of the chemical potentials' region that favours it most, which a linear programme finds, and which can lie between corners. For p-type doping that is Δμ = −2.63 eV for Cd, −3.70 eV for Bi, −3.39 eV for Pb, 0.06 eV for O and −2.32 eV for F. For n-type doping that is Δμ = −2.63 eV for Cd, −3.70 eV for Bi, −3.39 eV for Pb, 0.06 eV for O and −2.32 eV for F. Even under the best conditions for p-type doping, the Bi-on-Pb antisite at +1 costs nothing once the Fermi level falls to 0.90 eV, which is 0.90 eV short of the valence band. Even under the best conditions for n-type doping, the F interstitial at −1 costs nothing once the Fermi level rises to 0.93 eV, which is 0.58 eV short of the conduction band. This says nothing of whether a suitable dopant exists.

### Limits

The supercell has 72 atoms. In 144 atoms the energy changed by −0.03 eV for the F interstitial at −1 and +0.01 eV for the Bi-on-Pb antisite at +1. Each kind was calculated on one site, from one start for each charge, except for the few that were started again, where the lowest corrected formation energy counts. Clusters and impurities are left out, so the commonest defect is only that among defects of single atoms. The crystal has covalent O–O bonds, so a defect of a whole bonded group, which wasn't tried, could be cheaper. The diagrams, the sets and the equilibrium lack the Pb vacancy at −2 and Pb-on-Cd antisite at −1, for which no run reached a usable energy. In 14 of the states that count the energy had nearly stopped falling, but a force of over 0.1 eV/Å was left. The error bars cover the k-points, the charge correction and the unfinished relaxation, and leave out the cell's size, the functional and any lower minimum that no start found. The gap of 1.51 eV is that of r²SCAN+rVV10, against 2.77 eV in HSE06, and the free carriers and doping limits depend on it. Charges beyond those listed weren't tried. Semilocal DFT tends to bind holes too weakly. Only one of the polymorph's orderings was used, and it stands for orderings with 60% of the weight at 300 K. The ions' moments start parallel. No Hubbard term is added.

